# Simulated properties of Ga3CoCl6, polymorph S48 (part 2 of 2)

The nominal charges in Ga3CoCl6 are Ga +1, Co +3 and Cl -1. A structure search gave the polymorphs and their orderings their names. “The learned potential” is the interatomic potential of that search. PET-MAD and PET-OMat are open learned potentials, and are named wherever they're used. These logs supplement a report on the compound, whose other calculations supply the inputs that aren't derived here.

S48, an ordered state, as relaxed in r²SCAN+rVV10 with no U, in fractional coordinates:
P1; a 9.120, b 9.422, c 9.888, α 89.5, β 71.3, γ 65.3
Ga 0.657 0.714 0.459
Ga 0.819 0.418 0.799
Ga 0.505 0.219 0.621
Ga 0.047 0.058 0.874
Ga 0.234 0.058 0.127
Ga 0.365 0.787 0.873
Ga 0.176 0.757 0.217
Ga 0.992 0.778 0.007
Ga 0.850 0.092 0.229
Co 0.109 0.928 0.056
Co 0.198 0.704 0.563
Co 0.413 0.272 0.250
Cl 0.599 0.037 0.335
Cl 0.184 0.194 0.336
Cl 0.418 0.594 0.694
Cl 0.544 0.882 0.726
Cl 0.476 0.097 0.028
Cl 0.801 0.205 0.453
Cl 0.305 0.428 0.485
Cl 0.269 0.490 0.139
Cl 0.849 0.653 0.129
Cl 0.879 0.483 0.589
Cl 0.600 0.611 0.960
Cl 0.057 0.319 0.856
Cl 0.173 0.969 0.629
Cl 0.769 0.205 0.819
Cl 0.665 0.322 0.173
Cl 0.981 0.781 0.447
Cl 0.377 0.729 0.327
Cl 0.975 0.723 0.786
Ga has 2 to 7 Cl at 2.13–3.24 Å (uncounted ones from 3.24); Co has 0 or 6 Cl at 2.40–2.58 Å; Ga–Co contacts of 2.23–2.31 Å.
By those neighbours, the Ga polyhedra share corners and edges with one another and form isolated groups and chains; the Co polyhedra share corners with one another and form isolated groups. All the bonds between cations and anions together form isolated groups and a three-dimensional network.

A calculation below may use another cell or other axes, or relax the structure again.

## Native point defects in polymorph S48 of Ga₃CoCl₆

### The set-up

The host is state S48. Its space group is P1, with 30 atoms in its smallest cell.

Each defect is put in a supercell of 60 atoms, whose edges are 10.01, 11.09 and 13.72 Å and whose angles are 102.8°, 100.4° and 80.0°. A defect lies 10.01 Å from its nearest image. The supercell's vectors are the rows (1, −1, 0), (1, 0, −1) and (0, 1, 1) in the small cell's. The cell is held at the perfect crystal's size and shape, as suits a dilute defect, and all the atoms move, with no symmetry imposed.

The energies are from VASP in r²SCAN+rVV10, with plane waves to 330 eV and lighter PAW datasets than the crystal's own relaxation had, as is usual for supercells. The supercell has one k-point, (0.230, 0.270, 0.292), chosen so that the waves of the shortest lattice vectors are small there, which is meant to average a defect level's dispersion. A second point, (0.188, 0.395, −0.208), is used to measure the error of that choice. VASP's output for the small cell, with these settings, ended as follows.

```
       N       E                     dE             d eps       ncg     rms          rms(c)
...
DAV:  39    -0.269815172953E+03   -0.74739E-04   -0.19433E-05  6474   0.350E-02    0.321E-02
DAV:  40    -0.269815294843E+03   -0.12189E-03   -0.28128E-05  6555   0.525E-02    0.312E-02
DAV:  41    -0.269815356100E+03   -0.61257E-04   -0.35859E-05  7617   0.276E-02    0.302E-02
DAV:  42    -0.269815272343E+03    0.83757E-04   -0.12962E-05  6303   0.386E-02    0.300E-02
DAV:  43    -0.269815249738E+03    0.22605E-04   -0.53895E-06  5304   0.129E-02    0.298E-02
DAV:  44    -0.269815061358E+03    0.18838E-03   -0.31905E-05  6600   0.681E-02    0.304E-02
DAV:  45    -0.269815145969E+03   -0.84611E-04   -0.16647E-05  6735   0.284E-02    0.295E-02
DAV:  46    -0.269815132797E+03    0.13172E-04   -0.40212E-06  4908   0.906E-03
   1 F= -.26981513E+03 E0= -.26981513E+03  d E =-.232438E-26  mag=    -0.0003

  free  energy   TOTEN  =      -269.81513280 eV
  energy  without entropy=     -269.81513280  energy(sigma->0) =     -269.81513280
```

The perfect supercell's runs took 37 min of wall time on 16 CPU cores. VASP's last iterations for it, and its energy in eV, were these.

```
       N       E                     dE             d eps       ncg     rms          rms(c)
...
DAV:  15    -0.539640361985E+03   -0.11734E-02   -0.13398E-02  1608   0.443E-01    0.433E-01
DAV:  16    -0.539640489249E+03   -0.12726E-03   -0.14758E-02  1304   0.476E-01    0.582E-01
DAV:  17    -0.539641186006E+03   -0.69676E-03   -0.95864E-03  1720   0.622E-01    0.480E-01
DAV:  18    -0.539638564113E+03    0.26219E-02   -0.13757E-02  1584   0.444E-01    0.281E-01
DAV:  19    -0.539639223013E+03   -0.65890E-03   -0.96389E-03  1256   0.213E-01    0.247E-01
DAV:  20    -0.539639204462E+03    0.18551E-04   -0.54900E-04   984   0.100E-01
   1 F= -.53963920E+03 E0= -.53963920E+03  d E =-.212764E-18  mag=     0.0000

  free  energy   TOTEN  =      -539.63920446 eV
  energy  without entropy=     -539.63920446  energy(sigma->0) =     -539.63920446
```

With the second sampling of k, which measures the error of the first, it gave this.

```
   1 F= -.53964193E+03 E0= -.53964193E+03  d E =-.111919E-18  mag=     0.0000
```

Its levels round the gap, in eV, were these.

```
 spin component 1
 k-point     1 :       0.2300    0.2700    0.2920
  band No.  band energies     occupation
    265       0.7759      1.00000
    266       0.8114      1.00000
    267       0.8828      1.00000
    268       0.9466      1.00000
    269       1.1032      1.00000
    270       1.1408      1.00000
    271       3.7958      0.00000
    272       3.8349      0.00000
    273       4.1337      0.00000
    274       4.1817      0.00000
    275       4.3118      0.00000
    276       4.4036      0.00000
 spin component 2
 k-point     1 :       0.2300    0.2700    0.2920
  band No.  band energies     occupation
    265       0.8034      1.00000
    266       0.8193      1.00000
    267       0.9417      1.00000
    268       0.9522      1.00000
    269       1.1482      1.00000
    270       1.1688      1.00000
    271       3.5776      0.00000
    272       3.5933      0.00000
    273       4.0585      0.00000
    274       4.0975      0.00000
    275       4.1785      0.00000
    276       4.2220      0.00000
```

It printed this electrostatic potential at each atom, as an electron's energy in eV. Its atoms are Cl 1 to 36, Co 37 to 42 and Ga 43 to 60.

```
       1 -96.6049       2 -96.6517       3 -96.8592       4 -96.4656       5 -96.6119
       6 -96.2439       7 -96.4202       8 -96.4292       9 -96.2705      10 -96.7768
      11 -97.3774      12 -97.4992      13 -96.7392      14 -97.3653      15 -96.3959
      16 -96.6522      17 -96.6441      18 -96.7604      19 -96.6034      20 -96.6605
      21 -96.8423      22 -96.4443      23 -96.6141      24 -96.2406      25 -96.4033
      26 -96.4444      27 -96.2596      28 -96.7642      29 -97.3616      30 -97.5117
      31 -96.7163      32 -97.3513      33 -96.3946      34 -96.6551      35 -96.6354
      36 -96.7718      37 -89.8895      38 -92.2652      39 -91.9667      40 -89.9234
      41 -92.2794      42 -91.9967      43 -72.3309      44 -73.8628      45 -72.1081
      46 -72.9183      47 -72.7002      48 -72.7780      49 -72.6019      50 -72.7115
      51 -72.4474      52 -72.3012      53 -73.8329      54 -72.1351      55 -72.9553
      56 -72.6703      57 -72.7469      58 -72.6303      59 -72.6853      60 -72.4788
```

With these settings the largest force in the small cell was 0.095 eV/Å, so its atoms were relaxed again, which left 0.032 eV/Å on a 3×3×3 mesh. All the work on the small cell took 12 min of wall time on 60 CPU cores. The perfect supercell's energy is −539.6392 eV, or −8.9940 eV per atom, against −269.8151/30 = −8.9938 from the small cell on that mesh. Defects are compared with the perfect supercell, and the second sampling shows how much of that difference cancels. The ions' moments start with 1 Co up and 1 Co down in the cell of 30 atoms, an order taken from the study of its magnetism. A Hubbard term is added, with U − J = 2.4 eV on the d shell of Co (fitted so that the shell has HSE06's moment in polymorph F2), in the crystal and in every phase that holds that element.

A defect's formation energy is

E_f = E_defect − E_perfect + E_corr − Σ n_i μ_i + q (E_v + E_F),

where n_i atoms of element i are added from a reservoir at the chemical potential μ_i, q is the defect's charge, E_v is the top of the valence band, E_F is the Fermi level above it, and E_corr removes what the charge owes to the cell's finite size. The sections that follow find each term.

The builds of VASP (r numbers its revisions) were r10 for the crystal's own cells, and r8 and r10 for the competing phases.

### The band edges and the screening

These are the small cell's levels, in eV, at the k-points that hold the valence band's top and the conduction band's bottom.

```
 spin component 2
 k-point     5 :      -0.3333    0.3333    0.0000
  band No.  band energies     occupation
    132       0.6659      1.00000
    133       0.7636      1.00000
    134       0.9264      1.00000
    135       1.1661      1.00000
    136       3.5863      0.00000
    137       4.0417      0.00000
    138       4.2598      0.00000

 spin component 2
 k-point     1 :       0.0000    0.0000    0.5000
  band No.  band energies     occupation
    133       0.8638      1.00000
    134       0.9419      1.00000
    135       1.1252      1.00000
    136       3.5720      0.00000
    137       4.1162      0.00000
    138       4.1715      0.00000
    139       4.3547      0.00000
```

In the small cell the valence band's top is at 1.166 eV and the conduction band's bottom at 3.572 eV, from the cell's mean electrostatic potential. That is a gap of 2.41 eV with the Hubbard term, against 1.50 eV with the fuller PAW datasets and cutoff of the crystal's own relaxation and no such term, where the spins were also parallel.

The edges aren't shifted to a hybrid functional's here, so E_v = 1.166 eV and the gap of 2.41 eV are those of r²SCAN+rVV10+U. The calculation of the optical properties, which has its error bar, gave this polymorph an HSE06 gap of 3.24 eV, 0.83 eV wider than the one used here. So a level's distance from an edge may be off by about that much, and the free carriers are probably overcounted.

In the supercell the conduction bottom is a level on one or two Co ions. So the electrons that are called free below sit on such ions and would hop between them, and a band's count of states is only a rough guide to their number.

A charged defect is screened by both the electrons and the relaxed ions, so its correction needs the static permittivity.

The tensor is the one that DFT gave for this polymorph's dielectric response, and its principal values are 8.7, 10.9 and 14.4.

| Static permittivity | x | y | z |
|---|---|---|---|
| x | 9.29 | −0.13 | −1.26 |
| y | −0.13 | 12.04 | −1.88 |
| z | −1.26 | −1.88 | 12.70 |

### The chemical potentials

The potentials must add up to the crystal's energy, and mustn't be so high that another phase would grow instead. From the competing phases that the structure search had relaxed in its learned potential, those that bound this region were picked, with the pure elements, and calculated with the supercells' settings. Each takes the form that that potential puts lowest at 0 K, or a nearly equal one, so molecular elements are solids or lone molecules with no thermal energy. A U suits ions and not metals, so the pure metals that have one, and their alloys, may be far too high, the more so if they ran without moments. That shifts their Δμ and every value against the pure elements, but cancels under any condition that those phases don't bound. A phase whose cell had already been relaxed in DFT, for the crystal's stability, keeps that cell, and only its atoms move.

VASP's last line for each phase is this, with the cell that it's for.

```
Cl4             1 F= -.23795499E+02 E0= -.23795499E+02  d E =-.137388E-20
Co1Ga1          1 F= -.22548680E+02 E0= -.22545580E+02  d E =-.620012E-02  mag=     0.8728
Ga12Co4         1 F= -.17922791E+03 E0= -.17922152E+03  d E =-.127861E-01
Cl2Co1          1 F= -.27074377E+02 E0= -.27074377E+02  d E =-.643132E-28  mag=     3.0000
Ga2Co1          1 F= -.33612690E+02 E0= -.33609309E+02  d E =-.676176E-02  mag=     0.4228
Co8Ga9          1 F= -.19169911E+03 E0= -.19168559E+03  d E =-.270361E-01  mag=     8.1341
Co7Ga9          1 F= -.18030781E+03 E0= -.18029539E+03  d E =-.248494E-01  mag=     8.0746
Cl16Co2Ga4      1 F= -.18908437E+03 E0= -.18908437E+03  d E =-.318240E-16  mag=     6.0000
Cl12Ga4         1 F= -.13463322E+03 E0= -.13463322E+03  d E =-.156000E-11
Ga8Cl16         1 F= -.20929947E+03 E0= -.20929947E+03  d E =-.679831E-31
Co2             1 F= -.22509102E+02 E0= -.22506490E+02  d E =-.522271E-02  mag=     3.6661
Cl28Ga12        1 F= -.34408571E+03 E0= -.34408571E+03  d E =-.387751E-26
Ga4             1 F= -.44131000E+02 E0= -.44128874E+02  d E =-.425191E-02
```

A phase's energy is its E0 over its atoms, and its formation energy is that less the pure elements' in the same proportions. For the crystal that is −8.9938 − (0.3000 × (−11.0322) + 0.1000 × (−11.2532) + 0.6000 × (−5.9489)) = −0.990 eV per atom.

| Phase | Space group | Energy (eV/atom) | Formation energy (eV/atom) | In the learned potential | Source | Wall time |
|---|---|---|---|---|---|---|
| Cl | Cmce | −5.9489 | 0.000 | 0.000 | DFT | 3 min on 16 CPU cores, with the cell's relaxation |
| GaCo | Pm-3m | −11.2728 | −0.130 | −0.336 | DFT | 2 min on 16 CPU cores, with the cell held |
| Ga₃Co | P4_2/mnm | −11.2013 | −0.114 | −0.292 | DFT | 22 min on 60 CPU cores, with the cell's relaxation |
| CoCl₂ | P-3m1 | −9.0248 | −1.308 | −1.001 | DFT | 2 min on 16 CPU cores, with the cell held |
| Ga₂Co | P4/mmm | −11.2031 | −0.097 | −0.309 | DFT | 5 min on 16 CPU cores, with the cell's relaxation |
| Ga₉Co₈ | C2/m | −11.2756 | −0.139 | −0.333 | DFT | 135 min on 60 CPU cores, with the cell's relaxation |
| Ga₉Co₇ | C2/m | −11.2685 | −0.140 | −0.328 | DFT | 158 min on 60 CPU cores, with the cell's relaxation |
| Ga₂CoCl₈ | C2/c | −8.5947 | −1.239 | −1.192 | DFT | 10 min on 60 CPU cores, with the cell held |
| GaCl₃ | P2_1/c | −8.4146 | −1.195 | −1.240 | DFT | 1 min on 60 CPU cores, with the cell held |
| GaCl₂ | Pnna | −8.7208 | −1.077 | −1.147 | DFT | 14 min on 60 CPU cores, with the cell's relaxation |
| Co | P-3m1 | −11.2532 | 0.000 | 0.000 | DFT | 7 min on 16 CPU cores, with the cell's relaxation |
| Ga₃Cl₇ | Pna2_1 | −8.6021 | −1.128 | −1.187 | DFT | 5 min on 60 CPU cores, with the cell held |
| Ga | Cmce | −11.0322 | 0.000 | 0.000 | DFT | 4 min on 16 CPU cores, with the cell's relaxation |
| Ga₃CoCl₆ | P1 | −8.9938 | −0.990 |  | DFT |  |

With these settings the crystal lies 50 meV per atom above a mixture of CoCl₂, Ga₂CoCl₈ and Ga, so no chemical potentials make it stable. A choice has to be made, and the one made here is to raise every other phase by those 50 meV per atom. The crystal then just touches that mixture, and the potentials can move only as far as the mixture's own can. This describes a metastable crystal that is kept from splitting, and a potential can exceed its pure element's by that much.

Writing Δμ for a potential less the pure element's, the crystal requires 0.3000 Δμ(Ga) + 0.1000 Δμ(Co) + 0.6000 Δμ(Cl) = −0.990 eV. The region's corners are these, in eV.

| Δμ(Ga) | Δμ(Co) | Δμ(Cl) | Phases that it touches |
|---|---|---|---|
| 0.05 | −0.64 | −1.57 | CoCl₂, Ga₂CoCl₈, GaCl₂, Ga |

So the neighbouring phases leave the potentials no room, and there is only one condition, fixed by those rival phases.

### Choosing each defect's site

The small cell has 30 distinct sites, and the widest corners of the atoms' Voronoi cells give 8 distinct voids. Its vectors are (9.120, 0.001, 0.030), (3.936, 8.560, −0.012) and (3.145, −1.331, 9.280) Å.

| Site | Fractional coordinates | In the small cell | Nearest atom (Å) |
|---|---|---|---|
| Ga1 | 0.657 0.714 0.459 | 1 |  |
| Ga2 | 0.819 0.418 0.799 | 1 |  |
| Ga3 | 0.505 0.219 0.621 | 1 |  |
| Ga4 | 0.047 0.058 0.874 | 1 |  |
| Ga5 | 0.234 0.058 0.127 | 1 |  |
| Ga6 | 0.365 0.788 0.872 | 1 |  |
| Ga7 | 0.177 0.757 0.217 | 1 |  |
| Ga8 | 0.992 0.778 0.007 | 1 |  |
| Ga9 | 0.850 0.092 0.229 | 1 |  |
| Co1 | 0.109 0.928 0.055 | 1 |  |
| Co2 | 0.198 0.704 0.563 | 1 |  |
| Co3 | 0.414 0.272 0.250 | 1 |  |
| Cl1 | 0.599 0.037 0.335 | 1 |  |
| Cl2 | 0.184 0.194 0.336 | 1 |  |
| Cl3 | 0.418 0.594 0.694 | 1 |  |
| Cl4 | 0.544 0.882 0.725 | 1 |  |
| Cl5 | 0.476 0.098 0.028 | 1 |  |
| Cl6 | 0.801 0.205 0.452 | 1 |  |
| Cl7 | 0.305 0.428 0.485 | 1 |  |
| Cl8 | 0.269 0.490 0.139 | 1 |  |
| Cl9 | 0.849 0.653 0.129 | 1 |  |
| Cl10 | 0.879 0.483 0.589 | 1 |  |
| Cl11 | 0.600 0.611 0.960 | 1 |  |
| Cl12 | 0.057 0.319 0.856 | 1 |  |
| Cl13 | 0.174 0.969 0.629 | 1 |  |
| Cl14 | 0.769 0.205 0.818 | 1 |  |
| Cl15 | 0.665 0.322 0.172 | 1 |  |
| Cl16 | 0.981 0.781 0.447 | 1 |  |
| Cl17 | 0.378 0.730 0.327 | 1 |  |
| Cl18 | 0.975 0.724 0.786 | 1 |  |
| void 1 | 0.945 0.350 0.203 | 1 | 2.79 |
| void 2 | 0.891 0.421 0.304 | 1 | 2.75 |
| void 3 | 0.291 0.419 0.867 | 1 | 2.7 |
| void 4 | 0.984 0.482 0.308 | 1 | 2.63 |
| void 5 | 0.054 0.366 0.155 | 1 | 2.63 |
| void 6 | 0.442 0.378 0.865 | 1 | 2.62 |
| void 7 | 0.585 0.480 0.421 | 1 | 2.61 |
| void 8 | 0.790 0.960 0.689 | 1 | 2.56 |

Every vacancy, interstitial and antisite was first relaxed, shaken and neutral, in the potential PET-MAD, with the far atoms held, and the lowest site of each kind went on to DFT. Cations and anions were put on one another's sites only where their electronegativities are close. Such a potential knows no charge states, so a charged defect may prefer another site. The table gives the energy that it returned for each, in eV, with a star where the relaxation hadn't ended. The perfect supercell's was −233.540.

| Defect | Sites | Chosen |
|---|---|---|
| Ga vacancy | Ga1 −230.240; Ga2 −228.610*; Ga3 −230.042; Ga4 −228.546; Ga5 −227.476; Ga6 −228.222; Ga7 −227.631; Ga8 −228.616*; Ga9 −227.166 | Ga1 |
| Ga interstitial | void 1 −236.216; void 2 −236.235; void 3 −236.056; void 4 −236.224; void 5 −236.228; void 6 −236.062; void 7 −236.220; void 8 −235.894 | void 2 |
| Ga-on-Co antisite | Co1 −226.320; Co2 −230.115; Co3 −230.234 | Co3 |
| Co vacancy | Co1 −222.934*; Co2 −226.850; Co3 −225.713 | Co2 |
| Co interstitial | void 1 −238.559; void 2 −238.305*; void 3 −238.400*; void 4 −238.718; void 5 −238.764; void 6 −238.413; void 7 −238.980; void 8 −238.477* | void 7 |
| Co-on-Ga antisite | Ga1 −235.713; Ga2 −235.803; Ga3 −235.886; Ga4 −235.159; Ga5 −234.637; Ga6 −234.947; Ga7 −234.732; Ga8 −234.966; Ga9 −234.538 | Ga3 |
| Cl vacancy | Cl1 −229.208; Cl2 −229.035; Cl3 −228.906; Cl4 −229.261; Cl5 −229.256; Cl6 −229.270; Cl7 −230.575*; Cl8 −229.227; Cl9 −228.999; Cl10 −229.951; Cl11 −229.356; Cl12 −229.142; Cl13 −229.422; Cl14 −229.473; Cl15 −229.332*; Cl16 −229.073; Cl17 −229.239; Cl18 −228.938 | Cl7 |
| Cl interstitial | void 1 −236.473; void 2 −236.456; void 3 −236.315; void 4 −236.423*; void 5 −236.426; void 6 −236.496*; void 7 −235.989*; void 8 −235.328* | void 6 |

Together these 66 relaxations took 2 min of wall time on 60 CPU cores.

### How a charged supercell is read

A charged supercell has a neutralising background, and its charge meets its own images. The correction is that of Kumagai and Oba: the energy of a point charge's lattice in the permittivity above is taken away, and so is q times the constant by which the potential at the far atoms differs from that point charge's. The scatter about that constant, to which strain, shifted layers and any carrier held far from the defect also add, goes into the error bar. One thing is added to their method. A host atom whose potential misses the far atoms' median by over 1.5 V, and five times their median miss, has usually changed its charge or its bonds. So it and its nearest neighbours aren't counted among the far atoms.

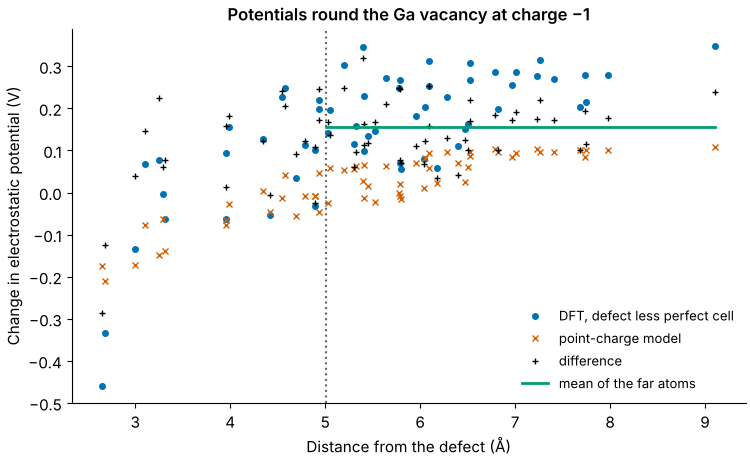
The change in potential at each atom round the Ga vacancy at charge −1, against that of a screened point charge. Beyond the dotted line, at 5.00 Å, the difference averages 0.155 V and scatters by 0.065 V.

Each defect's orbitals are measured from the perfect supercell's highest filled level, 1.169 eV, after aligning the two cells' mean potentials. Those well inside its gap, which ends at 2.41 eV on this scale, are listed, with the last filled and first empty ones. That highest level isn't E_v, since the supercell's one k-point misses the true band edges. In the same functional those lie at 0.00 and 2.40 eV on this scale. Atoms are numbered as in each supercell.

An orbital spans 1/Σw² atoms, where w are its shares in the atoms' spheres. The perfect supercell's highest filled and lowest empty orbitals span 7.5 and 1.5. A carrier counts as gone to a band if its orbital spans over 40% as many atoms as that band's, and lies no more than 0.35 eV into the gap from it. If the orbital closely resembles the band's own, twice that depth is allowed. An orbital that spans at most 12 atoms, and is centred within 3.2 Å of the defect, always counts as the defect's own. So does one that is mostly on a single ion, or whose band's edge is itself a level of single ions. And so does one that lies over 0.2 eV into the gap, if its cell also lies that far below the next charge with a free carrier, both with the charge corrections, less the error bar, and without them.

### The defects, one by one

Each energy's error bar adds these in quadrature, in this order: its change with the second sampling of k, the charge times the scatter of the far atoms' potentials, and the energy that the optimiser still expected to gain, or that of the last three steps where a large force was left. The sum goes up to the next 0.01 eV, unless it's within 0.003 eV of the one below, and is never under 0.01 eV. In VASP's lines F is the free energy and E0 the energy without smearing, which is the one used, and the count of steps starts again whenever the program did. Each defect's first charges were guessed from its ions' nominal charges or valence electrons, and go up to three steps towards neutral or just past it. The cheaper defects at least got a further charge where the last was stable and wouldn't repel another carrier, or lost a carrier to a band, and some a second start where two charges had relaxed to different structures. Where a cation can lose or gain a lone pair, a charge two away from the nominal one was also started that way, though its carriers may have ended elsewhere, as its orbitals show. A transition level's error bar is found in the same way, from the difference of its two states' changes with k and from their other parts, over the change of charge.

The nominal charges, +1 for Ga, +3 for Co and −1 for Cl, balance the formula and choose the charges and dopants that are tried. They needn't be the ions' real ones.

#### The Ga vacancy, on site Ga1

##### Charge +1, started with one Ga oxidised by two

VASP printed this energy after each step of the relaxation, in eV, and then these last iterations.

```
   1 F= -.52459785E+03 E0= -.52459785E+03  d E =-.141434E-27  mag=    -0.0004
   2 F= -.52675657E+03 E0= -.52675657E+03  d E =-.526757E+03  mag=    -0.0000
   3 F= -.52787500E+03 E0= -.52787500E+03  d E =-.527875E+03  mag=    -0.0000
   4 F= -.52853538E+03 E0= -.52853538E+03  d E =-.528535E+03  mag=    -0.0000
   5 F= -.52898490E+03 E0= -.52898490E+03  d E =-.528985E+03  mag=     0.0000
   6 F= -.52927954E+03 E0= -.52927954E+03  d E =-.529280E+03  mag=     0.0000
   7 F= -.52934486E+03 E0= -.52934486E+03  d E =-.529345E+03  mag=     0.0000
   8 F= -.52965029E+03 E0= -.52965029E+03  d E =-.529650E+03  mag=     0.0000
   9 F= -.52986360E+03 E0= -.52986360E+03  d E =-.529864E+03  mag=     0.0000
  10 F= -.53004028E+03 E0= -.53004028E+03  d E =-.530040E+03  mag=    -0.0000
  11 F= -.53016363E+03 E0= -.53016363E+03  d E =-.530164E+03  mag=    -0.0000
  12 F= -.53026359E+03 E0= -.53026359E+03  d E =-.530264E+03  mag=    -0.0000
  13 F= -.53036728E+03 E0= -.53036728E+03  d E =-.530367E+03  mag=    -0.0000
  14 F= -.53045829E+03 E0= -.53045829E+03  d E =-.530458E+03  mag=     0.0000
  15 F= -.53053509E+03 E0= -.53053509E+03  d E =-.530535E+03  mag=    -0.0000
  16 F= -.53058677E+03 E0= -.53058677E+03  d E =-.530587E+03  mag=    -0.0000
  17 F= -.53061385E+03 E0= -.53061385E+03  d E =-.530614E+03  mag=    -0.0000
  18 F= -.53063025E+03 E0= -.53063025E+03  d E =-.530630E+03  mag=    -0.0000
  19 F= -.53063831E+03 E0= -.53063831E+03  d E =-.530638E+03  mag=    -0.0000
  20 F= -.53064135E+03 E0= -.53064135E+03  d E =-.530641E+03  mag=    -0.0000
   1 F= -.53064325E+03 E0= -.53064325E+03  d E =-.224387E-18  mag=     0.0000

       N       E                     dE             d eps       ncg     rms          rms(c)
DAV:   1    -0.530643236772E+03   -0.53064E+03   -0.73154E-04   896   0.248E-01    0.836E-02
DAV:   2    -0.530643312288E+03   -0.75516E-04   -0.15663E-03  1168   0.193E-01    0.880E-02
DAV:   3    -0.530643248652E+03    0.63636E-04   -0.31828E-04   752   0.952E-02    0.355E-02
DAV:   4    -0.530643251857E+03   -0.32052E-05   -0.46732E-05   576   0.233E-02
   1 F= -.53064325E+03 E0= -.53064325E+03  d E =-.224387E-18  mag=     0.0000

  free  energy   TOTEN  =      -530.64325186 eV
  energy  without entropy=     -530.64325186  energy(sigma->0) =     -530.64325186
```

It has 2 holes more than the nominal charges would give. It started from the atoms of charge 0, with that cation's neighbours drawn in. In 21 steps F fell by 6.05 eV, E0 ended at −530.6432 eV, and the largest force ended at 0.035 eV/Å. The cell's moment is 0.00 μB, against 0.00 without the defect. The relaxation and the second sampling of k took 62 min of wall time on 16 CPU cores.

Its atoms are Cl 1 to 36, Co 37 to 42 and Ga 43 to 59. These are the relaxed atoms nearest to the defect, and any others that moved far, with the moments that VASP found in their spheres.

| Atom | From the defect (Å) | Offset x, y, z (Å) | Moved (Å) | Moment (μB) |
|---|---|---|---|---|
| Cl10 | 2.49 | 1.35 −1.84 1.01 | 0.49 | 0.00 |
| Cl9 | 2.90 | 0.53 0.04 −2.85 | 0.32 | 0.00 |
| Cl17 | 3.09 | −2.87 0.13 −1.15 | 0.16 | 0.03 |
| Cl3 | 3.16 | −1.86 −1.37 2.15 | 0.05 | 0.02 |
| Cl16 | 3.26 | 3.15 0.80 −0.09 | 0.34 | 0.04 |
| Cl19 | 3.42 | 0.35 3.10 −1.39 | 0.37 | −0.04 |
| Cl4 | 3.79 | 0.71 3.07 2.10 | 2.08 | 0.00 |
| Cl13 | 3.90 | −3.02 1.94 1.54 | 0.16 | 0.03 |
| Co38 | 4.03 | −3.89 −0.39 0.99 | 0.11 | 2.74 |
| Ga43 | 4.22 | 1.22 −2.87 2.84 | 0.43 | 0.00 |
| Ga47 | 4.25 | −1.37 −0.27 4.02 | 0.49 | 0.00 |
| Cl11 | 4.63 | 0.75 −1.26 4.39 | 0.40 | 0.00 |
| Ga49 | 4.67 | 1.78 1.23 −4.14 | 0.23 | 0.00 |
| Ga57 | 4.70 | 4.07 0.85 −2.19 | 0.29 | 0.00 |
| Ga59 | 4.98 | 2.37 3.69 −2.37 | 0.40 | 0.00 |
| Ga53 | 5.18 | 1.34 4.87 1.16 | 0.90 | 0.00 |
| Co41 | 5.27 | 5.19 0.18 0.89 | 0.48 | 2.73 |
| Cl24 | 5.49 | 3.11 4.52 −0.13 | 0.50 | 0.00 |
| Cl14 | 5.61 | −0.06 −4.57 3.25 | 0.41 | 0.00 |
| Cl23 | 5.94 | −1.61 3.94 −4.15 | 0.32 | −0.03 |
| Cl30 | 6.04 | 3.17 −3.82 3.43 | 0.36 | 0.00 |
| Ga56 | 6.62 | −3.89 1.31 −5.19 | 0.39 | 0.00 |
| Cl33 | 6.62 | 1.56 5.78 −2.84 | 0.35 | −0.03 |
| Cl31 | 7.05 | 6.59 1.87 1.68 | 0.33 | 0.04 |

VASP's levels round the last filled one were these, in eV.

```
 spin component 1
 k-point     1 :       0.2300    0.2700    0.2920
  band No.  band energies     occupation
    258       0.3920      1.00000
    259       0.4600      1.00000
    260       0.4974      1.00000
    261       0.5668      1.00000
    262       0.6427      1.00000
    263       0.9771      1.00000
    264       3.4348      0.00000
    265       3.6776      0.00000
    266       3.8268      0.00000
    267       3.9660      0.00000
    268       4.0587      0.00000
    269       4.1404      0.00000
 spin component 2
 k-point     1 :       0.2300    0.2700    0.2920
  band No.  band energies     occupation
    258       0.3922      1.00000
    259       0.4636      1.00000
    260       0.5241      1.00000
    261       0.5790      1.00000
    262       0.7116      1.00000
    263       1.0003      1.00000
    264       3.1797      0.00000
    265       3.4295      0.00000
    266       3.4742      0.00000
    267       3.7532      0.00000
    268       3.8561      0.00000
    269       3.9489      0.00000
```

The mean potential at the atoms differs from the perfect cell's so that +0.243 eV is added to each, and the perfect cell's highest filled level, 1.169 eV, is taken away. The shares are from VASP's projections on the atoms.

| Spin | Band | Level (eV) | Filling | Atoms spanned | Largest shares |
|---|---|---|---|---|---|
| up | 263 | 0.05 | 1.00 | 5.1 | Ga44 38%, Cl6 17%, Cl7 13% |
| up | 264 | 2.51 | 0.00 | 1.3 | Co42 88% |
| down | 263 | 0.07 | 1.00 | 5.5 | Ga44 36%, Cl6 16%, Cl7 13% |
| down | 264 | 2.25 | 0.00 | 1.1 | Co41 93% |

VASP's potentials at the atoms were these, in eV.

```
       1 -96.7938       2 -96.8272       3 -97.2280       4 -96.5806       5 -96.7401
       6 -96.3159       7 -96.4151       8 -96.4905       9 -96.0789      10 -96.4297
      11 -97.6835      12 -97.5940      13 -96.8195      14 -97.0242      15 -96.5095
      16 -97.0758      17 -96.6172      18 -97.0517      19 -96.7829      20 -96.9225
      21 -97.0807      22 -96.6550      23 -96.8575      24 -97.4203      25 -97.6125
      26 -96.7854      27 -96.6585      28 -96.7288      29 -97.5618      30 -97.5569
      31 -97.1377      32 -97.5308      33 -96.7681      34 -96.8470      35 -97.0641
      36 -96.8797      37 -90.1258      38 -92.3829      39 -92.1350      40 -90.2718
      41 -92.7642      42 -92.3149      43 -73.7324      44 -72.1700      45 -73.0976
      46 -72.8633      47 -73.2696      48 -72.6666      49 -72.8421      50 -72.6110
      51 -72.6738      52 -73.9072      53 -73.8228      54 -73.0909      55 -72.9329
      56 -73.0642      57 -72.9940      58 -72.9425      59 -72.8682
```

The point-charge model gives +0.154 eV for the images. Beyond 5.00 Å the 39 far atoms' potentials differ from the model's by +0.350 V, with a scatter of 0.347 V. So E_corr = 0.154 − (+1)(0.350) = −0.196 eV.

E_defect − E_perfect = −530.6432 − (−539.6392) = 8.996 eV.

With the second sampling of k the same atoms gave this.

```
   1 F= -.53043167E+03 E0= -.53043167E+03  d E =-.281782E-12  mag=    -0.0000
```

There the difference is −530.4317 − (−539.6419) = 9.210 eV. The error bar is √(0.214² + 0.347² + 0.001²), which is rounded to 0.41 eV.

Against the pure elements, with E_F = 0, E_f = 8.996 + (−0.196) + (−11.032) + (+1)(1.166) = −1.07 ± 0.41 eV. It becomes −1.07 + (0.05) = −1.02 eV when fixed by the rival phases.

##### Charge +1, another start

VASP printed this energy after each step of the relaxation, in eV, and then these last iterations.

```
   1 F= -.52777524E+03 E0= -.52777015E+03  d E =-.101710E-01  mag=     1.9999
   1 F= -.52774689E+03 E0= -.52774358E+03  d E =-.661288E-02  mag=     0.0000
   2 F= -.52893059E+03 E0= -.52892910E+03  d E =-.528931E+03  mag=     0.0000
   3 F= -.52909107E+03 E0= -.52909048E+03  d E =-.529091E+03  mag=    -0.0000
   4 F= -.52917897E+03 E0= -.52917847E+03  d E =-.529179E+03  mag=    -0.0000
   5 F= -.52930182E+03 E0= -.52930182E+03  d E =-.529302E+03  mag=     0.0000
   6 F= -.52942729E+03 E0= -.52942729E+03  d E =-.529427E+03  mag=    -0.0000
   7 F= -.52949173E+03 E0= -.52949173E+03  d E =-.529492E+03  mag=     0.0000
   8 F= -.52953746E+03 E0= -.52953746E+03  d E =-.529537E+03  mag=     0.0000
   9 F= -.52956368E+03 E0= -.52956368E+03  d E =-.529564E+03  mag=     0.0000
  10 F= -.52957503E+03 E0= -.52957503E+03  d E =-.529575E+03  mag=     0.0000
  11 F= -.52958733E+03 E0= -.52958733E+03  d E =-.529587E+03  mag=    -0.0000
  12 F= -.52959474E+03 E0= -.52959474E+03  d E =-.529595E+03  mag=    -0.0000
  13 F= -.52959914E+03 E0= -.52959914E+03  d E =-.529599E+03  mag=    -0.0000
  14 F= -.52960130E+03 E0= -.52960130E+03  d E =-.529601E+03  mag=    -0.0000
  15 F= -.52960073E+03 E0= -.52960073E+03  d E =-.529601E+03  mag=     0.0000
  16 F= -.52960490E+03 E0= -.52960490E+03  d E =-.529605E+03  mag=    -0.0000
  17 F= -.52960341E+03 E0= -.52960341E+03  d E =-.529603E+03  mag=     0.0000
  18 F= -.52960699E+03 E0= -.52960699E+03  d E =-.529607E+03  mag=    -0.0000
  19 F= -.52960669E+03 E0= -.52960669E+03  d E =-.529607E+03  mag=    -0.0000
  20 F= -.52960957E+03 E0= -.52960957E+03  d E =-.529610E+03  mag=    -0.0000
  21 F= -.52960209E+03 E0= -.52960209E+03  d E =-.529602E+03  mag=     0.0000
  22 F= -.52961112E+03 E0= -.52961112E+03  d E =-.529611E+03  mag=     0.0000
   1 F= -.52961142E+03 E0= -.52961142E+03  d E =-.504536E-20  mag=    -0.0000

       N       E                     dE             d eps       ncg     rms          rms(c)
DAV:   1    -0.529611424224E+03   -0.52961E+03   -0.24289E-04   690   0.449E-02    0.649E-02
DAV:   2    -0.529611422647E+03    0.15773E-05   -0.57488E-05   660   0.220E-02    0.585E-02
DAV:   3    -0.529611417069E+03    0.55775E-05   -0.15889E-05   660   0.113E-02
   1 F= -.52961142E+03 E0= -.52961142E+03  d E =-.504536E-20  mag=    -0.0000

  free  energy   TOTEN  =      -529.61141707 eV
  energy  without entropy=     -529.61141707  energy(sigma->0) =     -529.61141707
```

It has 2 holes more than the nominal charges would give. It started from the perfect crystal's positions, with the bonds round one or two ions bent to hold the extra charge, slightly shaken. In 24 steps F fell by 1.84 eV, E0 ended at −529.6114 eV, and the largest force ended at 0.029 eV/Å. The cell's moment is 0.00 μB, against 0.00 without the defect. The last 23 of those steps, a run of their own, and the second sampling of k took 43 min of wall time on 60 CPU cores.

Its atoms are Cl 1 to 36, Co 37 to 42 and Ga 43 to 59. These are the relaxed atoms nearest to the defect, and any others that moved far, with the moments that VASP found in their spheres.

| Atom | From the defect (Å) | Offset x, y, z (Å) | Moved (Å) | Moment (μB) |
|---|---|---|---|---|
| Cl10 | 2.68 | 1.32 −2.01 1.19 | 0.26 | 0.00 |
| Cl4 | 2.71 | 0.33 1.22 2.39 | 0.17 | −0.01 |
| Cl9 | 2.98 | 0.54 −0.01 −2.93 | 0.15 | −0.01 |
| Cl17 | 3.06 | −2.81 0.26 −1.17 | 0.12 | 0.03 |
| Cl19 | 3.21 | 0.34 3.01 −1.07 | 0.13 | −0.04 |
| Cl16 | 3.22 | 3.16 0.60 −0.16 | 0.05 | 0.04 |
| Cl3 | 3.32 | −2.05 −1.27 2.28 | 0.20 | 0.02 |
| Ga47 | 3.90 | −1.04 0.18 3.75 | 0.09 | −0.02 |
| Co38 | 3.95 | −3.82 −0.08 1.02 | 0.14 | 2.74 |
| Cl13 | 3.96 | −2.97 2.13 1.53 | 0.16 | 0.03 |
| Ga43 | 4.42 | 1.32 −2.85 3.11 | 0.15 | 0.00 |
| Ga53 | 4.52 | 1.05 4.09 1.60 | 0.17 | 0.00 |
| Cl15 | 4.56 | −2.32 −3.01 −2.52 | 0.12 | −0.03 |
| Cl6 | 4.60 | −0.85 −4.52 0.12 | 0.28 | −0.08 |
| Ga44 | 5.59 | −3.04 −4.61 0.90 | 0.69 | −0.39 |
| Ga51 | 9.08 | 9.07 −0.31 0.06 | 0.34 | 0.00 |

VASP's levels round the last filled one were these, in eV.

```
 spin component 1
 k-point     1 :       0.2300    0.2700    0.2920
  band No.  band energies     occupation
    258       0.4555      1.00000
    259       0.5397      1.00000
    260       0.5770      1.00000
    261       0.6259      1.00000
    262       0.8052      1.00000
    263       1.0838      1.00000
    264       2.5202      0.00000
    265       3.3989      0.00000
    266       3.5777      0.00000
    267       3.7315      0.00000
    268       3.8353      0.00000
    269       3.9059      0.00000
 spin component 2
 k-point     1 :       0.2300    0.2700    0.2920
  band No.  band energies     occupation
    258       0.5377      1.00000
    259       0.6119      1.00000
    260       0.6680      1.00000
    261       0.8427      1.00000
    262       1.1004      1.00000
    263       1.1372      1.00000
    264       3.1671      0.00000
    265       3.4211      0.00000
    266       3.4879      0.00000
    267       3.7792      0.00000
    268       3.8456      0.00000
    269       3.9078      0.00000
```

The mean potential at the atoms differs from the perfect cell's so that +0.243 eV is added to each, and the perfect cell's highest filled level, 1.169 eV, is taken away. The shares are from VASP's projections on the atoms.

| Spin | Band | Level (eV) | Filling | Atoms spanned | Largest shares |
|---|---|---|---|---|---|
| up | 263 | 0.16 | 1.00 | 8.9 | Ga53 25%, Cl24 14%, Cl4 9% |
| up | 264 | 1.59 | 0.00 | 3.2 | Ga44 52%, Cl7 11%, Cl6 11% |
| down | 262 | 0.17 | 1.00 | 13.8 | Ga53 16%, Ga44 13%, Cl24 10% |
| down | 263 | 0.21 | 1.00 | 7.7 | Ga44 31%, Cl7 9%, Cl6 8% |
| down | 264 | 2.24 | 0.00 | 1.6 | Co40 79%, Ga54 3% |

An extra carrier sits on Ga44, 5.6 Å away, so this state is a polaron at a distance from the defect, and a nearer ion might bind it more strongly.

VASP's potentials at the atoms were these, in eV.

```
       1 -97.4444       2 -96.9935       3 -96.7909       4 -96.0517       5 -96.9562
       6 -97.4183       7 -97.3820       8 -96.6817       9 -96.1358      10 -96.3698
      11 -97.3949      12 -97.6739      13 -96.9334      14 -97.4728      15 -96.9870
      16 -96.6831      17 -96.6665      18 -96.8731      19 -96.7016      20 -96.8085
      21 -97.0277      22 -96.7073      23 -96.8173      24 -96.3447      25 -96.4371
      26 -96.6612      27 -96.3720      28 -97.0181      29 -97.5932      30 -97.5816
      31 -96.9504      32 -97.5405      33 -96.5407      34 -96.8127      35 -96.7958
      36 -96.9202      37 -90.1886      38 -92.4970      39 -92.4249      40 -90.9660
      41 -92.3893      42 -92.1342      43 -73.7459      44 -73.5027      45 -73.1646
      46 -73.0195      47 -72.9250      48 -72.7717      49 -72.8779      50 -73.0848
      51 -72.5405      52 -74.0181      53 -72.1837      54 -73.2534      55 -72.8928
      56 -72.9999      57 -72.9743      58 -72.8454      59 -72.7431
```

The point-charge model gives +0.154 eV for the images. Beyond 5.00 Å the 39 far atoms' potentials differ from the model's by +0.342 V, with a scatter of 0.268 V. So E_corr = 0.154 − (+1)(0.342) = −0.189 eV.

E_defect − E_perfect = −529.6114 − (−539.6392) = 10.028 eV.

With the second sampling of k the same atoms gave this.

```
   1 F= -.52963282E+03 E0= -.52963282E+03  d E =-.109830E-11  mag=    -0.0000
```

There the difference is −529.6328 − (−539.6419) = 10.009 eV. The error bar is √(0.019² + 0.268² + 0.001²), which is rounded to 0.27 eV.

Against the pure elements, with E_F = 0, E_f = 10.028 + (−0.189) + (−11.032) + (+1)(1.166) = −0.03 ± 0.27 eV. It becomes −0.03 + (0.05) = 0.02 eV when fixed by the rival phases. The first start shown for this charge has a formation energy lower by 1.039 eV, and that one counts.

##### Charge 0

VASP printed this energy after each step of the relaxation, in eV, and then these last iterations.

```
   1 F= -.52661365E+03 E0= -.52660846E+03  d E =-.103841E-01  mag=    -0.3488
   1 F= -.52711437E+03 E0= -.52711087E+03  d E =-.527114E+03  mag=    -0.6713
   2 F= -.52727754E+03 E0= -.52727754E+03  d E =-.527278E+03  mag=    -1.0000
   3 F= -.52724224E+03 E0= -.52724224E+03  d E =-.527242E+03  mag=    -1.0000
   4 F= -.52748989E+03 E0= -.52748989E+03  d E =-.527490E+03  mag=    -1.0000
   5 F= -.52756852E+03 E0= -.52756852E+03  d E =-.527569E+03  mag=    -1.0000
   6 F= -.52766772E+03 E0= -.52766772E+03  d E =-.527668E+03  mag=    -1.0000
   7 F= -.52770529E+03 E0= -.52770529E+03  d E =-.527705E+03  mag=    -1.0000
   8 F= -.52774117E+03 E0= -.52774117E+03  d E =-.527741E+03  mag=    -1.0000
   9 F= -.52774942E+03 E0= -.52774942E+03  d E =-.527749E+03  mag=    -1.0000
  10 F= -.52775898E+03 E0= -.52775898E+03  d E =-.527759E+03  mag=    -1.0000
  11 F= -.52776367E+03 E0= -.52776367E+03  d E =-.527764E+03  mag=    -1.0000
  12 F= -.52776769E+03 E0= -.52776769E+03  d E =-.527768E+03  mag=    -1.0000
  13 F= -.52776901E+03 E0= -.52776901E+03  d E =-.527769E+03  mag=    -1.0000
  14 F= -.52777091E+03 E0= -.52777091E+03  d E =-.527771E+03  mag=    -1.0000
  15 F= -.52776541E+03 E0= -.52776541E+03  d E =-.527765E+03  mag=    -1.0000
  16 F= -.52777177E+03 E0= -.52777177E+03  d E =-.527772E+03  mag=    -1.0000
  17 F= -.52777108E+03 E0= -.52777108E+03  d E =-.527771E+03  mag=    -1.0000
  18 F= -.52777086E+03 E0= -.52777086E+03  d E =-.527771E+03  mag=    -1.0000
  19 F= -.52776691E+03 E0= -.52776691E+03  d E =-.527767E+03  mag=    -1.0000
   1 F= -.52776953E+03 E0= -.52776953E+03  d E =-.160469E-23  mag=    -1.0000

       N       E                     dE             d eps       ncg     rms          rms(c)
DAV:   1    -0.527769557396E+03   -0.52777E+03   -0.79043E-04   624   0.694E-02    0.987E-02
DAV:   2    -0.527769548849E+03    0.85475E-05   -0.12022E-04   576   0.327E-02    0.925E-02
DAV:   3    -0.527769533582E+03    0.15267E-04   -0.34930E-05   564   0.152E-02
   1 F= -.52776953E+03 E0= -.52776953E+03  d E =-.160469E-23  mag=    -1.0000

  free  energy   TOTEN  =      -527.76953358 eV
  energy  without entropy=     -527.76953358  energy(sigma->0) =     -527.76953358
```

It has 1 hole more than the nominal charges would give. It started from PET-MAD's structure, with the bonds round one or two ions bent to hold the extra charge, slightly shaken. In 21 steps F fell by 1.16 eV, E0 ended at −527.7695 eV, and the largest force ended at 0.101 eV/Å. The cell's moment is −1.00 μB, against 0.00 without the defect. The relaxation and the second sampling of k took 110 min of wall time on 16 CPU cores.

Its atoms are Cl 1 to 36, Co 37 to 42 and Ga 43 to 59. These are the relaxed atoms nearest to the defect, and any others that moved far, with the moments that VASP found in their spheres.

| Atom | From the defect (Å) | Offset x, y, z (Å) | Moved (Å) | Moment (μB) |
|---|---|---|---|---|
| Cl10 | 2.69 | 1.39 −1.98 1.17 | 0.22 | 0.00 |
| Cl4 | 2.75 | 0.38 1.43 2.31 | 0.34 | −0.08 |
| Cl9 | 3.02 | 0.60 −0.04 −2.96 | 0.10 | 0.00 |
| Cl19 | 3.06 | 0.20 2.83 −1.14 | 0.22 | −0.08 |
| Cl3 | 3.09 | −1.88 −1.20 2.14 | 0.13 | 0.02 |
| Cl17 | 3.13 | −2.86 0.37 −1.20 | 0.03 | 0.03 |
| Cl16 | 3.33 | 3.29 0.48 −0.18 | 0.16 | 0.04 |
| Ga47 | 3.86 | −1.05 0.26 3.71 | 0.20 | −0.01 |
| Ga53 | 3.96 | 0.78 3.77 0.92 | 0.81 | −0.38 |
| Co38 | 3.96 | −3.84 −0.18 0.97 | 0.06 | 2.73 |
| Cl13 | 4.01 | −3.02 2.09 1.59 | 0.16 | 0.03 |
| Ga43 | 4.42 | 1.39 −2.83 3.09 | 0.17 | 0.00 |
| Cl15 | 4.53 | −2.31 −2.97 −2.53 | 0.05 | −0.03 |
| Cl6 | 4.54 | −0.69 −4.49 0.05 | 0.12 | 0.00 |
| Cl24 | 4.99 | 3.00 3.98 0.15 | 0.37 | −0.08 |

VASP's levels round the last filled one were these, in eV.

```
 spin component 1
 k-point     1 :       0.2300    0.2700    0.2920
  band No.  band energies     occupation
    258       0.4893      1.00000
    259       0.5644      1.00000
    260       0.6290      1.00000
    261       0.6860      1.00000
    262       0.7885      1.00000
    263       0.9739      1.00000
    264       2.6068      0.00000
    265       3.4245      0.00000
    266       3.6410      0.00000
    267       3.8875      0.00000
    268       4.0325      0.00000
    269       4.0653      0.00000
 spin component 2
 k-point     1 :       0.2300    0.2700    0.2920
  band No.  band energies     occupation
    259       0.5798      1.00000
    260       0.6479      1.00000
    261       0.7271      1.00000
    262       0.8182      1.00000
    263       1.0066      1.00000
    264       1.4496      1.00000
    265       3.3912      0.00000
    266       3.5290      0.00000
    267       3.7438      0.00000
    268       3.8942      0.00000
    269       4.0407      0.00000
    270       4.0776      0.00000
```

The mean potential at the atoms differs from the perfect cell's so that +0.196 eV is added to each, and the perfect cell's highest filled level, 1.169 eV, is taken away. The shares are from VASP's projections on the atoms.

| Spin | Band | Level (eV) | Filling | Atoms spanned | Largest shares |
|---|---|---|---|---|---|
| up | 263 | 0.00 | 1.00 | 7.7 | Ga44 28%, Cl6 16%, Cl7 9% |
| up | 264 | 1.63 | 0.00 | 3.7 | Ga53 49%, Cl25 11%, Cl24 10% |
| down | 264 | 0.48 | 1.00 | 4.2 | Ga53 43%, Cl4 14%, Cl25 13% |
| down | 265 | 2.42 | 0.00 | 1.1 | Co41 94% |

E_defect − E_perfect = −527.7695 − (−539.6392) = 11.870 eV.

With the second sampling of k the same atoms gave this.

```
   1 F= -.52767235E+03 E0= -.52767235E+03  d E =-.141081E-19  mag=    -1.0000
```

There the difference is −527.6724 − (−539.6419) = 11.970 eV. The error bar is √(0.100² + 0.008²), which is rounded to 0.10 eV.

Against the pure elements, with E_F = 0, E_f = 11.870 + (−11.032) = 0.84 ± 0.10 eV. It becomes 0.84 + (0.05) = 0.89 eV when fixed by the rival phases.

##### Charge −1

VASP printed this energy after each step of the relaxation, in eV, and then these last iterations.

```
   1 F= -.52587563E+03 E0= -.52587563E+03  d E =-.419596E-17  mag=    -0.0008
   1 F= -.52600948E+03 E0= -.52600948E+03  d E =-.526009E+03  mag=    -0.0000
   2 F= -.52603385E+03 E0= -.52603385E+03  d E =-.526034E+03  mag=    -0.0000
   3 F= -.52604304E+03 E0= -.52604304E+03  d E =-.526043E+03  mag=    -0.0000
   4 F= -.52604662E+03 E0= -.52604662E+03  d E =-.526047E+03  mag=    -0.0000
   5 F= -.52604897E+03 E0= -.52604897E+03  d E =-.526049E+03  mag=    -0.0000
   6 F= -.52605075E+03 E0= -.52605075E+03  d E =-.526051E+03  mag=    -0.0000
   7 F= -.52605206E+03 E0= -.52605206E+03  d E =-.526052E+03  mag=    -0.0000
   8 F= -.52605415E+03 E0= -.52605415E+03  d E =-.526054E+03  mag=    -0.0000
   9 F= -.52605600E+03 E0= -.52605600E+03  d E =-.526056E+03  mag=    -0.0000
  10 F= -.52605711E+03 E0= -.52605711E+03  d E =-.526057E+03  mag=    -0.0000
  11 F= -.52605783E+03 E0= -.52605783E+03  d E =-.526058E+03  mag=    -0.0000
  12 F= -.52605831E+03 E0= -.52605831E+03  d E =-.526058E+03  mag=     0.0000
  13 F= -.52606025E+03 E0= -.52606025E+03  d E =-.526060E+03  mag=     0.0000
  14 F= -.52605931E+03 E0= -.52605931E+03  d E =-.526059E+03  mag=    -0.0000
  15 F= -.52606158E+03 E0= -.52606158E+03  d E =-.526062E+03  mag=     0.0000
  16 F= -.52606257E+03 E0= -.52606257E+03  d E =-.526063E+03  mag=     0.0000
  17 F= -.52606298E+03 E0= -.52606298E+03  d E =-.526063E+03  mag=     0.0000
   1 F= -.52606313E+03 E0= -.52606313E+03  d E =-.744040E-20  mag=     0.0000

       N       E                     dE             d eps       ncg     rms          rms(c)
...
DAV:   4    -0.526063208034E+03    0.13202E-01   -0.10912E-01  1520   0.104E+00    0.545E-01
DAV:   5    -0.526063792286E+03   -0.58425E-03   -0.40366E-02  1600   0.646E-01    0.487E-01
DAV:   6    -0.526063959857E+03   -0.16757E-03   -0.24465E-03  1360   0.166E-01    0.406E-01
DAV:   7    -0.526063324715E+03    0.63514E-03   -0.11360E-03  1152   0.214E-01    0.217E-01
DAV:   8    -0.526063098392E+03    0.22632E-03   -0.19398E-03  1384   0.180E-01    0.780E-02
DAV:   9    -0.526063127359E+03   -0.28967E-04   -0.53578E-04   952   0.707E-02
   1 F= -.52606313E+03 E0= -.52606313E+03  d E =-.744040E-20  mag=     0.0000

  free  energy   TOTEN  =      -526.06312736 eV
  energy  without entropy=     -526.06312736  energy(sigma->0) =     -526.06312736
```

At this charge every ion could keep its nominal one. It started from the perfect crystal's positions, slightly shaken. In 19 steps F fell by 0.19 eV, E0 ended at −526.0631 eV, and the largest force ended at 0.044 eV/Å. The cell's moment is 0.00 μB, against 0.00 without the defect. The relaxation and the second sampling of k took 38 min of wall time on 16 CPU cores.

Its atoms are Cl 1 to 36, Co 37 to 42 and Ga 43 to 59. These are the relaxed atoms nearest to the defect, and any others that moved far, with the moments that VASP found in their spheres.

| Atom | From the defect (Å) | Offset x, y, z (Å) | Moved (Å) | Moment (μB) |
|---|---|---|---|---|
| Cl4 | 2.65 | 0.31 1.15 2.37 | 0.16 | 0.00 |
| Cl10 | 2.68 | 1.36 −2.00 1.16 | 0.22 | 0.00 |
| Cl9 | 3.00 | 0.54 −0.03 −2.95 | 0.11 | 0.00 |
| Cl17 | 3.10 | −2.85 0.32 −1.20 | 0.06 | 0.03 |
| Cl19 | 3.25 | 0.35 3.01 −1.17 | 0.09 | −0.03 |
| Cl16 | 3.29 | 3.23 0.62 −0.12 | 0.07 | 0.04 |
| Cl3 | 3.32 | −2.00 −1.36 2.27 | 0.14 | 0.03 |
| Cl13 | 3.95 | −3.02 2.01 1.57 | 0.12 | 0.03 |
| Ga47 | 3.96 | −1.07 0.17 3.81 | 0.05 | 0.00 |
| Co38 | 3.98 | −3.85 −0.24 1.00 | 0.07 | 2.73 |
| Ga53 | 4.34 | 1.04 3.96 1.44 | 0.23 | 0.00 |
| Ga43 | 4.42 | 1.35 −2.87 3.07 | 0.14 | 0.00 |
| Cl6 | 4.54 | −0.71 −4.49 0.02 | 0.12 | 0.00 |
| Cl15 | 4.58 | −2.29 −2.99 −2.60 | 0.06 | −0.03 |

VASP's levels round the last filled one were these, in eV.

```
 spin component 1
 k-point     1 :       0.2300    0.2700    0.2920
  band No.  band energies     occupation
    259       0.5756      1.00000
    260       0.6101      1.00000
    261       0.6678      1.00000
    262       0.7355      1.00000
    263       0.8463      1.00000
    264       1.0601      1.00000
    265       3.5759      0.00000
    266       3.6522      0.00000
    267       3.9247      0.00000
    268       4.0443      0.00000
    269       4.1469      0.00000
    270       4.2530      0.00000
 spin component 2
 k-point     1 :       0.2300    0.2700    0.2920
  band No.  band energies     occupation
    259       0.5826      1.00000
    260       0.6471      1.00000
    261       0.6946      1.00000
    262       0.7697      1.00000
    263       0.8810      1.00000
    264       1.0878      1.00000
    265       3.4171      0.00000
    266       3.4510      0.00000
    267       3.8662      0.00000
    268       3.9482      0.00000
    269       3.9989      0.00000
    270       4.0837      0.00000
```

The mean potential at the atoms differs from the perfect cell's so that +0.150 eV is added to each, and the perfect cell's highest filled level, 1.169 eV, is taken away. The shares are from VASP's projections on the atoms.

| Spin | Band | Level (eV) | Filling | Atoms spanned | Largest shares |
|---|---|---|---|---|---|
| up | 264 | 0.04 | 1.00 | 6.5 | Ga53 32%, Cl24 15%, Cl4 11% |
| up | 265 | 2.56 | 0.00 | 1.3 | Co39 88%, Co42 4% |
| down | 264 | 0.07 | 1.00 | 7 | Ga53 30%, Cl24 15%, Cl4 11% |
| down | 265 | 2.40 | 0.00 | 1.2 | Co41 91%, Co38 3% |

VASP's potentials at the atoms were these, in eV.

```
       1 -96.8034       2 -96.8679       3 -96.7969       4 -96.0057       5 -96.8159
       6 -96.4706       7 -96.6393       8 -96.6556       9 -96.1367      10 -96.4421
      11 -97.3465      12 -97.8107      13 -96.8324      14 -97.4211      15 -96.6446
      16 -96.6496      17 -96.7121      18 -96.9561      19 -96.6811      20 -96.8596
      21 -97.0451      22 -96.7226      23 -96.8617      24 -96.3563      25 -96.5373
      26 -96.5870      27 -96.5282      28 -97.0436      29 -97.6650      30 -97.5695
      31 -97.0034      32 -97.6179      33 -96.5459      34 -96.8359      35 -96.7471
      36 -96.8516      37 -90.1457      38 -92.4206      39 -92.2189      40 -89.9925
      41 -92.4384      42 -92.1422      43 -73.8096      44 -72.4547      45 -73.2335
      46 -72.8625      47 -72.7149      48 -72.8320      49 -72.7463      50 -72.7204
      51 -72.6501      52 -74.1406      53 -72.2617      54 -73.0533      55 -72.9368
      56 -73.0338      57 -72.7434      58 -72.9630      59 -72.5793
```

The point-charge model gives +0.154 eV for the images. Beyond 5.00 Å the 39 far atoms' potentials differ from the model's by +0.155 V, with a scatter of 0.065 V. So E_corr = 0.154 − (−1)(0.155) = +0.308 eV.

E_defect − E_perfect = −526.0631 − (−539.6392) = 13.576 eV.

With the second sampling of k the same atoms gave this.

```
   1 F= -.52606017E+03 E0= -.52606017E+03  d E =-.103925E-11  mag=    -0.0000
```

There the difference is −526.0602 − (−539.6419) = 13.582 eV. The error bar is √(0.006² + 0.065² + 0.001²), which is rounded to 0.07 eV.

Against the pure elements, with E_F = 0, E_f = 13.576 + (0.308) + (−11.032) + (−1)(1.166) = 1.69 ± 0.07 eV. It becomes 1.69 + (0.05) = 1.74 eV when fixed by the rival phases.

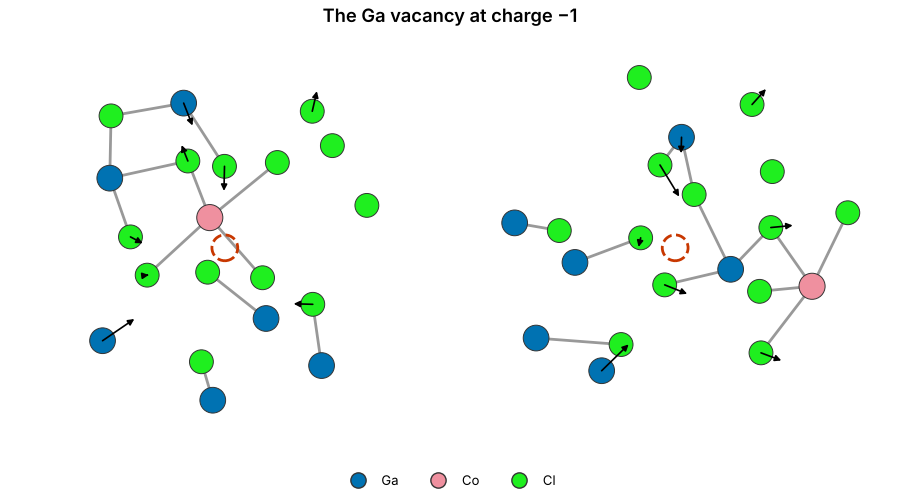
The relaxed atoms within 4.9 Å of the Ga vacancy at charge −1, in two views. The dashed ring is the site that was emptied. An arrow starts at an atom's new place and shows the move that brought it there, 5 times enlarged, where that is over 0.1 Å.

##### Its transition levels

Its lowest states cross where E_F = (1.69 − (−1.07))/2 = 1.38 eV, from +1 to −1.

#### The Ga interstitial, from void 2

##### Charge +1

VASP printed this energy after each step of the relaxation, in eV, and then these last iterations.

```
   1 F= -.55303291E+03 E0= -.55303291E+03  d E =-.647155E-25  mag=    -0.0004
   1 F= -.55309833E+03 E0= -.55309833E+03  d E =-.553098E+03  mag=     0.0000
   2 F= -.55311179E+03 E0= -.55311179E+03  d E =-.553112E+03  mag=     0.0000
   3 F= -.55311708E+03 E0= -.55311708E+03  d E =-.553117E+03  mag=     0.0000
   4 F= -.55312026E+03 E0= -.55312026E+03  d E =-.553120E+03  mag=     0.0000
   5 F= -.55311759E+03 E0= -.55311759E+03  d E =-.553118E+03  mag=    -0.0000
   6 F= -.55312375E+03 E0= -.55312375E+03  d E =-.553124E+03  mag=    -0.0000
   7 F= -.55312554E+03 E0= -.55312554E+03  d E =-.553126E+03  mag=    -0.0000
   8 F= -.55312776E+03 E0= -.55312776E+03  d E =-.553128E+03  mag=    -0.0000
   9 F= -.55313141E+03 E0= -.55313141E+03  d E =-.553131E+03  mag=    -0.0000
  10 F= -.55313349E+03 E0= -.55313349E+03  d E =-.553133E+03  mag=    -0.0000
  11 F= -.55313553E+03 E0= -.55313553E+03  d E =-.553136E+03  mag=    -0.0000
   1 F= -.55313797E+03 E0= -.55313797E+03  d E =-.137159E-18  mag=    -0.0000
   1 F= -.55307394E+03 E0= -.55307394E+03  d E =-.178171E-24  mag=    -0.0000
   1 F= -.55313651E+03 E0= -.55313651E+03  d E =-.455945E-16  mag=    -0.0000

       N       E                     dE             d eps       ncg     rms          rms(c)
...
DAV:  13    -0.553137623785E+03   -0.28687E-02   -0.48180E-02  1544   0.664E-01    0.583E-01
DAV:  14    -0.553137008108E+03    0.61568E-03   -0.87206E-03  1392   0.382E-01    0.389E-01
DAV:  15    -0.553136674012E+03    0.33410E-03   -0.38570E-03  1336   0.157E-01    0.251E-01
DAV:  16    -0.553136413558E+03    0.26045E-03   -0.21516E-03  1368   0.219E-01    0.181E-01
DAV:  17    -0.553136416211E+03   -0.26534E-05   -0.14888E-03  1472   0.218E-01    0.815E-02
DAV:  18    -0.553136509046E+03   -0.92835E-04   -0.87644E-04  1192   0.960E-02
   1 F= -.55313651E+03 E0= -.55313651E+03  d E =-.455945E-16  mag=    -0.0000

  free  energy   TOTEN  =      -553.13650905 eV
  energy  without entropy=     -553.13650905  energy(sigma->0) =     -553.13650905
```

At this charge every ion could keep its nominal one. It started from PET-MAD's structure, slightly shaken. In 15 steps F fell by 0.10 eV, E0 ended at −553.1365 eV, and the largest force ended at 0.064 eV/Å. The cell's moment is 0.00 μB, against 0.00 without the defect. The relaxation and the second sampling of k took 35 min of wall time on 16 CPU cores.

Its atoms are Cl 1 to 36, Co 37 to 42 and Ga 43 to 61. These are the relaxed atoms nearest to the defect, and any others that moved far, with the moments that VASP found in their spheres.

| Atom | From the defect (Å) | Offset x, y, z (Å) | Moved (Å) | Moment (μB) |
|---|---|---|---|---|
| Ga61 (the defect's) | 0.00 | 0.00 0.00 0.00 |  | 0.00 |
| Cl6 | 2.70 | −0.91 −2.24 1.21 | 0.06 | 0.00 |
| Cl10 | 2.85 | 1.34 0.15 2.51 | 0.12 | 0.00 |
| Ga43 | 3.01 | −0.18 2.71 1.29 | 0.55 | 0.00 |
| Cl15 | 3.01 | −2.51 −0.86 −1.42 | 0.10 | −0.03 |
| Cl20 | 3.02 | 2.15 −2.12 0.11 | 0.09 | −0.03 |
| Cl9 | 3.08 | 0.14 2.44 −1.88 | 0.41 | 0.00 |
| Ga51 | 3.54 | −1.65 −2.99 −0.89 | 0.19 | 0.00 |
| Cl26 | 3.83 | 3.35 0.76 −1.68 | 0.25 | −0.03 |
| Ga56 | 3.86 | 1.46 −3.04 −1.88 | 0.08 | 0.00 |
| Cl17 | 3.90 | −3.02 2.47 −0.04 | 0.08 | 0.03 |
| Cl3 | 4.06 | −2.04 0.88 3.40 | 0.06 | 0.02 |
| Cl16 | 4.26 | 2.93 2.88 1.13 | 0.15 | 0.03 |
| Cl12 | 4.28 | 0.01 −0.39 −4.26 | 0.12 | 0.00 |

VASP's levels round the last filled one were these, in eV.

```
 spin component 1
 k-point     1 :       0.2300    0.2700    0.2920
  band No.  band energies     occupation
    271       0.9011      1.00000
    272       0.9720      1.00000
    273       1.0273      1.00000
    274       1.1214      1.00000
    275       1.2305      1.00000
    276       1.3624      1.00000
    277       3.9128      0.00000
    278       3.9917      0.00000
    279       4.2346      0.00000
    280       4.3210      0.00000
    281       4.4151      0.00000
    282       4.5171      0.00000
 spin component 2
 k-point     1 :       0.2300    0.2700    0.2920
  band No.  band energies     occupation
    271       0.9119      1.00000
    272       1.0004      1.00000
    273       1.0804      1.00000
    274       1.1478      1.00000
    275       1.2636      1.00000
    276       1.3973      1.00000
    277       3.7632      0.00000
    278       3.7834      0.00000
    279       4.2311      0.00000
    280       4.2576      0.00000
    281       4.3364      0.00000
    282       4.3917      0.00000
```

The mean potential at the atoms differs from the perfect cell's so that −0.139 eV is added to each, and the perfect cell's highest filled level, 1.169 eV, is taken away. The shares are from VASP's projections on the atoms.

| Spin | Band | Level (eV) | Filling | Atoms spanned | Largest shares |
|---|---|---|---|---|---|
| up | 276 | 0.05 | 1.00 | 8.2 | Ga43 27%, Ga61 16%, Cl4 11% |
| up | 277 | 2.61 | 0.00 | 1.3 | Co42 87%, Co39 5% |
| down | 276 | 0.09 | 1.00 | 8.7 | Ga43 26%, Ga61 16%, Cl4 11% |
| down | 277 | 2.46 | 0.00 | 1.9 | Co38 68%, Co41 25% |

VASP's potentials at the atoms were these, in eV.

```
       1 -96.4960       2 -96.4307       3 -96.7020       4 -96.3829       5 -96.4077
       6 -96.4954       7 -96.3232       8 -96.2422       9 -96.2012      10 -96.7743
      11 -97.2584      12 -97.3122      13 -96.5980      14 -97.2198      15 -96.4901
      16 -96.5038      17 -96.5126      18 -96.5918      19 -96.5275      20 -96.7476
      21 -96.6956      22 -96.2331      23 -96.5450      24 -96.0392      25 -96.2635
      26 -96.3203      27 -96.0385      28 -96.5718      29 -97.1795      30 -97.3787
      31 -96.5327      32 -97.1672      33 -96.2802      34 -96.4612      35 -96.4254
      36 -96.5982      37 -89.7518      38 -92.0938      39 -91.8035      40 -89.7364
      41 -92.0802      42 -91.8735      43 -72.2374      44 -73.7237      45 -72.1893
      46 -72.7345      47 -72.4580      48 -72.6029      49 -72.4144      50 -72.4987
      51 -72.4257      52 -72.1060      53 -73.6189      54 -71.9105      55 -72.7536
      56 -72.5771      57 -72.5684      58 -72.4189      59 -72.4901      60 -72.3103
      61 -72.3598
```

The point-charge model gives +0.154 eV for the images. Beyond 5.00 Å the 38 far atoms' potentials differ from the model's by −0.116 V, with a scatter of 0.039 V. So E_corr = 0.154 − (+1)(−0.116) = +0.269 eV.

E_defect − E_perfect = −553.1365 − (−539.6392) = −13.497 eV.

With the second sampling of k the same atoms gave this.

```
   1 F= -.55313432E+03 E0= -.55313432E+03  d E =-.246788E-18  mag=    -0.0000
```

There the difference is −553.1343 − (−539.6419) = −13.492 eV. The error bar is √(0.005² + 0.039² + 0.004²), which is rounded to 0.04 eV.

Against the pure elements, with E_F = 0, E_f = −13.497 + (0.269) − (−11.032) + (+1)(1.166) = −1.03 ± 0.04 eV. It becomes −1.03 − (0.05) = −1.08 eV when fixed by the rival phases.

##### Charge 0

VASP printed this energy after each step of the relaxation, in eV, and then these last iterations.

```
   1 F= -.54912542E+03 E0= -.54912070E+03  d E =-.944522E-02  mag=    -1.0000
   1 F= -.54942742E+03 E0= -.54942248E+03  d E =-.549427E+03  mag=    -1.0000
   2 F= -.54862033E+03 E0= -.54861522E+03  d E =-.548620E+03  mag=    -1.0000
   3 F= -.54933538E+03 E0= -.54933039E+03  d E =-.549335E+03  mag=    -1.0000
   4 F= -.54846938E+03 E0= -.54846462E+03  d E =-.548469E+03  mag=    -1.0000
   5 F= -.54928748E+03 E0= -.54928252E+03  d E =-.549287E+03  mag=    -1.0000
   6 F= -.54941624E+03 E0= -.54941123E+03  d E =-.549416E+03  mag=    -1.0000
   7 F= -.54943308E+03 E0= -.54942799E+03  d E =-.549433E+03  mag=    -1.0000
   8 F= -.54945502E+03 E0= -.54944994E+03  d E =-.549455E+03  mag=    -1.0000
   9 F= -.54935250E+03 E0= -.54934754E+03  d E =-.549353E+03  mag=    -1.0000
  10 F= -.54947816E+03 E0= -.54947321E+03  d E =-.549478E+03  mag=    -1.0000
  11 F= -.54949129E+03 E0= -.54948632E+03  d E =-.549491E+03  mag=    -1.0000
  12 F= -.54949857E+03 E0= -.54949357E+03  d E =-.549499E+03  mag=    -1.0000
  13 F= -.54950580E+03 E0= -.54950088E+03  d E =-.549506E+03  mag=    -1.0000
  14 F= -.54950445E+03 E0= -.54949950E+03  d E =-.549504E+03  mag=    -1.0000
  15 F= -.54950877E+03 E0= -.54950380E+03  d E =-.549509E+03  mag=    -1.0000
  16 F= -.54951312E+03 E0= -.54950817E+03  d E =-.549513E+03  mag=    -1.0000
  17 F= -.54951014E+03 E0= -.54950525E+03  d E =-.549510E+03  mag=    -1.0000
  18 F= -.54950392E+03 E0= -.54949898E+03  d E =-.549504E+03  mag=    -1.0000
  19 F= -.54950903E+03 E0= -.54950408E+03  d E =-.549509E+03  mag=    -1.0000
  20 F= -.54951185E+03 E0= -.54950689E+03  d E =-.549512E+03  mag=    -1.0000
  21 F= -.54950213E+03 E0= -.54949721E+03  d E =-.549502E+03  mag=    -1.0000
  22 F= -.54935388E+03 E0= -.54934905E+03  d E =-.549354E+03  mag=    -1.0000
   1 F= -.54950465E+03 E0= -.54949967E+03  d E =-.996416E-02  mag=    -1.0000

       N       E                     dE             d eps       ncg     rms          rms(c)
DAV:   1    -0.549518002000E+03   -0.54952E+03   -0.93533E-02   744   0.205E-01    0.656E+00
DAV:   2    -0.549497671683E+03    0.20330E-01   -0.16065E-01   984   0.588E-01    0.184E+00
DAV:   3    -0.549506033694E+03   -0.83620E-02   -0.22400E-02   856   0.387E-01    0.235E+00
DAV:   4    -0.549505379853E+03    0.65384E-03   -0.34262E-02   664   0.208E-01    0.196E+00
DAV:   5    -0.549504654507E+03    0.72535E-03   -0.11512E-02   712   0.247E-01
   1 F= -.54950465E+03 E0= -.54949967E+03  d E =-.996416E-02  mag=    -1.0000

  free  energy   TOTEN  =      -549.50465451 eV
  energy  without entropy=     -549.49469034  energy(sigma->0) =     -549.49967243
```

It has 1 electron more than the nominal charges would give. It started from PET-MAD's structure, with the bonds round one or two ions bent to hold the extra charge, slightly shaken. In 24 steps F fell by 0.38 eV, E0 ended at −549.4997 eV, and the largest force ended at 0.155 eV/Å. The cell's moment is −1.00 μB, against 0.00 without the defect. The relaxation and the second sampling of k took 213 min of wall time on 16 CPU cores.

Its atoms are Cl 1 to 36, Co 37 to 42 and Ga 43 to 61. These are the relaxed atoms nearest to the defect, and any others that moved far, with the moments that VASP found in their spheres.

| Atom | From the defect (Å) | Offset x, y, z (Å) | Moved (Å) | Moment (μB) |
|---|---|---|---|---|
| Ga61 (the defect's) | 0.00 | 0.00 0.00 0.00 |  | 0.00 |
| Cl6 | 2.75 | −1.09 −2.18 1.27 | 0.10 | 0.00 |
| Cl10 | 2.88 | 1.23 0.07 2.61 | 0.10 | 0.00 |
| Cl20 | 2.95 | 2.00 −2.17 0.22 | 0.11 | −0.03 |
| Ga43 | 2.95 | −0.31 2.55 1.46 | 0.44 | 0.00 |
| Cl9 | 2.98 | 0.02 2.41 −1.75 | 0.40 | 0.00 |
| Cl15 | 3.07 | −2.65 −0.81 −1.34 | 0.05 | −0.03 |
| Ga51 | 3.55 | −1.80 −2.95 −0.82 | 0.14 | 0.00 |
| Cl26 | 3.57 | 3.14 0.66 −1.56 | 0.32 | −0.03 |
| Ga56 | 3.82 | 1.34 −3.10 −1.79 | 0.11 | 0.00 |
| Cl17 | 4.05 | −3.17 2.52 0.00 | 0.10 | 0.01 |
| Cl16 | 4.08 | 2.70 2.79 1.22 | 0.16 | 0.01 |
| Cl12 | 4.16 | −0.11 −0.38 −4.14 | 0.14 | 0.00 |
| Cl3 | 4.21 | −2.16 0.80 3.52 | 0.08 | 0.01 |
| Co41 | 5.76 | 4.89 1.97 2.32 | 0.01 | 2.43 |

VASP's levels round the last filled one were these, in eV.

```
 spin component 1
 k-point     1 :       0.2300    0.2700    0.2920
  band No.  band energies     occupation
    271       1.0392      1.00000
    272       1.0731      1.00000
    273       1.1050      1.00000
    274       1.1825      1.00000
    275       1.2848      1.00000
    276       1.3973      1.00000
    277       3.8470      0.00000
    278       3.9667      0.00000
    279       4.2394      0.00000
    280       4.3377      0.00000
    281       4.4269      0.00000
    282       4.4996      0.00000
 spin component 2
 k-point     1 :       0.2300    0.2700    0.2920
  band No.  band energies     occupation
    272       1.3464      1.00000
    273       1.3810      1.00000
    274       1.4285      1.00000
    275       1.9206      1.00000
    276       2.0039      1.00000
    277       3.4900      0.69102
    278       3.5042      0.30898
    279       4.2766      0.00000
    280       4.3243      0.00000
    281       4.4663      0.00000
    282       4.5201      0.00000
    283       4.6426      0.00000
```

The mean potential at the atoms differs from the perfect cell's so that −0.207 eV is added to each, and the perfect cell's highest filled level, 1.169 eV, is taken away. The shares are from VASP's projections on the atoms.

| Spin | Band | Level (eV) | Filling | Atoms spanned | Largest shares |
|---|---|---|---|---|---|
| up | 276 | 0.02 | 1.00 | 15.9 | Ga43 16%, Ga54 10%, Ga61 10% |
| up | 277 | 2.47 | 0.00 | 1.2 | Co42 90% |
| down | 275 | 0.55 | 1.00 | 1.2 | Co38 90% |
| down | 276 | 0.63 | 1.00 | 1.2 | Co38 91% |
| down | 277 | 2.11 | 0.69 | 1.9 | Co38 66%, Co41 29% |
| down | 278 | 2.13 | 0.31 | 1.9 | Co41 66%, Co38 29% |

The extra carrier sits on Co41, 5.8 Å away, so this state is a polaron at a distance from the defect, and a nearer ion might bind it more strongly.

Some of these orbitals are only partly filled, so a further distortion or another spin state could lower the energy.

E_defect − E_perfect = −549.4997 − (−539.6392) = −9.860 eV.

With the second sampling of k the same atoms gave this.

```
   1 F= -.54946421E+03 E0= -.54946093E+03  d E =-.656707E-02  mag=    -1.0000
```

There the difference is −549.4609 − (−539.6419) = −9.819 eV. The error bar is √(0.041² + 0.014²), which is rounded to 0.05 eV.

Against the pure elements, with E_F = 0, E_f = −9.860 − (−11.032) = 1.17 ± 0.05 eV. It becomes 1.17 − (0.05) = 1.12 eV when fixed by the rival phases.

##### Charge −1

VASP printed this energy after each step of the relaxation, in eV, and then these last iterations.

```
   1 F= -.54535171E+03 E0= -.54534624E+03  d E =-.109341E-01  mag=     0.3821
   2 F= -.54572358E+03 E0= -.54571831E+03  d E =-.545724E+03  mag=     0.2846
   3 F= -.54540761E+03 E0= -.54540355E+03  d E =-.545408E+03  mag=     0.1052
   4 F= -.54580090E+03 E0= -.54579924E+03  d E =-.545801E+03  mag=     0.0002
   5 F= -.54586505E+03 E0= -.54586505E+03  d E =-.545865E+03  mag=    -0.0000
   6 F= -.54585954E+03 E0= -.54585954E+03  d E =-.545860E+03  mag=    -0.0000
   7 F= -.54592238E+03 E0= -.54592238E+03  d E =-.545922E+03  mag=    -0.0000
   8 F= -.54593644E+03 E0= -.54593644E+03  d E =-.545936E+03  mag=    -0.0000
   9 F= -.54594521E+03 E0= -.54594521E+03  d E =-.545945E+03  mag=     0.0000
  10 F= -.54594697E+03 E0= -.54594697E+03  d E =-.545947E+03  mag=     0.0000
  11 F= -.54595457E+03 E0= -.54595457E+03  d E =-.545955E+03  mag=     0.0000
  12 F= -.54595507E+03 E0= -.54595507E+03  d E =-.545955E+03  mag=    -0.0000
  13 F= -.54595893E+03 E0= -.54595893E+03  d E =-.545959E+03  mag=    -0.0000
  14 F= -.54592143E+03 E0= -.54592143E+03  d E =-.545921E+03  mag=    -0.0000
  15 F= -.54596348E+03 E0= -.54596348E+03  d E =-.545963E+03  mag=    -0.0000
  16 F= -.54596022E+03 E0= -.54596022E+03  d E =-.545960E+03  mag=    -0.0000
  17 F= -.54596818E+03 E0= -.54596818E+03  d E =-.545968E+03  mag=    -0.0000
  18 F= -.54596803E+03 E0= -.54596803E+03  d E =-.545968E+03  mag=    -0.0000
  19 F= -.54597137E+03 E0= -.54597137E+03  d E =-.545971E+03  mag=    -0.0000
  20 F= -.54596902E+03 E0= -.54596902E+03  d E =-.545969E+03  mag=    -0.0000
  21 F= -.54597111E+03 E0= -.54597111E+03  d E =-.545971E+03  mag=    -0.0000
  22 F= -.54597008E+03 E0= -.54597008E+03  d E =-.545970E+03  mag=    -0.0000
  23 F= -.54597134E+03 E0= -.54597134E+03  d E =-.545971E+03  mag=    -0.0000
  24 F= -.54596558E+03 E0= -.54596558E+03  d E =-.545966E+03  mag=    -0.0000
   1 F= -.54596748E+03 E0= -.54596748E+03  d E =-.447274E-13  mag=    -0.0000

       N       E                     dE             d eps       ncg     rms          rms(c)
DAV:   1    -0.545967494619E+03   -0.54597E+03   -0.86274E-04   648   0.676E-02    0.102E-01
DAV:   2    -0.545967490440E+03    0.41790E-05   -0.14508E-04   608   0.342E-02    0.939E-02
DAV:   3    -0.545967476886E+03    0.13554E-04   -0.46328E-05   596   0.165E-02
   1 F= -.54596748E+03 E0= -.54596748E+03  d E =-.447274E-13  mag=    -0.0000

  free  energy   TOTEN  =      -545.96747689 eV
  energy  without entropy=     -545.96747689  energy(sigma->0) =     -545.96747689
```

It has 2 electrons more than the nominal charges would give. It started from PET-MAD's structure, with the bonds round one or two ions bent to hold the extra charge, slightly shaken. In 25 steps F fell by 0.62 eV, E0 ended at −545.9675 eV, and the largest force ended at 0.076 eV/Å. The cell's moment is 0.00 μB, against 0.00 without the defect. The relaxation and the second sampling of k took 316 min of wall time on 16 CPU cores.

Its atoms are Cl 1 to 36, Co 37 to 42 and Ga 43 to 61. These are the relaxed atoms nearest to the defect, and any others that moved far, with the moments that VASP found in their spheres.

| Atom | From the defect (Å) | Offset x, y, z (Å) | Moved (Å) | Moment (μB) |
|---|---|---|---|---|
| Ga61 (the defect's) | 0.00 | 0.00 0.00 0.00 |  | 0.00 |
| Cl6 | 2.69 | −1.10 −2.19 1.11 | 0.10 | 0.00 |
| Cl10 | 2.75 | 1.25 0.17 2.45 | 0.17 | 0.00 |
| Cl20 | 2.79 | 1.96 −1.98 −0.05 | 0.09 | −0.01 |
| Ga43 | 3.02 | −0.54 2.76 1.08 | 0.59 | 0.00 |
| Cl9 | 3.12 | 0.04 2.44 −1.95 | 0.35 | 0.00 |
| Cl15 | 3.17 | −2.65 −0.78 −1.55 | 0.07 | −0.03 |
| Ga51 | 3.58 | −1.81 −2.92 −1.03 | 0.17 | 0.00 |
| Cl26 | 3.82 | 3.24 0.81 −1.86 | 0.20 | −0.01 |
| Ga56 | 3.86 | 1.34 −3.03 −1.99 | 0.11 | 0.00 |
| Cl3 | 4.06 | −2.16 0.87 3.32 | 0.10 | 0.01 |
| Cl16 | 4.10 | 2.78 2.85 0.98 | 0.08 | 0.03 |
| Cl17 | 4.14 | −3.21 2.60 −0.23 | 0.10 | 0.01 |
| Cl12 | 4.40 | −0.11 −0.30 −4.38 | 0.12 | 0.00 |
| Co42 | 4.40 | 4.15 −1.21 −0.83 | 0.09 | −1.95 |
| Ga45 | 4.75 | −3.29 −1.93 2.83 | 0.37 | 0.00 |

VASP's levels round the last filled one were these, in eV.

```
 spin component 1
 k-point     1 :       0.2300    0.2700    0.2920
  band No.  band energies     occupation
    272       2.1982      1.00000
    273       2.2792      1.00000
    274       2.3241      1.00000
    275       3.4096      1.00000
    276       3.4494      1.00000
    277       3.4809      1.00000
    278       3.8858      0.00000
    279       4.2297      0.00000
    280       4.3370      0.00000
    281       4.4433      0.00000
    282       4.5098      0.00000
    283       4.5904      0.00000
 spin component 2
 k-point     1 :       0.2300    0.2700    0.2920
  band No.  band energies     occupation
    272       2.4162      1.00000
    273       2.4472      1.00000
    274       2.4574      1.00000
    275       3.2083      1.00000
    276       3.3044      1.00000
    277       3.3222      1.00000
    278       3.7492      0.00000
    279       4.1973      0.00000
    280       4.2987      0.00000
    281       4.3813      0.00000
    282       4.4525      0.00000
    283       4.5428      0.00000
```

The mean potential at the atoms differs from the perfect cell's so that −0.260 eV is added to each, and the perfect cell's highest filled level, 1.169 eV, is taken away. The shares are from VASP's projections on the atoms.

| Spin | Band | Level (eV) | Filling | Atoms spanned | Largest shares |
|---|---|---|---|---|---|
| up | 272 | 0.77 | 1.00 | 1.1 | Co38 94% |
| up | 273 | 0.85 | 1.00 | 1.1 | Co38 94% |
| up | 274 | 0.90 | 1.00 | 1.1 | Co38 94% |
| up | 275 | 1.98 | 1.00 | 1.1 | Co42 96% |
| up | 276 | 2.02 | 1.00 | 1.1 | Co42 94% |
| up | 277 | 2.05 | 1.00 | 1.1 | Co42 94% |
| up | 278 | 2.46 | 0.00 | 1.2 | Co39 92% |
| down | 272 | 0.99 | 1.00 | 1.2 | Co42 92% |
| down | 273 | 1.02 | 1.00 | 1.2 | Co42 93% |
| down | 274 | 1.03 | 1.00 | 1.2 | Co42 91% |
| down | 275 | 1.78 | 1.00 | 1.1 | Co38 96% |
| down | 276 | 1.88 | 1.00 | 1.1 | Co38 95% |
| down | 277 | 1.89 | 1.00 | 1.1 | Co38 95% |
| down | 278 | 2.32 | 0.00 | 1.2 | Co41 93% |

VASP's potentials at the atoms were these, in eV.

```
       1 -96.6374       2 -96.6056       3 -96.5972       4 -96.2873       5 -96.5360
       6 -96.6114       7 -96.2481       8 -96.3858       9 -96.2029      10 -96.8903
      11 -97.3322      12 -97.4817      13 -96.4592      14 -97.1393      15 -96.5487
      16 -96.4741      17 -96.3954      18 -96.7570      19 -96.4133      20 -96.6461
      21 -96.7685      22 -96.3263      23 -96.2805      24 -96.0300      25 -96.0818
      26 -96.0951      27 -96.2720      28 -96.7547      29 -97.3837      30 -97.4028
      31 -96.7003      32 -97.3100      33 -95.9758      34 -96.2512      35 -96.4293
      36 -96.3562      37 -89.8043      38 -87.8456      39 -91.8831      40 -89.6832
      41 -92.0549      42 -87.6893      43 -72.2307      44 -73.8074      45 -72.1995
      46 -72.8862      47 -72.5664      48 -72.6103      49 -72.4503      50 -72.4650
      51 -72.5563      52 -72.2776      53 -73.8366      54 -71.8672      55 -72.7225
      56 -72.5511      57 -72.7183      58 -72.3743      59 -72.6639      60 -72.2478
      61 -72.3338
```

Co38, 5.0 Å away, lies 4.2 V from the far atoms' median, and its moment has gone from 2.73 to 1.96 μB, so it holds a carrier. So the alignment leaves out Cl13, Co38, Cl34 and Cl36. Co42, 4.4 Å away, lies 4.1 V from the far atoms' median, and its moment has gone from −2.73 to −1.95 μB, so it holds a carrier. So the alignment leaves out Cl19, Cl23 and Cl33.

The point-charge model gives +0.154 eV for the images. Beyond 5.00 Å the 30 remaining far atoms' potentials differ from the model's by −0.171 V, with a scatter of 0.084 V. So E_corr = 0.154 − (−1)(−0.171) = −0.017 eV.

E_defect − E_perfect = −545.9675 − (−539.6392) = −6.328 eV.

With the second sampling of k the same atoms gave this.

```
   1 F= -.54597137E+03 E0= -.54597137E+03  d E =-.960047E-15  mag=    -0.0000
```

There the difference is −545.9714 − (−539.6419) = −6.329 eV. The error bar is √(0.001² + 0.084² + 0.010²), which is rounded to 0.09 eV.

Against the pure elements, with E_F = 0, E_f = −6.328 + (−0.017) − (−11.032) + (−1)(1.166) = 3.52 ± 0.09 eV. It becomes 3.52 − (0.05) = 3.47 eV when fixed by the rival phases.

##### Its transition levels

Its lowest states cross where E_F = (1.17 − (−1.03))/1 = 2.20 eV, from +1 to 0 and E_F = (3.52 − (1.17))/1 = 2.35 eV, from 0 to −1.

#### The Ga-on-Co antisite, on site Co3

##### Charge +1

VASP printed this energy after each step of the relaxation, in eV, and then these last iterations.

```
   1 F= -.53936615E+03 E0= -.53936615E+03  d E =-.511334E-18  mag=     3.0000
   2 F= -.54113718E+03 E0= -.54113718E+03  d E =-.541137E+03  mag=     3.0000
   3 F= -.54123200E+03 E0= -.54123200E+03  d E =-.541232E+03  mag=     3.0000
   4 F= -.54123983E+03 E0= -.54123983E+03  d E =-.541240E+03  mag=     3.0000
   5 F= -.54125146E+03 E0= -.54125146E+03  d E =-.541251E+03  mag=     3.0000
   6 F= -.54125414E+03 E0= -.54125414E+03  d E =-.541254E+03  mag=     3.0000
   7 F= -.54125700E+03 E0= -.54125700E+03  d E =-.541257E+03  mag=     3.0000
   8 F= -.54125932E+03 E0= -.54125932E+03  d E =-.541259E+03  mag=     3.0000
   9 F= -.54125874E+03 E0= -.54125874E+03  d E =-.541259E+03  mag=     3.0000
  10 F= -.54126067E+03 E0= -.54126067E+03  d E =-.541261E+03  mag=     3.0000
  11 F= -.54126036E+03 E0= -.54126036E+03  d E =-.541260E+03  mag=     3.0000
  12 F= -.54125608E+03 E0= -.54125608E+03  d E =-.541256E+03  mag=     3.0000
  13 F= -.54125681E+03 E0= -.54125681E+03  d E =-.541257E+03  mag=     3.0000
  14 F= -.54123411E+03 E0= -.54123411E+03  d E =-.541234E+03  mag=     3.0000
   1 F= -.54125806E+03 E0= -.54125806E+03  d E =-.235324E-18  mag=     3.0000

       N       E                     dE             d eps       ncg     rms          rms(c)
DAV:   1    -0.541258056602E+03   -0.54126E+03   -0.41969E-05   576   0.502E-02    0.976E-03
DAV:   2    -0.541258060611E+03   -0.40092E-05   -0.41160E-05   576   0.162E-02    0.136E-02
DAV:   3    -0.541258061462E+03   -0.85110E-06   -0.96581E-06   576   0.904E-03
   1 F= -.54125806E+03 E0= -.54125806E+03  d E =-.235324E-18  mag=     3.0000

  free  energy   TOTEN  =      -541.25806146 eV
  energy  without entropy=     -541.25806146  energy(sigma->0) =     -541.25806146
```

It has 3 holes more than the nominal charges would give. It started from the perfect crystal's positions, with the bonds round one or two ions bent to hold the extra charge, slightly shaken. In 15 steps F fell by 1.89 eV, E0 ended at −541.2581 eV, and the largest force ended at 0.066 eV/Å. The cell's moment is 3.00 μB, against 0.00 without the defect. The relaxation and the second sampling of k took 84 min of wall time on 16 CPU cores.

Its atoms are Cl 1 to 36, Co 37 to 41 and Ga 42 to 60. These are the relaxed atoms nearest to the defect, and any others that moved far, with the moments that VASP found in their spheres.

| Atom | From the defect (Å) | Offset x, y, z (Å) | Moved (Å) | Moment (μB) |
|---|---|---|---|---|
| Ga42 (the defect's) | 0.00 | 0.00 0.00 0.00 | 0.07 | 0.00 |
| Cl15 | 2.34 | 2.15 0.53 −0.76 | 0.14 | 0.00 |
| Cl8 | 2.35 | −0.82 1.95 −1.02 | 0.15 | 0.00 |
| Cl7 | 2.35 | 0.33 0.96 2.12 | 0.07 | 0.02 |
| Cl2 | 2.37 | −2.13 −0.71 0.76 | 0.06 | 0.00 |
| Cl1 | 2.41 | 0.96 −2.09 0.74 | 0.09 | 0.00 |
| Cl5 | 2.48 | −0.74 −1.22 −2.03 | 0.11 | 0.00 |
| Ga47 | 3.54 | −2.88 −1.68 −1.19 | 0.02 | 0.00 |
| Ga51 | 3.58 | 3.22 −1.54 −0.22 | 0.02 | 0.00 |
| Ga45 | 4.14 | 1.87 −0.94 3.57 | 0.18 | 0.00 |
| Cl17 | 4.22 | 1.71 3.80 0.66 | 0.04 | 0.03 |
| Ga49 | 4.29 | −0.34 4.26 −0.33 | 0.08 | 0.00 |
| Cl32 | 4.33 | 1.61 0.02 −4.03 | 0.03 | 0.00 |
| Cl6 | 4.34 | 3.85 −0.83 1.83 | 0.10 | 0.00 |

VASP's levels round the last filled one were these, in eV.

```
 spin component 1
 k-point     1 :       0.2300    0.2700    0.2920
  band No.  band energies     occupation
    268       0.7532      1.00000
    269       0.7815      1.00000
    270       0.8666      1.00000
    271       0.9148      1.00000
    272       0.9928      1.00000
    273       1.2159      1.00000
    274       3.8784      0.00000
    275       3.9872      0.00000
    276       4.2085      0.00000
    277       4.2296      0.00000
    278       4.3589      0.00000
    279       4.3989      0.00000
 spin component 2
 k-point     1 :       0.2300    0.2700    0.2920
  band No.  band energies     occupation
    265       0.7663      1.00000
    266       0.7777      1.00000
    267       0.8653      1.00000
    268       0.9471      1.00000
    269       1.0101      1.00000
    270       1.2115      1.00000
    271       3.5377      0.00000
    272       3.6250      0.00000
    273       3.8858      0.00000
    274       4.0738      0.00000
    275       4.1776      0.00000
    276       4.2234      0.00000
```

The mean potential at the atoms differs from the perfect cell's so that +0.019 eV is added to each, and the perfect cell's highest filled level, 1.169 eV, is taken away. The shares are from VASP's projections on the atoms.

| Spin | Band | Level (eV) | Filling | Atoms spanned | Largest shares |
|---|---|---|---|---|---|
| up | 273 | 0.07 | 1.00 | 6.9 | Ga54 31%, Cl24 16%, Cl25 9% |
| up | 274 | 2.73 | 0.00 | 1.4 | Co41 85% |
| down | 270 | 0.06 | 1.00 | 7.2 | Ga54 30%, Cl24 16%, Cl25 10% |
| down | 271 | 2.39 | 0.00 | 1.2 | Co38 92% |

VASP's potentials at the atoms were these, in eV.

```
       1 -96.9265       2 -97.1586       3 -96.8276       4 -96.3340       5 -97.0366
       6 -96.3728       7 -96.8345       8 -96.8318       9 -96.1961      10 -96.6337
      11 -97.2930      12 -97.5163      13 -96.6772      14 -97.2647      15 -97.0074
      16 -96.5497      17 -96.7116      18 -96.7058      19 -96.5634      20 -96.5591
      21 -96.9034      22 -96.4596      23 -96.5767      24 -96.1422      25 -96.2522
      26 -96.3230      27 -96.1987      28 -96.8097      29 -97.3954      30 -97.3973
      31 -96.6817      32 -97.3413      33 -96.3301      34 -96.7264      35 -96.6008
      36 -96.7471      37 -89.9735      38 -92.3525      39 -89.8579      40 -92.1984
      41 -91.8754      42 -73.7980      43 -72.1903      44 -73.7070      45 -72.3245
      46 -72.9379      47 -72.8337      48 -72.6702      49 -72.7154      50 -72.6376
      51 -72.6585      52 -72.3138      53 -73.8312      54 -72.0098      55 -72.8431
      56 -72.6510      57 -72.7877      58 -72.5188      59 -72.6511      60 -72.3664
```

The point-charge model gives +0.154 eV for the images. Beyond 5.00 Å the 42 far atoms' potentials differ from the model's by −0.008 V, with a scatter of 0.038 V. So E_corr = 0.154 − (+1)(−0.008) = +0.162 eV.

E_defect − E_perfect = −541.2581 − (−539.6392) = −1.619 eV.

With the second sampling of k the same atoms gave this.

```
   1 F= -.54129976E+03 E0= -.54129976E+03  d E =-.164230E-19  mag=     3.0000
```

There the difference is −541.2998 − (−539.6419) = −1.658 eV. The error bar is √(0.039² + 0.038² + 0.009²), which is rounded to 0.06 eV.

Against the pure elements, with E_F = 0, E_f = −1.619 + (0.162) − (−11.032) + (−11.253) + (+1)(1.166) = −0.51 ± 0.06 eV. It becomes −0.51 − (0.05) + (−0.64) = −1.20 eV when fixed by the rival phases.

##### Charge 0, started with one Ga oxidised by two

VASP printed this energy after each step of the relaxation, in eV, and then these last iterations.

```
   1 F= -.53763810E+03 E0= -.53763502E+03  d E =-.614323E-02  mag=     2.0000
   2 F= -.53780484E+03 E0= -.53780090E+03  d E =-.537805E+03  mag=     2.0000
   3 F= -.53783945E+03 E0= -.53783475E+03  d E =-.537839E+03  mag=     2.0000
   4 F= -.53781907E+03 E0= -.53781417E+03  d E =-.537819E+03  mag=     2.0000
   5 F= -.53784562E+03 E0= -.53784076E+03  d E =-.537846E+03  mag=     2.0000
   6 F= -.53779935E+03 E0= -.53779453E+03  d E =-.537799E+03  mag=     2.0000
   7 F= -.53784105E+03 E0= -.53783610E+03  d E =-.537841E+03  mag=     2.0000
   8 F= -.53783011E+03 E0= -.53782499E+03  d E =-.537830E+03  mag=     2.0000
   9 F= -.53785111E+03 E0= -.53784603E+03  d E =-.537851E+03  mag=     2.0000
  10 F= -.53780058E+03 E0= -.53779544E+03  d E =-.537801E+03  mag=     2.0000
  11 F= -.53787898E+03 E0= -.53787372E+03  d E =-.537879E+03  mag=     2.0000
  12 F= -.53784555E+03 E0= -.53784028E+03  d E =-.537846E+03  mag=     2.0000
  13 F= -.53788318E+03 E0= -.53787786E+03  d E =-.537883E+03  mag=     2.0000
  14 F= -.53788496E+03 E0= -.53787959E+03  d E =-.537885E+03  mag=     2.0000
  15 F= -.53789196E+03 E0= -.53788657E+03  d E =-.537892E+03  mag=     2.0000
  16 F= -.53783557E+03 E0= -.53783011E+03  d E =-.537836E+03  mag=     2.0000
  17 F= -.53789926E+03 E0= -.53789377E+03  d E =-.537899E+03  mag=     2.0000
  18 F= -.53785911E+03 E0= -.53785378E+03  d E =-.537859E+03  mag=     2.0000
  19 F= -.53790280E+03 E0= -.53789743E+03  d E =-.537903E+03  mag=     2.0000
  20 F= -.53789906E+03 E0= -.53789382E+03  d E =-.537899E+03  mag=     2.0000
  21 F= -.53790976E+03 E0= -.53790452E+03  d E =-.537910E+03  mag=     2.0000
  22 F= -.53791249E+03 E0= -.53790729E+03  d E =-.537912E+03  mag=     2.0000
  23 F= -.53791293E+03 E0= -.53790780E+03  d E =-.537913E+03  mag=     2.0000
  24 F= -.53763536E+03 E0= -.53763017E+03  d E =-.537635E+03  mag=     2.0000
  25 F= -.53781621E+03 E0= -.53781110E+03  d E =-.537816E+03  mag=     2.0000
  26 F= -.53791032E+03 E0= -.53790535E+03  d E =-.537910E+03  mag=     2.0000
  27 F= -.53791101E+03 E0= -.53790604E+03  d E =-.537911E+03  mag=     2.0000
  28 F= -.53790947E+03 E0= -.53790439E+03  d E =-.537909E+03  mag=     2.0000
   1 F= -.53791587E+03 E0= -.53791052E+03  d E =-.107025E-01  mag=     2.0000

       N       E                     dE             d eps       ncg     rms          rms(c)
DAV:   1    -0.537930407529E+03   -0.53793E+03   -0.13060E-01   688   0.224E-01    0.763E+00
DAV:   2    -0.537904901415E+03    0.25506E-01   -0.22831E-01   984   0.602E-01    0.188E+00
DAV:   3    -0.537917954563E+03   -0.13053E-01   -0.31777E-02   920   0.435E-01    0.295E+00
DAV:   4    -0.537914599722E+03    0.33548E-02   -0.65048E-03   680   0.246E-01    0.109E+00
DAV:   5    -0.537915869159E+03   -0.12694E-02   -0.41083E-03   680   0.195E-01
   1 F= -.53791587E+03 E0= -.53791052E+03  d E =-.107025E-01  mag=     2.0000

  free  energy   TOTEN  =      -537.91586916 eV
  energy  without entropy=     -537.90516666  energy(sigma->0) =     -537.91051791
```

It has 2 holes more than the nominal charges would give. It started from the atoms of charge −1, with that cation's neighbours drawn in. In 29 steps F fell by 0.28 eV, E0 ended at −537.9105 eV, and the largest force ended at 0.102 eV/Å. The cell's moment is 2.00 μB, against 0.00 without the defect. The relaxation and the second sampling of k took 159 min of wall time on 16 CPU cores.

Its atoms are Cl 1 to 36, Co 37 to 41 and Ga 42 to 60. These are the relaxed atoms nearest to the defect, and any others that moved far, with the moments that VASP found in their spheres.

| Atom | From the defect (Å) | Offset x, y, z (Å) | Moved (Å) | Moment (μB) |
|---|---|---|---|---|
| Ga42 (the defect's) | 0.00 | 0.00 0.00 0.00 | 0.07 | 0.00 |
| Cl7 | 2.32 | 0.34 0.94 2.09 | 0.09 | 0.01 |
| Cl8 | 2.34 | −0.77 1.92 −1.08 | 0.12 | 0.00 |
| Cl15 | 2.36 | 2.18 0.51 −0.74 | 0.09 | 0.00 |
| Cl2 | 2.38 | −2.16 −0.69 0.72 | 0.06 | 0.00 |
| Cl1 | 2.42 | 0.96 −2.11 0.71 | 0.08 | 0.00 |
| Cl5 | 2.51 | −0.74 −1.26 −2.04 | 0.11 | 0.00 |
| Ga47 | 3.57 | −2.90 −1.69 −1.22 | 0.04 | 0.00 |
| Ga51 | 3.59 | 3.22 −1.57 −0.21 | 0.06 | 0.00 |
| Ga45 | 4.13 | 1.86 −0.92 3.57 | 0.19 | 0.00 |
| Cl17 | 4.26 | 1.72 3.85 0.61 | 0.05 | 0.01 |
| Ga49 | 4.27 | −0.34 4.25 −0.32 | 0.10 | 0.00 |
| Cl32 | 4.32 | 1.60 0.03 −4.01 | 0.02 | 0.00 |
| Cl6 | 4.37 | 3.86 −0.88 1.85 | 0.04 | 0.00 |
| Co40 | 6.82 | −3.28 −5.25 2.86 | 0.02 | 2.44 |

VASP's levels round the last filled one were these, in eV.

```
 spin component 1
 k-point     1 :       0.2300    0.2700    0.2920
  band No.  band energies     occupation
    268       0.9087      1.00000
    269       0.9668      1.00000
    270       1.0518      1.00000
    271       1.1280      1.00000
    272       1.1701      1.00000
    273       1.2148      1.00000
    274       3.8308      0.00000
    275       4.0078      0.00000
    276       4.2300      0.00000
    277       4.2441      0.00000
    278       4.3421      0.00000
    279       4.3828      0.00000
 spin component 2
 k-point     1 :       0.2300    0.2700    0.2920
  band No.  band energies     occupation
    266       0.9453      1.00000
    267       1.0429      1.00000
    268       1.2019      1.00000
    269       2.1267      1.00000
    270       2.2244      1.00000
    271       3.3245      0.62750
    272       3.3337      0.37250
    273       4.0017      0.00000
    274       4.2331      0.00000
    275       4.2418      0.00000
    276       4.3475      0.00000
    277       4.3838      0.00000
```

The mean potential at the atoms differs from the perfect cell's so that −0.053 eV is added to each, and the perfect cell's highest filled level, 1.169 eV, is taken away. The shares are from VASP's projections on the atoms.

| Spin | Band | Level (eV) | Filling | Atoms spanned | Largest shares |
|---|---|---|---|---|---|
| up | 273 | −0.01 | 1.00 | 5.7 | Co38 40%, Ga54 7%, Cl24 4% |
| up | 274 | 2.61 | 0.00 | 1.2 | Co41 92% |
| down | 269 | 0.91 | 1.00 | 1.1 | Co38 94% |
| down | 270 | 1.00 | 1.00 | 1.1 | Co38 94% |
| down | 271 | 2.10 | 0.63 | 1.4 | Co38 85%, Co40 10% |
| down | 272 | 2.11 | 0.37 | 1.3 | Co40 86%, Co38 10% |

But the nominal charges don't describe this state. The highest filled orbital is led by Co40, where an electron's potential energy has changed by +1.2 eV, so that ion has been reduced.

Some of these orbitals are only partly filled, so a further distortion or another spin state could lower the energy.

E_defect − E_perfect = −537.9105 − (−539.6392) = 1.729 eV.

With the second sampling of k the same atoms gave this.

```
   1 F= -.53791238E+03 E0= -.53790850E+03  d E =-.776361E-02  mag=     2.0000
```

There the difference is −537.9085 − (−539.6419) = 1.733 eV. The error bar is √(0.005² + 0.006²), which is rounded to 0.01 eV.

Against the pure elements, with E_F = 0, E_f = 1.729 − (−11.032) + (−11.253) = 1.51 ± 0.01 eV. It becomes 1.51 − (0.05) + (−0.64) = 0.82 eV when fixed by the rival phases.

##### Charge 0, another start

VASP printed this energy after each step of the relaxation, in eV, and then these last iterations.

```
   1 F= -.53675259E+03 E0= -.53675259E+03  d E =-.103595E-04  mag=     2.0000
   1 F= -.53772449E+03 E0= -.53772449E+03  d E =-.537724E+03  mag=     2.0000
   2 F= -.53779383E+03 E0= -.53779383E+03  d E =-.537794E+03  mag=     2.0000
   3 F= -.53781132E+03 E0= -.53781132E+03  d E =-.537811E+03  mag=     2.0000
   4 F= -.53782389E+03 E0= -.53782389E+03  d E =-.537824E+03  mag=     2.0000
   5 F= -.53783199E+03 E0= -.53783199E+03  d E =-.537832E+03  mag=     2.0000
   6 F= -.53783945E+03 E0= -.53783945E+03  d E =-.537839E+03  mag=     2.0000
   7 F= -.53784666E+03 E0= -.53784666E+03  d E =-.537847E+03  mag=     2.0000
   8 F= -.53784792E+03 E0= -.53784792E+03  d E =-.537848E+03  mag=     2.0000
   9 F= -.53785462E+03 E0= -.53785462E+03  d E =-.537855E+03  mag=     2.0000
  10 F= -.53785321E+03 E0= -.53785321E+03  d E =-.537853E+03  mag=     2.0000
  11 F= -.53786012E+03 E0= -.53786012E+03  d E =-.537860E+03  mag=     2.0000
  12 F= -.53784745E+03 E0= -.53784745E+03  d E =-.537847E+03  mag=     2.0000
  13 F= -.53786178E+03 E0= -.53786178E+03  d E =-.537862E+03  mag=     2.0000
  14 F= -.53781291E+03 E0= -.53781291E+03  d E =-.537813E+03  mag=     2.0000
  15 F= -.53786258E+03 E0= -.53786258E+03  d E =-.537863E+03  mag=     2.0000
  16 F= -.53786415E+03 E0= -.53786415E+03  d E =-.537864E+03  mag=     2.0000
  17 F= -.53786462E+03 E0= -.53786462E+03  d E =-.537865E+03  mag=     2.0000
  18 F= -.53786520E+03 E0= -.53786520E+03  d E =-.537865E+03  mag=     2.0000
   1 F= -.53786532E+03 E0= -.53786532E+03  d E =-.886171E-28  mag=     2.0000

       N       E                     dE             d eps       ncg     rms          rms(c)
DAV:   1    -0.537865320090E+03   -0.53787E+03   -0.29071E-04   672   0.682E-02    0.572E-02
DAV:   2    -0.537865323352E+03   -0.32621E-05   -0.95286E-05   576   0.356E-02    0.519E-02
DAV:   3    -0.537865320961E+03    0.23915E-05   -0.27058E-05   576   0.180E-02
   1 F= -.53786532E+03 E0= -.53786532E+03  d E =-.886171E-28  mag=     2.0000

  free  energy   TOTEN  =      -537.86532096 eV
  energy  without entropy=     -537.86532096  energy(sigma->0) =     -537.86532096
```

It has 2 holes more than the nominal charges would give. It started from PET-MAD's structure, with the bonds round one or two ions bent to hold the extra charge, slightly shaken. In 20 steps F fell by 1.11 eV, E0 ended at −537.8653 eV, and the largest force ended at 0.063 eV/Å. The cell's moment is 2.00 μB, against 0.00 without the defect. The relaxation and the second sampling of k took 110 min of wall time on 16 CPU cores.

Its atoms are Cl 1 to 36, Co 37 to 41 and Ga 42 to 60. These are the relaxed atoms nearest to the defect, and any others that moved far, with the moments that VASP found in their spheres.

| Atom | From the defect (Å) | Offset x, y, z (Å) | Moved (Å) | Moment (μB) |
|---|---|---|---|---|
| Ga42 (the defect's) | 0.00 | 0.00 0.00 0.00 | 0.14 | −0.41 |
| Cl7 | 2.42 | 0.22 0.92 2.23 | 0.09 | −0.01 |
| Cl8 | 2.43 | −0.79 1.97 −1.19 | 0.12 | −0.06 |
| Cl2 | 2.53 | −2.30 −0.77 0.69 | 0.16 | −0.06 |
| Cl15 | 2.63 | 2.52 0.54 −0.52 | 0.37 | −0.07 |
| Cl1 | 2.70 | 1.07 −2.33 0.87 | 0.14 | −0.05 |
| Cl5 | 2.86 | −0.92 −1.65 −2.15 | 0.30 | −0.05 |
| Ga51 | 3.60 | 3.21 −1.62 −0.12 | 0.09 | 0.00 |
| Ga47 | 3.67 | −2.94 −1.85 −1.20 | 0.07 | 0.00 |
| Cl32 | 4.10 | 1.52 −0.03 −3.81 | 0.16 | 0.00 |
| Ga45 | 4.12 | 1.79 −1.17 3.52 | 0.15 | 0.00 |
| Cl17 | 4.14 | 1.62 3.74 0.73 | 0.05 | 0.03 |
| Ga49 | 4.18 | −0.43 4.14 −0.33 | 0.07 | 0.00 |
| Co38 | 4.39 | 0.62 3.21 2.93 | 0.05 | 2.72 |

VASP's levels round the last filled one were these, in eV.

```
 spin component 1
 k-point     1 :       0.2300    0.2700    0.2920
  band No.  band energies     occupation
    268       0.7836      1.00000
    269       0.8272      1.00000
    270       0.8828      1.00000
    271       0.9542      1.00000
    272       1.0765      1.00000
    273       1.1429      1.00000
    274       3.5471      0.00000
    275       3.8279      0.00000
    276       4.1792      0.00000
    277       4.2132      0.00000
    278       4.3973      0.00000
    279       4.4471      0.00000
 spin component 2
 k-point     1 :       0.2300    0.2700    0.2920
  band No.  band energies     occupation
    266       0.8228      1.00000
    267       0.9058      1.00000
    268       0.9456      1.00000
    269       1.0853      1.00000
    270       1.1654      1.00000
    271       2.7255      1.00000
    272       3.5749      0.00000
    273       3.5996      0.00000
    274       4.0678      0.00000
    275       4.0859      0.00000
    276       4.1904      0.00000
    277       4.2369      0.00000
```

The mean potential at the atoms differs from the perfect cell's so that −0.002 eV is added to each, and the perfect cell's highest filled level, 1.169 eV, is taken away. The shares are from VASP's projections on the atoms.

| Spin | Band | Level (eV) | Filling | Atoms spanned | Largest shares |
|---|---|---|---|---|---|
| up | 273 | −0.03 | 1.00 | 8.2 | Ga54 28%, Cl24 15%, Cl25 8% |
| up | 274 | 2.38 | 0.00 | 3.7 | Ga42 49%, Cl2 7%, Cl15 7% |
| down | 271 | 1.56 | 1.00 | 4.1 | Ga42 46%, Cl15 9%, Cl8 8% |
| down | 272 | 2.40 | 0.00 | 1.4 | Co38 85%, Co40 8% |

E_defect − E_perfect = −537.8653 − (−539.6392) = 1.774 eV.

With the second sampling of k the same atoms gave this.

```
   1 F= -.53783760E+03 E0= -.53783760E+03  d E =-.920518E-20  mag=     2.0000
```

There the difference is −537.8376 − (−539.6419) = 1.804 eV. The error bar is √(0.030² + 0.001²), which is rounded to 0.03 eV.

Against the pure elements, with E_F = 0, E_f = 1.774 − (−11.032) + (−11.253) = 1.55 ± 0.03 eV. It becomes 1.55 − (0.05) + (−0.64) = 0.87 eV when fixed by the rival phases. The first start shown for this charge has a formation energy lower by 0.045 eV, and that one counts.

##### Charge −1

VASP printed this energy after each step of the relaxation, in eV, and then these last iterations.

```
   1 F= -.53378777E+03 E0= -.53378777E+03  d E =-.707121E-13  mag=     1.0336
   1 F= -.53429901E+03 E0= -.53429901E+03  d E =-.450673E-06  mag=     3.0000
   1 F= -.53436930E+03 E0= -.53436930E+03  d E =-.252723E-09  mag=     1.0000
   1 F= -.53440236E+03 E0= -.53440236E+03  d E =-.824419E-14  mag=     1.0225
   1 F= -.53442952E+03 E0= -.53442952E+03  d E =-.112927E-16  mag=     1.0231
   1 F= -.53444513E+03 E0= -.53444513E+03  d E =-.299849E-14  mag=     1.0000
   1 F= -.53445093E+03 E0= -.53445093E+03  d E =-.135035E-11  mag=     1.0000
   1 F= -.53445655E+03 E0= -.53445655E+03  d E =-.576123E-14  mag=     1.0000

       N       E                     dE             d eps       ncg     rms          rms(c)
...
DAV:   8    -0.534457690955E+03    0.12518E-01   -0.38555E-02  1576   0.975E-01    0.355E-01
DAV:   9    -0.534456987074E+03    0.70388E-03   -0.22356E-02  1536   0.414E-01    0.241E-01
DAV:  10    -0.534456969714E+03    0.17359E-04   -0.25320E-03  1552   0.166E-01    0.235E-01
DAV:  11    -0.534456719347E+03    0.25037E-03   -0.10480E-03  1304   0.185E-01    0.101E-01
DAV:  12    -0.534456566054E+03    0.15329E-03   -0.14090E-03  1480   0.174E-01    0.827E-02
DAV:  13    -0.534456545428E+03    0.20626E-04   -0.59484E-04  1064   0.114E-01
   1 F= -.53445655E+03 E0= -.53445655E+03  d E =-.576123E-14  mag=     1.0000

  free  energy   TOTEN  =      -534.45654543 eV
  energy  without entropy=     -534.45654543  energy(sigma->0) =     -534.45654543
```

It has 1 hole more than the nominal charges would give. It started from the perfect crystal's positions, with the bonds round one or two ions bent to hold the extra charge, slightly shaken. In 8 steps F fell by 0.67 eV, E0 ended at −534.4565 eV, and the largest force ended at 0.036 eV/Å. The cell's moment is 1.00 μB, against 0.00 without the defect. The relaxation and the second sampling of k took 199 min of wall time on 16 CPU cores.

Its atoms are Cl 1 to 36, Co 37 to 41 and Ga 42 to 60. These are the relaxed atoms nearest to the defect, and any others that moved far, with the moments that VASP found in their spheres.

| Atom | From the defect (Å) | Offset x, y, z (Å) | Moved (Å) | Moment (μB) |
|---|---|---|---|---|
| Ga42 (the defect's) | 0.00 | 0.00 0.00 0.00 | 0.07 | −0.39 |
| Cl8 | 2.45 | −0.79 2.00 −1.17 | 0.07 | −0.06 |
| Cl7 | 2.45 | 0.26 0.98 2.23 | 0.09 | −0.01 |
| Cl2 | 2.53 | −2.29 −0.77 0.74 | 0.11 | −0.06 |
| Cl15 | 2.56 | 2.43 0.54 −0.62 | 0.21 | −0.06 |
| Cl1 | 2.65 | 1.07 −2.26 0.88 | 0.14 | −0.05 |
| Cl5 | 2.72 | −0.86 −1.52 −2.09 | 0.22 | −0.05 |
| Ga51 | 3.59 | 3.21 −1.59 −0.15 | 0.06 | 0.00 |
| Ga47 | 3.63 | −2.92 −1.81 −1.16 | 0.09 | 0.00 |
| Ga45 | 4.05 | 1.79 −1.08 3.47 | 0.12 | 0.00 |
| Cl32 | 4.18 | 1.52 0.03 −3.89 | 0.10 | 0.00 |
| Cl17 | 4.21 | 1.69 3.79 0.68 | 0.03 | 0.03 |
| Ga49 | 4.23 | −0.40 4.20 −0.32 | 0.06 | 0.00 |
| Co38 | 4.40 | 0.72 3.25 2.87 | 0.07 | 2.67 |
| Ga52 | 5.60 | 0.32 −5.23 1.98 | 0.33 | 0.00 |
| Co40 | 6.82 | −3.19 −5.28 2.91 | 0.10 | 1.96 |

VASP's levels round the last filled one were these, in eV.

```
 spin component 1
 k-point     1 :       0.2300    0.2700    0.2920
  band No.  band energies     occupation
    268       1.1759      1.00000
    269       1.6441      1.00000
    270       1.9089      1.00000
    271       2.0465      1.00000
    272       2.1505      1.00000
    273       2.1971      1.00000
    274       3.5792      0.00000
    275       3.8268      0.00000
    276       4.2101      0.00000
    277       4.2370      0.00000
    278       4.4021      0.00000
    279       4.4160      0.00000
 spin component 2
 k-point     1 :       0.2300    0.2700    0.2920
  band No.  band energies     occupation
    267       1.0368      1.00000
    268       1.1971      1.00000
    269       2.8380      1.00000
    270       3.0751      1.00000
    271       3.1663      1.00000
    272       3.2029      1.00000
    273       3.4454      0.00000
    274       4.1667      0.00000
    275       4.2074      0.00000
    276       4.3810      0.00000
    277       4.3880      0.00000
    278       4.4380      0.00000
```

The mean potential at the atoms differs from the perfect cell's so that −0.069 eV is added to each, and the perfect cell's highest filled level, 1.169 eV, is taken away. The shares are from VASP's projections on the atoms.

| Spin | Band | Level (eV) | Filling | Atoms spanned | Largest shares |
|---|---|---|---|---|---|
| up | 269 | 0.41 | 1.00 | 1.8 | Co40 75%, Cl16 8%, Cl21 5% |
| up | 270 | 0.67 | 1.00 | 1.8 | Co40 74%, Cl35 6%, Cl31 5% |
| up | 271 | 0.81 | 1.00 | 1.1 | Co40 94% |
| up | 272 | 0.91 | 1.00 | 1.2 | Co40 93% |
| up | 273 | 0.96 | 1.00 | 1.1 | Co40 94% |
| up | 274 | 2.34 | 0.00 | 3.7 | Ga42 49%, Cl15 7%, Cl2 7% |
| down | 269 | 1.60 | 1.00 | 4.5 | Ga42 43%, Co38 10%, Cl15 8% |
| down | 270 | 1.84 | 1.00 | 1.1 | Co40 96% |
| down | 271 | 1.93 | 1.00 | 1.1 | Co40 94% |
| down | 272 | 1.96 | 1.00 | 1.1 | Co40 95% |
| down | 273 | 2.21 | 0.00 | 1.4 | Co38 85%, Ga42 3% |

But the nominal charges don't describe this state. The highest filled orbital is led by Co40, where an electron's potential energy has changed by +4.2 eV, so that ion has been reduced.

VASP's potentials at the atoms were these, in eV.

```
       1 -96.6859       2 -96.7981       3 -96.8671       4 -96.4077       5 -96.6357
       6 -96.3339       7 -96.6890       8 -96.7318       9 -96.3669      10 -96.8012
      11 -97.4123      12 -97.4579      13 -96.7490      14 -97.3868      15 -96.5606
      16 -96.4464      17 -96.7168      18 -96.4582      19 -96.6368      20 -96.7022
      21 -96.7804      22 -96.4747      23 -96.6876      24 -96.2323      25 -96.1783
      26 -96.4312      27 -96.1673      28 -96.7793      29 -97.4197      30 -97.5747
      31 -96.5229      32 -97.2992      33 -96.4220      34 -96.6378      35 -96.4127
      36 -96.8110      37 -89.9067      38 -91.9963      39 -89.8852      40 -87.9893
      41 -91.9314      42 -72.7238      43 -72.2608      44 -73.9037      45 -72.2980
      46 -72.8626      47 -72.7322      48 -72.7940      49 -72.6901      50 -72.7277
      51 -72.5454      52 -72.3832      53 -73.8571      54 -72.0492      55 -72.9462
      56 -72.7370      57 -72.7685      58 -72.5410      59 -72.6115      60 -72.5037
```

Co40, 6.8 Å away, lies 4.3 V from the far atoms' median, and its moment has gone from 2.73 to 1.96 μB, so it holds a carrier. So the alignment leaves out Cl16, Cl18, Cl21, Cl25, Cl31, Cl35 and Co40.

The point-charge model gives +0.154 eV for the images. Beyond 5.00 Å the 35 remaining far atoms' potentials differ from the model's by −0.056 V, with a scatter of 0.066 V. So E_corr = 0.154 − (−1)(−0.056) = +0.098 eV.

E_defect − E_perfect = −534.4565 − (−539.6392) = 5.183 eV.

With the second sampling of k the same atoms gave this.

```
   1 F= -.53448368E+03 E0= -.53448368E+03  d E =-.650393E-14  mag=     1.0000
```

There the difference is −534.4837 − (−539.6419) = 5.158 eV. The error bar is √(0.024² + 0.066² + 0.002²), which is rounded to 0.07 eV.

Against the pure elements, with E_F = 0, E_f = 5.183 + (0.098) − (−11.032) + (−11.253) + (−1)(1.166) = 3.89 ± 0.07 eV. It becomes 3.89 − (0.05) + (−0.64) = 3.21 eV when fixed by the rival phases.

##### Charge −2

VASP printed this energy after each step of the relaxation, in eV, and then these last iterations.

```
   1 F= -.53055679E+03 E0= -.53055647E+03  d E =-.647309E-03  mag=     2.0000
   1 F= -.53106959E+03 E0= -.53106959E+03  d E =-.531070E+03  mag=     2.0000
   2 F= -.53115304E+03 E0= -.53115304E+03  d E =-.531153E+03  mag=     2.0000
   3 F= -.53122213E+03 E0= -.53122211E+03  d E =-.531222E+03  mag=     2.0000
   4 F= -.53126235E+03 E0= -.53125969E+03  d E =-.531262E+03  mag=     2.0000
   5 F= -.53092859E+03 E0= -.53092559E+03  d E =-.530929E+03  mag=     2.0000
   6 F= -.53133386E+03 E0= -.53133102E+03  d E =-.531334E+03  mag=     2.0000
   7 F= -.53133514E+03 E0= -.53133276E+03  d E =-.531335E+03  mag=     2.0000
   8 F= -.53149332E+03 E0= -.53149135E+03  d E =-.531493E+03  mag=     2.0000
   9 F= -.53156265E+03 E0= -.53156170E+03  d E =-.531563E+03  mag=     2.0000
  10 F= -.53163385E+03 E0= -.53163333E+03  d E =-.531634E+03  mag=     2.0000
  11 F= -.53163237E+03 E0= -.53163237E+03  d E =-.531632E+03  mag=     2.0000
  12 F= -.53170860E+03 E0= -.53170860E+03  d E =-.531709E+03  mag=     2.0000
  13 F= -.53171622E+03 E0= -.53171622E+03  d E =-.531716E+03  mag=     2.0000
  14 F= -.53173810E+03 E0= -.53173810E+03  d E =-.531738E+03  mag=     2.0000
  15 F= -.53173587E+03 E0= -.53173587E+03  d E =-.531736E+03  mag=     2.0000
  16 F= -.53175446E+03 E0= -.53175446E+03  d E =-.531754E+03  mag=     2.0000
  17 F= -.53174012E+03 E0= -.53174012E+03  d E =-.531740E+03  mag=     2.0000
  18 F= -.53176632E+03 E0= -.53176632E+03  d E =-.531766E+03  mag=     2.0000
  19 F= -.53176463E+03 E0= -.53176463E+03  d E =-.531765E+03  mag=     2.0000
  20 F= -.53177324E+03 E0= -.53177324E+03  d E =-.531773E+03  mag=     2.0000
  21 F= -.53175303E+03 E0= -.53175303E+03  d E =-.531753E+03  mag=     2.0000
  22 F= -.53177898E+03 E0= -.53177898E+03  d E =-.531779E+03  mag=     2.0000
  23 F= -.53178158E+03 E0= -.53178158E+03  d E =-.531782E+03  mag=     2.0000
  24 F= -.53178174E+03 E0= -.53178174E+03  d E =-.531782E+03  mag=     2.0000
  25 F= -.53178346E+03 E0= -.53178346E+03  d E =-.531783E+03  mag=     2.0000
  26 F= -.53178178E+03 E0= -.53178178E+03  d E =-.531782E+03  mag=     2.0000
  27 F= -.53178352E+03 E0= -.53178352E+03  d E =-.531784E+03  mag=     2.0000
  28 F= -.53178057E+03 E0= -.53178057E+03  d E =-.531781E+03  mag=     2.0000
  29 F= -.53178695E+03 E0= -.53178695E+03  d E =-.531787E+03  mag=     2.0000
  30 F= -.53178455E+03 E0= -.53178455E+03  d E =-.531785E+03  mag=     2.0000
   1 F= -.53179130E+03 E0= -.53179130E+03  d E =-.714521E-20  mag=     2.0000
   1 F= -.53169887E+03 E0= -.53169887E+03  d E =-.266211E-21  mag=     2.0000
   1 F= -.53180009E+03 E0= -.53180009E+03  d E =-.974632E-20  mag=     2.0000

       N       E                     dE             d eps       ncg     rms          rms(c)
DAV:   1    -0.531800083701E+03   -0.53180E+03   -0.32999E-04   672   0.668E-02    0.465E-02
DAV:   2    -0.531800088993E+03   -0.52919E-05   -0.83902E-05   624   0.331E-02    0.436E-02
DAV:   3    -0.531800088702E+03    0.29063E-06   -0.26988E-05   624   0.177E-02
   1 F= -.53180009E+03 E0= -.53180009E+03  d E =-.974632E-20  mag=     2.0000

  free  energy   TOTEN  =      -531.80008870 eV
  energy  without entropy=     -531.80008870  energy(sigma->0) =     -531.80008870
```

At this charge every ion could keep its nominal one. It started from the perfect crystal's positions, slightly shaken. In 34 steps F fell by 1.24 eV, E0 ended at −531.8001 eV, and the largest force ended at 0.079 eV/Å. The cell's moment is 2.00 μB, against 0.00 without the defect. The relaxation and the second sampling of k took 239 min of wall time on 16 CPU cores.

Its atoms are Cl 1 to 36, Co 37 to 41 and Ga 42 to 60. These are the relaxed atoms nearest to the defect, and any others that moved far, with the moments that VASP found in their spheres.

| Atom | From the defect (Å) | Offset x, y, z (Å) | Moved (Å) | Moment (μB) |
|---|---|---|---|---|
| Ga42 (the defect's) | 0.00 | 0.00 0.00 0.00 | 0.46 | 0.00 |
| Cl8 | 2.73 | −1.25 2.09 −1.24 | 0.57 | 0.00 |
| Cl7 | 2.77 | −0.04 0.80 2.65 | 0.19 | 0.04 |
| Cl2 | 2.81 | −2.63 −0.60 0.81 | 0.49 | 0.00 |
| Cl1 | 2.88 | 0.94 −2.37 1.34 | 0.29 | 0.00 |
| Cl5 | 2.97 | −1.11 −2.13 −1.75 | 0.69 | 0.00 |
| Cl15 | 3.02 | 2.96 0.59 0.20 | 1.14 | 0.00 |
| Cl32 | 3.48 | 1.28 0.00 −3.24 | 0.42 | 0.00 |
| Ga51 | 3.61 | 3.19 −1.66 0.34 | 0.32 | 0.00 |
| Ga47 | 3.81 | −3.15 −1.97 −0.84 | 0.12 | 0.00 |
| Cl17 | 3.96 | 1.33 3.58 1.02 | 0.11 | 0.03 |
| Ga49 | 4.10 | −0.73 4.03 −0.07 | 0.10 | 0.00 |
| Ga45 | 4.24 | 1.52 −1.19 3.77 | 0.08 | 0.00 |
| Co38 | 4.42 | 0.40 3.02 3.21 | 0.09 | 2.72 |
| Cl34 | 4.44 | −1.74 3.58 1.97 | 0.34 | 0.03 |
| Cl6 | 4.89 | 3.87 −1.63 2.51 | 0.65 | 0.00 |
| Co40 | 7.19 | −3.44 −5.40 3.28 | 0.11 | 1.96 |

VASP's levels round the last filled one were these, in eV.

```
 spin component 1
 k-point     1 :       0.2300    0.2700    0.2920
  band No.  band energies     occupation
    269       1.7036      1.00000
    270       1.9021      1.00000
    271       1.9465      1.00000
    272       2.1066      1.00000
    273       2.1775      1.00000
    274       2.2280      1.00000
    275       3.7486      0.00000
    276       4.1608      0.00000
    277       4.2431      0.00000
    278       4.3628      0.00000
    279       4.4293      0.00000
    280       4.4633      0.00000
 spin component 2
 k-point     1 :       0.2300    0.2700    0.2920
  band No.  band energies     occupation
    267       1.1138      1.00000
    268       1.2672      1.00000
    269       1.9048      1.00000
    270       3.1094      1.00000
    271       3.2020      1.00000
    272       3.2295      1.00000
    273       3.5239      0.00000
    274       4.0131      0.00000
    275       4.2050      0.00000
    276       4.2788      0.00000
    277       4.3037      0.00000
    278       4.3805      0.00000
```

The mean potential at the atoms differs from the perfect cell's so that −0.084 eV is added to each, and the perfect cell's highest filled level, 1.169 eV, is taken away. The shares are from VASP's projections on the atoms.

| Spin | Band | Level (eV) | Filling | Atoms spanned | Largest shares |
|---|---|---|---|---|---|
| up | 269 | 0.45 | 1.00 | 1.7 | Co40 76%, Cl16 7%, Cl21 6% |
| up | 270 | 0.65 | 1.00 | 6.1 | Ga42 29%, Co40 24%, Cl8 7% |
| up | 271 | 0.69 | 1.00 | 3 | Co40 56%, Ga42 10%, Cl35 5% |
| up | 272 | 0.85 | 1.00 | 1.1 | Co40 94% |
| up | 273 | 0.92 | 1.00 | 1.1 | Co40 94% |
| up | 274 | 0.97 | 1.00 | 1.1 | Co40 94% |
| up | 275 | 2.50 | 0.00 | 1.2 | Co41 92% |
| down | 269 | 0.65 | 1.00 | 4.5 | Ga42 43%, Cl8 11%, Cl15 8% |
| down | 270 | 1.86 | 1.00 | 1.1 | Co40 96% |
| down | 271 | 1.95 | 1.00 | 1.1 | Co40 95% |
| down | 272 | 1.98 | 1.00 | 1.1 | Co40 95% |
| down | 273 | 2.27 | 0.00 | 1.2 | Co38 92% |

But the nominal charges don't describe this state. The highest filled orbital is led by Co40, where an electron's potential energy has changed by +4.3 eV, so that ion has been reduced.

VASP's potentials at the atoms were these, in eV.

```
       1 -96.4418       2 -96.3205       3 -96.9360       4 -96.4582       5 -96.2269
       6 -96.1428       7 -96.1099       8 -96.3323       9 -96.4866      10 -96.9551
      11 -97.4864      12 -97.4759      13 -96.7849      14 -97.5744      15 -96.0205
      16 -96.4266      17 -96.8185      18 -96.4886      19 -96.6464      20 -96.7873
      21 -96.6336      22 -96.4047      23 -96.7725      24 -96.3071      25 -96.2531
      26 -96.5340      27 -96.2754      28 -96.6733      29 -97.4008      30 -97.6463
      31 -96.4902      32 -97.4405      33 -96.4992      34 -96.6344      35 -96.4845
      36 -96.9254      37 -89.8395      38 -92.2671      39 -89.8853      40 -87.9422
      41 -92.0249      42 -71.5761      43 -72.4246      44 -74.0336      45 -72.1030
      46 -72.8328      47 -72.5580      48 -72.8591      49 -72.6698      50 -72.7997
      51 -72.4244      52 -72.2969      53 -73.8858      54 -72.2328      55 -73.0339
      56 -72.7882      57 -72.7285      58 -72.5895      59 -72.6479      60 -72.5700
```

Co40, 7.2 Å away, lies 4.4 V from the far atoms' median, and its moment has gone from 2.73 to 1.96 μB, so it holds a carrier. So the alignment leaves out Cl16, Cl18, Cl21, Cl25, Cl31, Cl35 and Co40.

The point-charge model gives +0.614 eV for the images. Beyond 5.00 Å the 33 remaining far atoms' potentials differ from the model's by −0.059 V, with a scatter of 0.078 V. So E_corr = 0.614 − (−2)(−0.059) = +0.496 eV.

E_defect − E_perfect = −531.8001 − (−539.6392) = 7.839 eV.

With the second sampling of k the same atoms gave this.

```
   1 F= -.53181220E+03 E0= -.53181220E+03  d E =-.177522E-18  mag=     2.0000
```

There the difference is −531.8122 − (−539.6419) = 7.830 eV. The error bar is √(0.009² + 0.156² + 0.003²), which is rounded to 0.16 eV.

Against the pure elements, with E_F = 0, E_f = 7.839 + (0.496) − (−11.032) + (−11.253) + (−2)(1.166) = 5.78 ± 0.16 eV. It becomes 5.78 − (0.05) + (−0.64) = 5.09 eV when fixed by the rival phases.

##### Its transition levels

Its lowest states cross where E_F = (1.51 − (−0.51))/1 = 2.02 eV, from +1 to 0 and E_F = (5.78 − (1.51))/2 = 2.14 eV, from 0 to −2.

#### The Co vacancy, on site Co2

##### Charge +1

VASP printed this energy after each step of the relaxation, in eV, and then these last iterations.

```
   1 F= -.52207557E+03 E0= -.52207414E+03  d E =-.286345E-02  mag=    -2.0018
   2 F= -.52484650E+03 E0= -.52484414E+03  d E =-.524846E+03  mag=    -2.0000
   3 F= -.52626933E+03 E0= -.52626933E+03  d E =-.526269E+03  mag=    -2.0000
   4 F= -.52681373E+03 E0= -.52681373E+03  d E =-.526814E+03  mag=    -1.9999
   1 F= -.52721256E+03 E0= -.52721256E+03  d E =-.119465E-14  mag=    -2.0000
   1 F= -.52751404E+03 E0= -.52751404E+03  d E =-.516863E-18  mag=    -2.0000
   1 F= -.52771388E+03 E0= -.52771388E+03  d E =-.403468E-16  mag=    -2.0000
   1 F= -.52779978E+03 E0= -.52779978E+03  d E =-.131721E-22  mag=    -1.9986
   1 F= -.52784400E+03 E0= -.52784400E+03  d E =-.731849E-28  mag=    -2.0000
   1 F= -.52785493E+03 E0= -.52785493E+03  d E =-.230732E-24  mag=    -2.0000
   1 F= -.52788327E+03 E0= -.52788327E+03  d E =-.654179E-14  mag=    -2.0000
   1 F= -.52790759E+03 E0= -.52790759E+03  d E =-.663252E-23  mag=    -2.0000
   1 F= -.52792379E+03 E0= -.52792379E+03  d E =-.236963E-17  mag=    -2.0000
   1 F= -.52793228E+03 E0= -.52793228E+03  d E =-.260024E-18  mag=    -2.0000
   1 F= -.52793756E+03 E0= -.52793756E+03  d E =-.160609E-25  mag=    -2.0000
   1 F= -.52794738E+03 E0= -.52794738E+03  d E =-.886584E-25  mag=    -2.0000
   1 F= -.52795625E+03 E0= -.52795625E+03  d E =-.424581E-26  mag=    -2.0000
   1 F= -.52796111E+03 E0= -.52796111E+03  d E =-.183853E-11  mag=    -2.0000
   1 F= -.52792067E+03 E0= -.52792067E+03  d E =-.822900E-16  mag=    -4.0000
   1 F= -.52795168E+03 E0= -.52795168E+03  d E =-.144197E-14  mag=    -4.0009

       N       E                     dE             d eps       ncg     rms          rms(c)
...
DAV:  10    -0.527949704094E+03    0.38835E-03   -0.22218E-02  1696   0.513E-01    0.863E-01
DAV:  11    -0.527950297627E+03   -0.59353E-03   -0.10209E-02  1856   0.420E-01    0.462E-01
DAV:  12    -0.527951582707E+03   -0.12851E-02   -0.65083E-03  1456   0.352E-01    0.177E-01
DAV:  13    -0.527951981407E+03   -0.39870E-03   -0.85831E-03  1576   0.279E-01    0.209E-01
DAV:  14    -0.527951780983E+03    0.20042E-03   -0.18211E-03  1208   0.147E-01    0.171E-01
DAV:  15    -0.527951683299E+03    0.97684E-04   -0.10934E-03  1192   0.120E-01
   1 F= -.52795168E+03 E0= -.52795168E+03  d E =-.144197E-14  mag=    -4.0009

  free  energy   TOTEN  =      -527.95168330 eV
  energy  without entropy=     -527.95168330  energy(sigma->0) =     -527.95168330
```

It has 4 holes more than the nominal charges would give. It started from the perfect crystal's positions, with the bonds round one or two ions bent to hold the extra charge, slightly shaken. In 20 steps F fell by 5.88 eV, E0 ended at −527.9517 eV, and the largest force ended at 0.105 eV/Å. The cell's moment is −4.00 μB, against 0.00 without the defect. The relaxation and the second sampling of k took 154 min of wall time on 16 CPU cores.

Its atoms are Cl 1 to 36, Co 37 to 41 and Ga 42 to 59. These are the relaxed atoms nearest to the defect, and any others that moved far, with the moments that VASP found in their spheres.

| Atom | From the defect (Å) | Offset x, y, z (Å) | Moved (Å) | Moment (μB) |
|---|---|---|---|---|
| Cl7 | 2.41 | −0.30 −2.24 −0.84 | 0.12 | −0.14 |
| Cl36 | 2.58 | −1.29 −0.15 2.23 | 0.17 | 0.00 |
| Cl13 | 2.62 | 1.26 2.22 0.59 | 0.25 | 0.00 |
| Cl34 | 2.75 | −2.23 0.84 −1.38 | 0.32 | 0.00 |
| Cl17 | 3.02 | 0.94 1.13 −2.64 | 0.72 | −0.01 |
| Cl3 | 3.11 | 2.06 −1.67 1.63 | 0.71 | −0.01 |
| Ga42 | 3.26 | 3.20 −0.29 −0.51 | 0.98 | 0.00 |
| Ga48 | 3.73 | −1.27 0.93 −3.38 | 0.28 | −0.01 |
| Ga54 | 3.82 | 1.14 2.37 2.77 | 0.32 | 0.00 |
| Cl28 | 4.10 | −3.60 −1.95 0.17 | 0.10 | 0.00 |
| Ga44 | 4.13 | 0.84 −4.04 −0.08 | 0.71 | −0.40 |
| Ga47 | 4.16 | 2.86 −0.04 3.01 | 0.41 | −0.01 |
| Ga49 | 4.16 | −0.24 −0.03 4.16 | 0.13 | 0.00 |
| Co38 | 4.48 | −0.74 −3.19 −3.06 | 0.18 | −2.73 |
| Cl4 | 4.69 | 4.31 1.02 1.55 | 0.35 | −0.02 |
| Ga55 | 4.99 | 0.61 3.18 −3.80 | 0.56 | −0.03 |
| Ga51 | 5.10 | −4.95 0.21 −1.20 | 0.32 | 0.00 |
| Cl22 | 5.16 | −4.69 1.70 1.32 | 0.37 | −0.04 |
| Cl2 | 5.36 | −3.01 −3.75 −2.37 | 0.41 | −0.04 |
| Cl19 | 5.36 | 4.08 2.96 −1.83 | 0.40 | −0.09 |
| Cl23 | 6.09 | −3.36 2.34 4.51 | 0.46 | −0.04 |
| Ga53 | 6.37 | 4.86 4.11 0.00 | 0.63 | −0.39 |
| Ga56 | 6.75 | −6.16 0.67 2.66 | 0.39 | −0.05 |
| Cl25 | 7.11 | 3.68 6.06 −0.55 | 0.32 | −0.10 |

VASP's levels round the last filled one were these, in eV.

```
 spin component 1
 k-point     1 :       0.2300    0.2700    0.2920
  band No.  band energies     occupation
    258       0.5859      1.00000
    259       0.6529      1.00000
    260       0.7274      1.00000
    261       0.7763      1.00000
    262       0.8438      1.00000
    263       0.8717      1.00000
    264       2.6009      0.00000
    265       2.7004      0.00000
    266       3.2948      0.00000
    267       3.4785      0.00000
    268       3.5610      0.00000
    269       3.8478      0.00000
 spin component 2
 k-point     1 :       0.2300    0.2700    0.2920
  band No.  band energies     occupation
    262       0.6796      1.00000
    263       0.7985      1.00000
    264       0.8503      1.00000
    265       0.8699      1.00000
    266       1.1676      1.00000
    267       1.2367      1.00000
    268       3.1121      0.00000
    269       3.3518      0.00000
    270       3.8925      0.00000
    271       3.9952      0.00000
    272       4.0774      0.00000
    273       4.1508      0.00000
```

The mean potential at the atoms differs from the perfect cell's so that +0.254 eV is added to each, and the perfect cell's highest filled level, 1.169 eV, is taken away. The shares are from VASP's projections on the atoms.

| Spin | Band | Level (eV) | Filling | Atoms spanned | Largest shares |
|---|---|---|---|---|---|
| up | 263 | −0.04 | 1.00 | 13.4 | Co39 16%, Ga42 15%, Ga51 9% |
| up | 264 | 1.69 | 0.00 | 3.8 | Ga44 48%, Cl7 13%, Cl6 10% |
| up | 265 | 1.79 | 0.00 | 3.5 | Ga53 50%, Cl24 11%, Cl25 11% |
| down | 266 | 0.25 | 1.00 | 5.7 | Ga53 37%, Cl24 11%, Cl25 10% |
| down | 267 | 0.32 | 1.00 | 5.6 | Ga44 38%, Cl7 11%, Cl6 9% |
| down | 268 | 2.20 | 0.00 | 2 | Co37 71%, Ga45 5%, Cl12 4% |

VASP's potentials at the atoms were these, in eV.

```
       1 -97.5429       2 -96.8891       3 -96.5660       4 -96.3975       5 -96.9252
       6 -97.4594       7 -97.0838       8 -96.9379       9 -95.8673      10 -96.5735
      11 -97.2139      12 -97.7585      13 -96.0324      14 -97.0605      15 -96.9795
      16 -96.6879      17 -97.1388      18 -97.1690      19 -97.2424      20 -96.8539
      21 -97.1184      22 -96.7316      23 -96.8756      24 -97.2417      25 -97.2242
      26 -96.5198      27 -96.6301      28 -96.9287      29 -97.5150      30 -97.0690
      31 -97.0871      32 -97.6436      33 -96.9032      34 -96.5963      35 -96.7567
      36 -95.9091      37 -90.9350      38 -92.4790      39 -89.9241      40 -92.4601
      41 -92.3338      42 -72.2022      43 -73.5695      44 -73.4140      45 -73.3756
      46 -72.8201      47 -72.6841      48 -73.2054      49 -72.3761      50 -73.1903
      51 -72.3406      52 -74.0193      53 -73.3459      54 -72.6504      55 -73.0574
      56 -73.1610      57 -72.5916      58 -73.2410      59 -72.8814
```

The point-charge model gives +0.154 eV for the images. Beyond 5.00 Å the 37 far atoms' potentials differ from the model's by +0.394 V, with a scatter of 0.405 V. So E_corr = 0.154 − (+1)(0.394) = −0.241 eV.

E_defect − E_perfect = −527.9517 − (−539.6392) = 11.688 eV.

With the second sampling of k the same atoms gave this.

```
   1 F= -.52796403E+03 E0= -.52796403E+03  d E =-.115732E-26  mag=    -4.0000
```

There the difference is −527.9640 − (−539.6419) = 11.678 eV. The error bar is √(0.010² + 0.405² + 0.013²), which is rounded to 0.41 eV.

Against the pure elements, with E_F = 0, E_f = 11.688 + (−0.241) + (−11.253) + (+1)(1.166) = 1.36 ± 0.41 eV. It becomes 1.36 + (−0.64) = 0.72 eV when fixed by the rival phases.

##### Charge 0

VASP printed this energy after each step of the relaxation, in eV, and then these last iterations.

```
   1 F= -.52239557E+03 E0= -.52239365E+03  d E =-.383906E-02  mag=    -0.9993
   1 F= -.52495401E+03 E0= -.52495348E+03  d E =-.524954E+03  mag=    -2.9995
   1 F= -.52530717E+03 E0= -.52530717E+03  d E =-.227571E-19  mag=    -3.0000
   1 F= -.52582041E+03 E0= -.52582041E+03  d E =-.182383E-12  mag=    -1.0002
   1 F= -.52595058E+03 E0= -.52595058E+03  d E =-.540683E-18  mag=    -3.0008
   1 F= -.52602275E+03 E0= -.52602275E+03  d E =-.106384E-21  mag=    -3.0000
   1 F= -.52608083E+03 E0= -.52608083E+03  d E =-.224011E-22  mag=    -3.0000
   1 F= -.52611625E+03 E0= -.52611625E+03  d E =-.370754E-14  mag=    -3.0000
   1 F= -.52615233E+03 E0= -.52615233E+03  d E =-.425672E-11  mag=    -3.0000
   1 F= -.52618056E+03 E0= -.52618056E+03  d E =-.161774E-22  mag=    -3.0000
   1 F= -.52616962E+03 E0= -.52616962E+03  d E =-.407519E-11  mag=    -3.0000
   1 F= -.52618280E+03 E0= -.52618280E+03  d E =-.154193E-24  mag=    -3.0000
   1 F= -.52619233E+03 E0= -.52619233E+03  d E =-.647293E-21  mag=    -3.0000
   1 F= -.52619908E+03 E0= -.52619908E+03  d E =-.322481E-18  mag=    -3.0000
   1 F= -.52620492E+03 E0= -.52620492E+03  d E =-.175214E-15  mag=    -3.0000

       N       E                     dE             d eps       ncg     rms          rms(c)
...
DAV:  10    -0.526207461001E+03    0.12658E-02   -0.11070E-02  1416   0.471E-01    0.614E-01
DAV:  11    -0.526206430411E+03    0.10306E-02   -0.39840E-03  1784   0.212E-01    0.472E-01
DAV:  12    -0.526205547649E+03    0.88276E-03   -0.18559E-03  1464   0.178E-01    0.274E-01
DAV:  13    -0.526204937053E+03    0.61060E-03   -0.15754E-03  1400   0.234E-01    0.132E-01
DAV:  14    -0.526204910996E+03    0.26058E-04   -0.23750E-03  1560   0.163E-01    0.728E-02
DAV:  15    -0.526204922078E+03   -0.11082E-04   -0.62466E-04  1024   0.880E-02
   1 F= -.52620492E+03 E0= -.52620492E+03  d E =-.175214E-15  mag=    -3.0000

  free  energy   TOTEN  =      -526.20492208 eV
  energy  without entropy=     -526.20492208  energy(sigma->0) =     -526.20492208
```

It has 3 holes more than the nominal charges would give. It started from PET-MAD's structure, with the bonds round one or two ions bent to hold the extra charge, slightly shaken. In 15 steps F fell by 3.81 eV, E0 ended at −526.2049 eV, and the largest force ended at 0.055 eV/Å. The cell's moment is −3.00 μB, against 0.00 without the defect. The relaxation and the second sampling of k took 122 min of wall time on 16 CPU cores.

Its atoms are Cl 1 to 36, Co 37 to 41 and Ga 42 to 59. These are the relaxed atoms nearest to the defect, and any others that moved far, with the moments that VASP found in their spheres.

| Atom | From the defect (Å) | Offset x, y, z (Å) | Moved (Å) | Moment (μB) |
|---|---|---|---|---|
| Cl7 | 2.34 | −0.24 −2.14 −0.91 | 0.26 | −0.13 |
| Cl13 | 2.55 | 1.28 2.12 0.61 | 0.29 | 0.00 |
| Cl36 | 2.61 | −1.29 −0.12 2.27 | 0.19 | 0.00 |
| Cl34 | 2.78 | −2.23 0.92 −1.38 | 0.35 | 0.00 |
| Cl17 | 3.05 | 0.93 1.12 −2.68 | 0.76 | −0.01 |
| Cl3 | 3.18 | 1.99 −1.81 1.69 | 0.83 | −0.05 |
| Ga42 | 3.26 | 3.20 0.05 −0.65 | 0.79 | 0.00 |
| Ga44 | 3.69 | 1.12 −3.51 0.26 | 0.77 | −0.38 |
| Ga48 | 3.75 | −1.29 0.94 −3.40 | 0.30 | −0.01 |
| Ga54 | 3.81 | 1.06 2.35 2.81 | 0.29 | 0.00 |
| Cl28 | 4.03 | −3.58 −1.85 0.15 | 0.16 | 0.00 |
| Ga49 | 4.23 | −0.28 −0.03 4.22 | 0.16 | 0.00 |
| Ga47 | 4.28 | 2.93 0.04 3.13 | 0.39 | −0.01 |
| Co38 | 4.51 | −0.70 −3.23 −3.07 | 0.19 | −2.73 |
| Cl4 | 4.70 | 4.33 0.95 1.57 | 0.40 | −0.01 |
| Ga55 | 5.03 | 0.58 3.24 −3.80 | 0.48 | −0.03 |
| Cl22 | 5.19 | −4.71 1.72 1.33 | 0.40 | −0.02 |
| Cl23 | 6.12 | −3.41 2.40 4.48 | 0.36 | −0.03 |
| Ga56 | 6.76 | −6.17 0.66 2.67 | 0.40 | −0.04 |
| Ga45 | 7.16 | −3.18 −5.83 2.69 | 0.36 | −0.01 |

VASP's levels round the last filled one were these, in eV.

```
 spin component 1
 k-point     1 :       0.2300    0.2700    0.2920
  band No.  band energies     occupation
    259       0.5902      1.00000
    260       0.6560      1.00000
    261       0.7578      1.00000
    262       0.7842      1.00000
    263       0.9330      1.00000
    264       1.0508      1.00000
    265       2.6379      0.00000
    266       3.3111      0.00000
    267       3.5827      0.00000
    268       3.6622      0.00000
    269       3.8853      0.00000
    270       4.0547      0.00000
 spin component 2
 k-point     1 :       0.2300    0.2700    0.2920
  band No.  band energies     occupation
    262       0.6411      1.00000
    263       0.7282      1.00000
    264       0.7798      1.00000
    265       0.9311      1.00000
    266       1.0293      1.00000
    267       1.3126      1.00000
    268       3.1306      0.00000
    269       3.4455      0.00000
    270       3.8838      0.00000
    271       4.0780      0.00000
    272       4.1661      0.00000
    273       4.2069      0.00000
```

The mean potential at the atoms differs from the perfect cell's so that +0.205 eV is added to each, and the perfect cell's highest filled level, 1.169 eV, is taken away. The shares are from VASP's projections on the atoms.

| Spin | Band | Level (eV) | Filling | Atoms spanned | Largest shares |
|---|---|---|---|---|---|
| up | 264 | 0.09 | 1.00 | 7.7 | Ga53 29%, Cl24 13%, Cl25 9% |
| up | 265 | 1.67 | 0.00 | 3.5 | Ga44 50%, Cl7 13%, Cl6 11% |
| down | 267 | 0.35 | 1.00 | 4.8 | Ga44 41%, Cl7 11%, Cl6 11% |
| down | 268 | 2.17 | 0.00 | 2 | Co37 70%, Ga45 5%, Cl12 4% |

E_defect − E_perfect = −526.2049 − (−539.6392) = 13.434 eV.

With the second sampling of k the same atoms gave this.

```
   1 F= -.52626145E+03 E0= -.52626145E+03  d E =-.407412E-21  mag=    -0.9993
```

That run ended with another moment, so the change below is partly one of spin order, and the first run's order needn't be the lowest.

There the difference is −526.2614 − (−539.6419) = 13.380 eV. The error bar is √(0.054² + 0.003²), which is rounded to 0.06 eV.

Against the pure elements, with E_F = 0, E_f = 13.434 + (−11.253) = 2.18 ± 0.06 eV. It becomes 2.18 + (−0.64) = 1.54 eV when fixed by the rival phases.

##### Charge −1, started with one Ga oxidised by two

VASP printed this energy after each step of the relaxation, in eV, and then these last iterations.

```
   1 F= -.52060946E+03 E0= -.52060946E+03  d E =-.137164E-18  mag=    -2.0006
   2 F= -.52257077E+03 E0= -.52257077E+03  d E =-.522571E+03  mag=    -2.0000
   3 F= -.52302284E+03 E0= -.52302284E+03  d E =-.523023E+03  mag=    -2.0000
   4 F= -.52313469E+03 E0= -.52313469E+03  d E =-.523135E+03  mag=    -2.0000
   5 F= -.52357761E+03 E0= -.52357761E+03  d E =-.523578E+03  mag=    -2.0000
   6 F= -.52384696E+03 E0= -.52384696E+03  d E =-.523847E+03  mag=    -2.0000
   7 F= -.52376781E+03 E0= -.52376781E+03  d E =-.523768E+03  mag=    -2.0000
   8 F= -.52421976E+03 E0= -.52421976E+03  d E =-.524220E+03  mag=    -1.9998
   9 F= -.52433580E+03 E0= -.52433580E+03  d E =-.524336E+03  mag=    -2.0000
  10 F= -.52439487E+03 E0= -.52439487E+03  d E =-.524395E+03  mag=    -2.0000
  11 F= -.52442409E+03 E0= -.52442409E+03  d E =-.524424E+03  mag=    -2.0000
  12 F= -.52443893E+03 E0= -.52443893E+03  d E =-.524439E+03  mag=    -2.0002
  13 F= -.52444543E+03 E0= -.52444543E+03  d E =-.524445E+03  mag=    -2.0000
  14 F= -.52445384E+03 E0= -.52445384E+03  d E =-.524454E+03  mag=    -2.0000
  15 F= -.52445839E+03 E0= -.52445839E+03  d E =-.524458E+03  mag=    -2.0000
  16 F= -.52446251E+03 E0= -.52446251E+03  d E =-.524463E+03  mag=    -2.0000
  17 F= -.52446622E+03 E0= -.52446622E+03  d E =-.524466E+03  mag=    -2.0000
  18 F= -.52446840E+03 E0= -.52446840E+03  d E =-.524468E+03  mag=    -2.0000
  19 F= -.52447180E+03 E0= -.52447180E+03  d E =-.524472E+03  mag=    -2.0000
   1 F= -.52447407E+03 E0= -.52447407E+03  d E =-.200505E-23  mag=    -2.0000

       N       E                     dE             d eps       ncg     rms          rms(c)
DAV:   1    -0.524474040441E+03   -0.52447E+03   -0.24696E-05   632   0.638E-02    0.174E-02
DAV:   2    -0.524474058871E+03   -0.18431E-04   -0.40095E-05   584   0.309E-02    0.167E-02
DAV:   3    -0.524474067040E+03   -0.81689E-05   -0.19854E-05   568   0.146E-02    0.144E-02
DAV:   4    -0.524474066987E+03    0.53486E-07   -0.57899E-06   560   0.640E-03
   1 F= -.52447407E+03 E0= -.52447407E+03  d E =-.200505E-23  mag=    -2.0000

  free  energy   TOTEN  =      -524.47406699 eV
  energy  without entropy=     -524.47406699  energy(sigma->0) =     -524.47406699
```

It has 2 holes more than the nominal charges would give. It started from the atoms of charge −2, with that cation's neighbours drawn in. In 20 steps F fell by 3.86 eV, E0 ended at −524.4741 eV, and the largest force ended at 0.034 eV/Å. The cell's moment is −2.00 μB, against 0.00 without the defect. The relaxation and the second sampling of k took 81 min of wall time on 16 CPU cores.

Its atoms are Cl 1 to 36, Co 37 to 41 and Ga 42 to 59. These are the relaxed atoms nearest to the defect, and any others that moved far, with the moments that VASP found in their spheres.

| Atom | From the defect (Å) | Offset x, y, z (Å) | Moved (Å) | Moment (μB) |
|---|---|---|---|---|
| Cl7 | 2.40 | −0.14 −2.18 −1.01 | 0.35 | −0.04 |
| Cl13 | 2.48 | 1.12 2.13 0.60 | 0.11 | 0.00 |
| Cl36 | 2.65 | −1.31 −0.14 2.30 | 0.24 | 0.00 |
| Cl34 | 2.73 | −2.22 0.73 −1.41 | 0.34 | 0.00 |
| Cl17 | 3.05 | 0.96 1.15 −2.66 | 0.78 | −0.01 |
| Cl3 | 3.08 | 2.04 −1.59 1.66 | 0.63 | 0.00 |
| Ga42 | 3.10 | 3.04 −0.26 −0.55 | 1.07 | 0.00 |
| Ga48 | 3.71 | −1.24 0.85 −3.39 | 0.26 | −0.02 |
| Ga54 | 3.82 | 1.03 2.39 2.79 | 0.22 | 0.00 |
| Cl28 | 4.02 | −3.51 −1.95 0.21 | 0.16 | 0.00 |
| Ga44 | 4.08 | 0.80 −3.97 0.51 | 0.42 | 0.00 |
| Ga47 | 4.16 | 2.84 0.07 3.04 | 0.29 | 0.00 |
| Ga49 | 4.24 | −0.26 −0.01 4.23 | 0.17 | 0.00 |
| Co38 | 4.50 | −0.64 −3.28 −3.02 | 0.11 | −2.72 |
| Ga55 | 5.04 | 0.55 3.25 −3.81 | 0.45 | −0.03 |
| Cl9 | 5.82 | 4.48 0.05 −3.71 | 0.31 | 0.00 |
| Ga45 | 7.24 | −3.15 −5.92 2.71 | 0.31 | −0.01 |

VASP's levels round the last filled one were these, in eV.

```
 spin component 1
 k-point     1 :       0.2300    0.2700    0.2920
  band No.  band energies     occupation
    260       0.7301      1.00000
    261       0.7512      1.00000
    262       0.7967      1.00000
    263       0.8852      1.00000
    264       0.9912      1.00000
    265       1.1707      1.00000
    266       3.5540      0.00000
    267       3.6229      0.00000
    268       3.7268      0.00000
    269       3.8383      0.00000
    270       4.1774      0.00000
    271       4.1905      0.00000
 spin component 2
 k-point     1 :       0.2300    0.2700    0.2920
  band No.  band energies     occupation
    262       0.6938      1.00000
    263       0.7827      1.00000
    264       0.7961      1.00000
    265       0.9083      1.00000
    266       1.0174      1.00000
    267       1.1792      1.00000
    268       3.0791      0.00000
    269       3.3556      0.00000
    270       3.8237      0.00000
    271       3.8892      0.00000
    272       4.1435      0.00000
    273       4.2332      0.00000
```

The mean potential at the atoms differs from the perfect cell's so that +0.163 eV is added to each, and the perfect cell's highest filled level, 1.169 eV, is taken away. The shares are from VASP's projections on the atoms.

| Spin | Band | Level (eV) | Filling | Atoms spanned | Largest shares |
|---|---|---|---|---|---|
| up | 265 | 0.17 | 1.00 | 5.5 | Ga44 37%, Cl7 17%, Cl6 11% |
| up | 266 | 2.55 | 0.00 | 4.1 | Co38 47%, Co37 9%, Ga45 7% |
| down | 267 | 0.17 | 1.00 | 5.1 | Ga44 38%, Cl7 17%, Cl6 12% |
| down | 268 | 2.07 | 0.00 | 1.9 | Co37 72%, Ga45 5%, Cl12 3% |

VASP's potentials at the atoms were these, in eV.

```
       1 -96.9285       2 -96.8707       3 -96.7561       4 -96.5182       5 -96.7808
       6 -96.4450       7 -96.0642       8 -96.9781       9 -95.9970      10 -96.7356
      11 -97.3526      12 -97.8688      13 -96.1774      14 -97.2044      15 -96.6462
      16 -96.7357      17 -97.2180      18 -97.2649      19 -96.7294      20 -96.8283
      21 -97.0834      22 -96.7096      23 -96.8004      24 -96.3821      25 -96.6007
      26 -96.5413      27 -96.7673      28 -97.0082      29 -97.6023      30 -97.2470
      31 -97.1758      32 -97.8041      33 -96.5393      34 -96.6791      35 -96.7719
      36 -96.0273      37 -90.9262      38 -92.1567      39 -89.8925      40 -92.4834
      41 -92.1469      42 -72.3604      43 -73.7812      44 -72.1234      45 -73.4749
      46 -72.8117      47 -72.7980      48 -73.2909      49 -72.4875      50 -72.8330
      51 -72.5222      52 -74.1686      53 -72.2731      54 -72.7685      55 -73.0708
      56 -73.1563      57 -72.6892      58 -73.3799      59 -72.5771
```

The point-charge model gives +0.154 eV for the images. Beyond 5.00 Å the 40 far atoms' potentials differ from the model's by +0.174 V, with a scatter of 0.247 V. So E_corr = 0.154 − (−1)(0.174) = +0.327 eV.

E_defect − E_perfect = −524.4741 − (−539.6392) = 15.165 eV.

With the second sampling of k the same atoms gave this.

```
   1 F= -.52449613E+03 E0= -.52449613E+03  d E =-.385833E-15  mag=    -2.0003
```

There the difference is −524.4961 − (−539.6419) = 15.146 eV. The error bar is √(0.019² + 0.247² + 0.002²), which is rounded to 0.25 eV.

Against the pure elements, with E_F = 0, E_f = 15.165 + (0.327) + (−11.253) + (−1)(1.166) = 3.07 ± 0.25 eV. It becomes 3.07 + (−0.64) = 2.44 eV when fixed by the rival phases.

##### Charge −1, another start

VASP printed this energy after each step of the relaxation, in eV, and then these last iterations.

```
   1 F= -.52146175E+03 E0= -.52146175E+03  d E =-.776370E-12  mag=    -2.0064
   1 F= -.52373857E+03 E0= -.52373857E+03  d E =-.492662E-15  mag=    -4.0000
   1 F= -.52405470E+03 E0= -.52405470E+03  d E =-.301589E-28  mag=    -3.9998
   1 F= -.52416461E+03 E0= -.52416461E+03  d E =-.111707E-17  mag=    -4.0000
   1 F= -.52425384E+03 E0= -.52425384E+03  d E =-.727762E-17  mag=    -3.9999
   1 F= -.52431952E+03 E0= -.52431952E+03  d E =-.102372E-28  mag=    -4.0000
   1 F= -.52436478E+03 E0= -.52436478E+03  d E =-.393907E-26  mag=    -4.0030
   1 F= -.52439215E+03 E0= -.52439215E+03  d E =-.271122E-20  mag=    -4.0000
   1 F= -.52441400E+03 E0= -.52441400E+03  d E =-.107190E-20  mag=    -4.0000
   1 F= -.52442751E+03 E0= -.52442751E+03  d E =-.830371E-24  mag=    -4.0000
   1 F= -.52443431E+03 E0= -.52443431E+03  d E =-.282385E-28  mag=    -4.0000
   1 F= -.52444049E+03 E0= -.52444049E+03  d E =-.432985E-27  mag=    -4.0000
   1 F= -.52444622E+03 E0= -.52444622E+03  d E =-.369697E-23  mag=    -4.0000
   1 F= -.52445272E+03 E0= -.52445272E+03  d E =-.296044E-22  mag=    -4.0000

       N       E                     dE             d eps       ncg     rms          rms(c)
...
DAV:   9    -0.524455070241E+03   -0.11222E-02   -0.29481E-02  1408   0.465E-01    0.475E-01
DAV:  10    -0.524454342300E+03    0.72794E-03   -0.42053E-03  1656   0.253E-01    0.413E-01
DAV:  11    -0.524453121843E+03    0.12205E-02   -0.32709E-03  1496   0.226E-01    0.235E-01
DAV:  12    -0.524452821385E+03    0.30046E-03   -0.53544E-03  1512   0.276E-01    0.154E-01
DAV:  13    -0.524452777372E+03    0.44013E-04   -0.26968E-03  1296   0.145E-01    0.136E-01
DAV:  14    -0.524452724215E+03    0.53157E-04   -0.37757E-04   800   0.672E-02
   1 F= -.52445272E+03 E0= -.52445272E+03  d E =-.296044E-22  mag=    -4.0000

  free  energy   TOTEN  =      -524.45272421 eV
  energy  without entropy=     -524.45272421  energy(sigma->0) =     -524.45272421
```

It has 2 holes more than the nominal charges would give. It started from the perfect crystal's positions, with the bonds round one or two ions bent to hold the extra charge, slightly shaken. In 14 steps F fell by 2.99 eV, E0 ended at −524.4527 eV, and the largest force ended at 0.038 eV/Å. The cell's moment is −4.00 μB, against 0.00 without the defect. The relaxation and the second sampling of k took 112 min of wall time on 16 CPU cores.

Its atoms are Cl 1 to 36, Co 37 to 41 and Ga 42 to 59. These are the relaxed atoms nearest to the defect, and any others that moved far, with the moments that VASP found in their spheres.

| Atom | From the defect (Å) | Offset x, y, z (Å) | Moved (Å) | Moment (μB) |
|---|---|---|---|---|
| Cl7 | 2.37 | −0.15 −2.15 −1.00 | 0.34 | −0.05 |
| Cl13 | 2.60 | 1.20 2.22 0.62 | 0.18 | 0.00 |
| Cl36 | 2.62 | −1.32 −0.06 2.26 | 0.21 | 0.00 |
| Cl34 | 2.73 | −2.23 0.78 −1.37 | 0.32 | 0.00 |
| Cl17 | 3.04 | 0.96 1.16 −2.64 | 0.76 | 0.01 |
| Cl3 | 3.05 | 2.05 −1.56 1.63 | 0.60 | 0.00 |
| Ga42 | 3.17 | 3.11 −0.24 −0.56 | 1.01 | 0.00 |
| Ga48 | 3.69 | −1.25 0.89 −3.35 | 0.25 | 0.02 |
| Ga54 | 3.87 | 1.07 2.44 2.81 | 0.20 | 0.00 |
| Cl28 | 4.03 | −3.54 −1.93 0.20 | 0.13 | 0.00 |
| Ga44 | 4.06 | 0.79 −3.95 0.50 | 0.43 | 0.00 |
| Ga47 | 4.16 | 2.84 0.09 3.04 | 0.29 | 0.00 |
| Ga49 | 4.20 | −0.27 0.04 4.19 | 0.14 | 0.00 |
| Co38 | 4.47 | −0.64 −3.24 −3.01 | 0.11 | −2.72 |
| Cl4 | 4.65 | 4.28 1.04 1.50 | 0.30 | 0.00 |
| Ga55 | 5.04 | 0.57 3.25 −3.82 | 0.46 | 0.03 |
| Co37 | 5.74 | −1.49 2.76 −4.81 | 0.19 | −1.18 |

VASP's levels round the last filled one were these, in eV.

```
 spin component 1
 k-point     1 :       0.2300    0.2700    0.2920
  band No.  band energies     occupation
    259       0.6843      1.00000
    260       0.7495      1.00000
    261       0.7854      1.00000
    262       0.8587      1.00000
    263       0.9876      1.00000
    264       1.1889      1.00000
    265       3.0594      0.00000
    266       3.6113      0.00000
    267       3.6552      0.00000
    268       3.8646      0.00000
    269       4.1531      0.00000
    270       4.2354      0.00000
 spin component 2
 k-point     1 :       0.2300    0.2700    0.2920
  band No.  band energies     occupation
    263       0.7124      1.00000
    264       0.7534      1.00000
    265       0.8153      1.00000
    266       0.8699      1.00000
    267       1.0072      1.00000
    268       1.1917      1.00000
    269       3.3105      0.00000
    270       3.6482      0.00000
    271       3.7938      0.00000
    272       4.0244      0.00000
    273       4.0751      0.00000
    274       4.2354      0.00000
```

The mean potential at the atoms differs from the perfect cell's so that +0.164 eV is added to each, and the perfect cell's highest filled level, 1.169 eV, is taken away. The shares are from VASP's projections on the atoms.

| Spin | Band | Level (eV) | Filling | Atoms spanned | Largest shares |
|---|---|---|---|---|---|
| up | 264 | 0.18 | 1.00 | 5 | Ga44 39%, Cl7 18%, Cl6 11% |
| up | 265 | 2.05 | 0.00 | 1.9 | Co37 71%, Ga45 5%, Cl12 3% |
| down | 268 | 0.19 | 1.00 | 5 | Ga44 38%, Cl7 18%, Cl6 12% |
| down | 269 | 2.30 | 0.00 | 1.2 | Co40 90% |

An extra carrier sits on Co37, 5.7 Å away, so this state is a polaron at a distance from the defect, and a nearer ion might bind it more strongly.

VASP's potentials at the atoms were these, in eV.

```
       1 -96.9305       2 -96.8557       3 -96.7627       4 -96.5089       5 -96.7856
       6 -96.4439       7 -96.0536       8 -96.9445       9 -96.0088      10 -96.7347
      11 -97.3729      12 -97.8718      13 -96.1731      14 -97.2250      15 -96.6627
      16 -96.7038      17 -97.1938      18 -97.2400      19 -96.7461      20 -96.8216
      21 -97.1263      22 -96.6989      23 -96.8068      24 -96.3827      25 -96.5749
      26 -96.5642      27 -96.7679      28 -96.9853      29 -97.5971      30 -97.2824
      31 -97.1369      32 -97.7975      33 -96.5707      34 -96.6785      35 -96.8064
      36 -96.0295      37 -90.9329      38 -92.1284      39 -89.9165      40 -92.4810
      41 -92.1525      42 -72.3880      43 -73.8004      44 -72.1008      45 -73.4571
      46 -72.8219      47 -72.8134      48 -73.2644      49 -72.4994      50 -72.8394
      51 -72.5052      52 -74.1479      53 -72.2709      54 -72.7911      55 -73.0696
      56 -73.1593      57 -72.7079      58 -73.3661      59 -72.6013
```

The point-charge model gives +0.154 eV for the images. Beyond 5.00 Å the 40 far atoms' potentials differ from the model's by +0.176 V, with a scatter of 0.240 V. So E_corr = 0.154 − (−1)(0.176) = +0.330 eV.

E_defect − E_perfect = −524.4527 − (−539.6392) = 15.186 eV.

With the second sampling of k the same atoms gave this.

```
   1 F= -.52449498E+03 E0= -.52449498E+03  d E =-.307138E-12  mag=    -3.9999
```

There the difference is −524.4950 − (−539.6419) = 15.147 eV. The error bar is √(0.040² + 0.240² + 0.003²), which is rounded to 0.25 eV.

Against the pure elements, with E_F = 0, E_f = 15.186 + (0.330) + (−11.253) + (−1)(1.166) = 3.10 ± 0.25 eV. It becomes 3.10 + (−0.64) = 2.46 eV when fixed by the rival phases. The first start shown for this charge has a formation energy lower by 0.024 eV, and that one counts.

##### Charge −2

VASP printed this energy after each step of the relaxation, in eV, and then these last iterations.

```
   1 F= -.52089720E+03 E0= -.52089720E+03  d E =-.319101E-21  mag=    -3.0002
   1 F= -.52208004E+03 E0= -.52208004E+03  d E =-.768176E-15  mag=    -3.0000
   1 F= -.52224585E+03 E0= -.52224585E+03  d E =-.804743E-13  mag=    -3.0001
   1 F= -.52232057E+03 E0= -.52232057E+03  d E =-.117198E-13  mag=    -3.0000
   1 F= -.52237485E+03 E0= -.52237485E+03  d E =-.736856E-14  mag=    -3.0000
   1 F= -.52241517E+03 E0= -.52241517E+03  d E =-.120197E-12  mag=    -3.0000
   1 F= -.52244352E+03 E0= -.52244352E+03  d E =-.158044E-12  mag=    -3.0000
   1 F= -.52245922E+03 E0= -.52245922E+03  d E =-.119606E-11  mag=    -3.0000
   1 F= -.52246896E+03 E0= -.52246896E+03  d E =-.196175E-12  mag=    -3.0000
   1 F= -.52247592E+03 E0= -.52247592E+03  d E =-.515337E-18  mag=    -3.0000
   1 F= -.52247917E+03 E0= -.52247917E+03  d E =-.344432E-23  mag=    -3.0000
   1 F= -.52248632E+03 E0= -.52248632E+03  d E =-.256289E-18  mag=    -3.0000
   1 F= -.52248999E+03 E0= -.52248999E+03  d E =-.165656E-17  mag=    -3.0000

       N       E                     dE             d eps       ncg     rms          rms(c)
...
DAV:   9    -0.522491641081E+03    0.45198E-03   -0.16382E-02  1544   0.439E-01    0.408E-01
DAV:  10    -0.522491372952E+03    0.26813E-03   -0.34469E-03  1528   0.202E-01    0.313E-01
DAV:  11    -0.522490245749E+03    0.11272E-02   -0.24783E-03  1328   0.229E-01    0.217E-01
DAV:  12    -0.522489917136E+03    0.32861E-03   -0.43031E-03  1568   0.312E-01    0.125E-01
DAV:  13    -0.522489974287E+03   -0.57151E-04   -0.24392E-03  1224   0.140E-01    0.116E-01
DAV:  14    -0.522489986239E+03   -0.11952E-04   -0.21324E-04   632   0.531E-02
   1 F= -.52248999E+03 E0= -.52248999E+03  d E =-.165656E-17  mag=    -3.0000

  free  energy   TOTEN  =      -522.48998624 eV
  energy  without entropy=     -522.48998624  energy(sigma->0) =     -522.48998624
```

It has 1 hole more than the nominal charges would give. It started from the perfect crystal's positions, with the bonds round one or two ions bent to hold the extra charge, slightly shaken. In 13 steps F fell by 1.59 eV, E0 ended at −522.4900 eV, and the largest force ended at 0.031 eV/Å. The cell's moment is −3.00 μB, against 0.00 without the defect. The relaxation and the second sampling of k took 108 min of wall time on 16 CPU cores.

Its atoms are Cl 1 to 36, Co 37 to 41 and Ga 42 to 59. These are the relaxed atoms nearest to the defect, and any others that moved far, with the moments that VASP found in their spheres.

| Atom | From the defect (Å) | Offset x, y, z (Å) | Moved (Å) | Moment (μB) |
|---|---|---|---|---|
| Cl7 | 2.38 | −0.13 −2.20 −0.91 | 0.27 | −0.05 |
| Cl13 | 2.61 | 1.18 2.24 0.60 | 0.17 | 0.00 |
| Cl36 | 2.64 | −1.32 0.02 2.29 | 0.28 | 0.00 |
| Cl34 | 2.65 | −2.20 0.77 −1.27 | 0.21 | 0.00 |
| Cl3 | 3.05 | 2.02 −1.56 1.66 | 0.62 | 0.00 |
| Ga42 | 3.05 | 2.98 −0.24 −0.60 | 1.10 | 0.00 |
| Cl17 | 3.05 | 1.00 1.24 −2.60 | 0.81 | 0.00 |
| Ga48 | 3.63 | −1.21 0.96 −3.28 | 0.20 | 0.00 |
| Ga54 | 3.87 | 1.10 2.44 2.80 | 0.20 | 0.00 |
| Cl28 | 4.07 | −3.59 −1.90 0.19 | 0.09 | 0.00 |
| Ga47 | 4.16 | 2.84 0.09 3.04 | 0.29 | 0.00 |
| Ga44 | 4.21 | 0.90 −4.09 0.44 | 0.29 | 0.00 |
| Ga49 | 4.22 | −0.25 0.05 4.21 | 0.14 | 0.00 |
| Co38 | 4.43 | −0.63 −3.23 −2.96 | 0.09 | −2.72 |
| Cl4 | 4.62 | 4.25 1.05 1.48 | 0.30 | 0.00 |
| Ga51 | 5.07 | −4.92 0.35 −1.17 | 0.35 | 0.00 |

VASP's levels round the last filled one were these, in eV.

```
 spin component 1
 k-point     1 :       0.2300    0.2700    0.2920
  band No.  band energies     occupation
    260       0.7160      1.00000
    261       0.7636      1.00000
    262       0.8708      1.00000
    263       0.9024      1.00000
    264       1.0095      1.00000
    265       1.1964      1.00000
    266       3.5958      0.00000
    267       3.6660      0.00000
    268       4.1072      0.00000
    269       4.1359      0.00000
    270       4.2472      0.00000
    271       4.3079      0.00000
 spin component 2
 k-point     1 :       0.2300    0.2700    0.2920
  band No.  band energies     occupation
    263       0.7334      1.00000
    264       0.7755      1.00000
    265       0.8881      1.00000
    266       0.9090      1.00000
    267       1.0336      1.00000
    268       1.2087      1.00000
    269       3.3421      0.00000
    270       3.8485      0.00000
    271       4.0720      0.00000
    272       4.1534      0.00000
    273       4.2093      0.00000
    274       4.3195      0.00000
```

The mean potential at the atoms differs from the perfect cell's so that +0.117 eV is added to each, and the perfect cell's highest filled level, 1.169 eV, is taken away. The shares are from VASP's projections on the atoms.

| Spin | Band | Level (eV) | Filling | Atoms spanned | Largest shares |
|---|---|---|---|---|---|
| up | 265 | 0.14 | 1.00 | 5.1 | Ga44 38%, Cl7 17%, Cl6 12% |
| up | 266 | 2.54 | 0.00 | 1.2 | Co41 92% |
| down | 268 | 0.16 | 1.00 | 5.4 | Ga44 37%, Cl7 17%, Cl6 13% |
| down | 269 | 2.29 | 0.00 | 1.1 | Co40 95% |

VASP's potentials at the atoms were these, in eV.

```
       1 -96.8598       2 -96.9350       3 -96.8554       4 -96.5918       5 -96.8514
       6 -96.4137       7 -96.0901       8 -96.7176       9 -96.1106      10 -96.8408
      11 -97.5140      12 -97.6956      13 -96.3471      14 -97.3386      15 -96.5810
      16 -96.8013      17 -96.6910      18 -97.0621      19 -96.8284      20 -96.7186
      21 -96.9785      22 -96.5369      23 -96.7061      24 -96.5380      25 -96.6627
      26 -96.6352      27 -96.5949      28 -96.9581      29 -97.4846      30 -97.4279
      31 -96.9328      32 -97.5201      33 -96.7065      34 -96.5100      35 -96.8535
      36 -96.1366      37 -89.9199      38 -92.1134      39 -90.0255      40 -92.5130
      41 -92.1986      42 -72.5636      43 -73.9466      44 -72.1364      45 -73.0447
      46 -72.9277      47 -72.9422      48 -72.7599      49 -72.6345      50 -72.6456
      51 -72.3950      52 -74.0321      53 -72.4021      54 -72.9431      55 -72.7512
      56 -72.8940      57 -72.8138      58 -72.9092      59 -72.7434
```

The point-charge model gives +0.614 eV for the images. Beyond 5.00 Å the 39 far atoms' potentials differ from the model's by +0.056 V, with a scatter of 0.086 V. So E_corr = 0.614 − (−2)(0.056) = +0.726 eV.

E_defect − E_perfect = −522.4900 − (−539.6392) = 17.149 eV.

With the second sampling of k the same atoms gave this.

```
   1 F= -.52250068E+03 E0= -.52250068E+03  d E =-.846801E-28  mag=    -3.0000
```

There the difference is −522.5007 − (−539.6419) = 17.141 eV. The error bar is √(0.008² + 0.173² + 0.001²), which is rounded to 0.17 eV.

Against the pure elements, with E_F = 0, E_f = 17.149 + (0.726) + (−11.253) + (−2)(1.166) = 4.29 ± 0.17 eV. It becomes 4.29 + (−0.64) = 3.65 eV when fixed by the rival phases.

##### Charge −3

VASP printed this energy after each step of the relaxation, in eV, and then these last iterations.

```
   1 F= -.51804045E+03 E0= -.51804045E+03  d E =-.105800E-13  mag=    -4.0000
   1 F= -.51896800E+03 E0= -.51896800E+03  d E =-.518968E+03  mag=    -4.0000
   2 F= -.51899981E+03 E0= -.51899981E+03  d E =-.519000E+03  mag=    -4.0000
   3 F= -.51908178E+03 E0= -.51908178E+03  d E =-.519082E+03  mag=    -4.0000
   4 F= -.51916312E+03 E0= -.51916312E+03  d E =-.519163E+03  mag=    -4.0000
   5 F= -.51919080E+03 E0= -.51919080E+03  d E =-.519191E+03  mag=    -4.0000
   6 F= -.51923141E+03 E0= -.51923141E+03  d E =-.519231E+03  mag=    -4.0000
   7 F= -.51925865E+03 E0= -.51925865E+03  d E =-.519259E+03  mag=    -4.0000
   8 F= -.51927306E+03 E0= -.51927306E+03  d E =-.519273E+03  mag=    -4.0000
   9 F= -.51928688E+03 E0= -.51928688E+03  d E =-.519287E+03  mag=    -4.0000
  10 F= -.51929292E+03 E0= -.51929292E+03  d E =-.519293E+03  mag=    -4.0000
  11 F= -.51929461E+03 E0= -.51929461E+03  d E =-.519295E+03  mag=    -4.0000
  12 F= -.51929500E+03 E0= -.51929500E+03  d E =-.519295E+03  mag=    -4.0000
  13 F= -.51929427E+03 E0= -.51929427E+03  d E =-.519294E+03  mag=    -4.0000
  14 F= -.51929488E+03 E0= -.51929488E+03  d E =-.519295E+03  mag=    -4.0000
  15 F= -.51929472E+03 E0= -.51929472E+03  d E =-.519295E+03  mag=    -4.0000
  16 F= -.51929578E+03 E0= -.51929578E+03  d E =-.519296E+03  mag=    -4.0000
  17 F= -.51929393E+03 E0= -.51929393E+03  d E =-.519294E+03  mag=    -4.0000
   1 F= -.51929507E+03 E0= -.51929507E+03  d E =-.105027E-13  mag=    -4.0000

       N       E                     dE             d eps       ncg     rms          rms(c)
DAV:   1    -0.519295070108E+03   -0.51930E+03   -0.17468E-04   560   0.908E-02    0.404E-02
DAV:   2    -0.519295072225E+03   -0.21166E-05   -0.43493E-05   560   0.189E-02    0.363E-02
DAV:   3    -0.519295071860E+03    0.36500E-06   -0.12836E-05   560   0.962E-03
   1 F= -.51929507E+03 E0= -.51929507E+03  d E =-.105027E-13  mag=    -4.0000

  free  energy   TOTEN  =      -519.29507186 eV
  energy  without entropy=     -519.29507186  energy(sigma->0) =     -519.29507186
```

At this charge every ion could keep its nominal one. It started from the perfect crystal's positions, slightly shaken. In 19 steps F fell by 1.25 eV, E0 ended at −519.2951 eV, and the largest force ended at 0.068 eV/Å. The cell's moment is −4.00 μB, against 0.00 without the defect. The relaxation and the second sampling of k took 125 min of wall time on 16 CPU cores.

Its atoms are Cl 1 to 36, Co 37 to 41 and Ga 42 to 59. These are the relaxed atoms nearest to the defect, and any others that moved far, with the moments that VASP found in their spheres.

| Atom | From the defect (Å) | Offset x, y, z (Å) | Moved (Å) | Moment (μB) |
|---|---|---|---|---|
| Cl7 | 2.41 | −0.16 −2.23 −0.90 | 0.25 | −0.05 |
| Cl13 | 2.63 | 1.23 2.25 0.60 | 0.22 | 0.00 |
| Cl36 | 2.64 | −1.30 0.03 2.30 | 0.29 | 0.00 |
| Cl34 | 2.68 | −2.23 0.75 −1.29 | 0.25 | 0.00 |
| Cl17 | 3.00 | 0.99 1.17 −2.58 | 0.74 | 0.00 |
| Cl3 | 3.00 | 2.07 −1.50 1.59 | 0.53 | 0.00 |
| Ga42 | 3.21 | 3.15 −0.03 −0.61 | 0.88 | 0.00 |
| Ga48 | 3.63 | −1.23 0.93 −3.29 | 0.20 | 0.00 |
| Ga54 | 3.88 | 1.10 2.45 2.80 | 0.20 | 0.00 |
| Cl28 | 4.03 | −3.55 −1.90 0.24 | 0.13 | 0.00 |
| Ga47 | 4.16 | 2.84 0.09 3.04 | 0.29 | 0.00 |
| Ga44 | 4.22 | 0.89 −4.10 0.43 | 0.28 | 0.00 |
| Ga49 | 4.23 | −0.24 0.04 4.22 | 0.14 | 0.00 |
| Co38 | 4.46 | −0.63 −3.27 −2.96 | 0.06 | −2.71 |
| Co40 | 9.00 | −9.00 0.02 −0.03 | 0.11 | 1.94 |

VASP's levels round the last filled one were these, in eV.

```
 spin component 1
 k-point     1 :       0.2300    0.2700    0.2920
  band No.  band energies     occupation
    260       1.0983      1.00000
    261       1.6334      1.00000
    262       1.7606      1.00000
    263       1.9993      1.00000
    264       2.0609      1.00000
    265       2.0971      1.00000
    266       3.5605      0.00000
    267       3.6007      0.00000
    268       4.0920      0.00000
    269       4.1409      0.00000
    270       4.2423      0.00000
    271       4.2712      0.00000
 spin component 2
 k-point     1 :       0.2300    0.2700    0.2920
  band No.  band energies     occupation
    264       0.9453      1.00000
    265       0.9950      1.00000
    266       1.1115      1.00000
    267       2.9766      1.00000
    268       3.0585      1.00000
    269       3.0680      1.00000
    270       4.0988      0.00000
    271       4.1655      0.00000
    272       4.2855      0.00000
    273       4.3197      0.00000
    274       4.6340      0.00000
    275       4.7035      0.00000
```

The mean potential at the atoms differs from the perfect cell's so that +0.049 eV is added to each, and the perfect cell's highest filled level, 1.169 eV, is taken away. The shares are from VASP's projections on the atoms.

| Spin | Band | Level (eV) | Filling | Atoms spanned | Largest shares |
|---|---|---|---|---|---|
| up | 261 | 0.51 | 1.00 | 1.7 | Co40 77%, Cl16 7%, Cl25 5% |
| up | 262 | 0.64 | 1.00 | 1.7 | Co40 76%, Cl35 7%, Cl18 6% |
| up | 263 | 0.88 | 1.00 | 1.1 | Co40 94% |
| up | 264 | 0.94 | 1.00 | 1.1 | Co40 94% |
| up | 265 | 0.98 | 1.00 | 1.1 | Co40 95% |
| up | 266 | 2.44 | 0.00 | 1.3 | Co38 88%, Co41 4% |
| down | 267 | 1.86 | 1.00 | 1.1 | Co40 96% |
| down | 268 | 1.94 | 1.00 | 1.1 | Co40 95% |
| down | 269 | 1.95 | 1.00 | 1.1 | Co40 95% |
| down | 270 | 2.98 | 0.00 | 7.9 | Co39 29%, Ga54 16%, Ga57 9% |

But the nominal charges don't describe this state. The highest filled orbital is led by Co40, where an electron's potential energy has changed by +4.3 eV, so that ion has been reduced.

VASP's potentials at the atoms were these, in eV.

```
       1 -96.9138       2 -97.0074       3 -96.8845       4 -96.6888       5 -96.9416
       6 -96.5025       7 -96.1898       8 -96.7659       9 -96.2276      10 -96.9549
      11 -97.5871      12 -97.6763      13 -96.4594      14 -97.3927      15 -96.7115
      16 -96.3903      17 -96.6744      18 -96.7604      19 -96.8217      20 -96.7641
      21 -96.8395      22 -96.5589      23 -96.7749      24 -96.5234      25 -96.4458
      26 -96.5730      27 -96.5324      28 -96.9971      29 -97.5505      30 -97.4966
      31 -96.7181      32 -97.4305      33 -96.7291      34 -96.4636      35 -96.5271
      36 -96.2323      37 -89.9451      38 -92.2056      39 -90.0206      40 -88.0595
      41 -92.1353      42 -72.6415      43 -74.0429      44 -72.2553      45 -73.0075
      46 -72.9954      47 -72.9952      48 -72.7856      49 -72.7096      50 -72.7484
      51 -72.5447      52 -74.0641      53 -72.3317      54 -72.9949      55 -72.8423
      56 -72.9191      57 -72.6965      58 -72.8459      59 -72.7719
```

Co40, 9.0 Å away, lies 4.6 V from the far atoms' median, and its moment has gone from 2.73 to 1.94 μB, so it holds a carrier. So the alignment leaves out Cl16, Cl18, Cl21, Cl25, Cl31, Cl35 and Co40.

The point-charge model gives +1.383 eV for the images. Beyond 5.00 Å the 32 remaining far atoms' potentials differ from the model's by +0.041 V, with a scatter of 0.123 V. So E_corr = 1.383 − (−3)(0.041) = +1.507 eV.

E_defect − E_perfect = −519.2951 − (−539.6392) = 20.344 eV.

With the second sampling of k the same atoms gave this.

```
   1 F= -.51932736E+03 E0= -.51932736E+03  d E =-.130393E-12  mag=    -4.0000
```

There the difference is −519.3274 − (−539.6419) = 20.315 eV. The error bar is √(0.030² + 0.370² + 0.007²), which is rounded to 0.37 eV.

Against the pure elements, with E_F = 0, E_f = 20.344 + (1.507) + (−11.253) + (−3)(1.166) = 7.10 ± 0.37 eV. It becomes 7.10 + (−0.64) = 6.46 eV when fixed by the rival phases.

##### Its transition levels

Its lowest states cross where E_F = (2.18 − (1.36))/1 = 0.82 eV, from +1 to 0, E_F = (3.07 − (2.18))/1 = 0.89 eV, from 0 to −1 and E_F = (4.29 − (3.07))/1 = 1.22 eV, from −1 to −2.

#### The Co interstitial, from void 7

##### Charge +3

VASP printed this energy after each step of the relaxation, in eV, and then these last iterations.

```
   1 F= -.55702538E+03 E0= -.55702538E+03  d E =-.613978E-11  mag=     4.0001
   1 F= -.55812857E+03 E0= -.55812857E+03  d E =-.558129E+03  mag=     3.9982
   2 F= -.55839206E+03 E0= -.55839206E+03  d E =-.558392E+03  mag=     3.9999
   3 F= -.55850749E+03 E0= -.55850749E+03  d E =-.558507E+03  mag=     3.9997
   4 F= -.55855555E+03 E0= -.55855555E+03  d E =-.558556E+03  mag=     4.0003
   5 F= -.55857603E+03 E0= -.55857603E+03  d E =-.558576E+03  mag=     3.9998
   6 F= -.55858444E+03 E0= -.55858444E+03  d E =-.558584E+03  mag=     4.0001
   7 F= -.55858951E+03 E0= -.55858951E+03  d E =-.558590E+03  mag=     3.9999
   8 F= -.55859225E+03 E0= -.55859225E+03  d E =-.558592E+03  mag=     4.0000
   9 F= -.55859426E+03 E0= -.55859426E+03  d E =-.558594E+03  mag=     4.0002
  10 F= -.55859366E+03 E0= -.55859366E+03  d E =-.558594E+03  mag=     4.0001
  11 F= -.55859785E+03 E0= -.55859785E+03  d E =-.558598E+03  mag=     3.9999
  12 F= -.55859734E+03 E0= -.55859734E+03  d E =-.558597E+03  mag=     4.0000
  13 F= -.55859867E+03 E0= -.55859867E+03  d E =-.558599E+03  mag=     4.0000
  14 F= -.55859901E+03 E0= -.55859901E+03  d E =-.558599E+03  mag=     3.9999
  15 F= -.55860032E+03 E0= -.55860032E+03  d E =-.558600E+03  mag=     4.0000
   1 F= -.55860034E+03 E0= -.55860034E+03  d E =-.706235E-24  mag=     4.0000

       N       E                     dE             d eps       ncg     rms          rms(c)
...
DAV:   5    -0.558601139270E+03    0.54571E-02   -0.74653E-02  1704   0.791E-01    0.428E-01
DAV:   6    -0.558602013579E+03   -0.87431E-03   -0.14598E-02  1344   0.325E-01    0.550E-01
DAV:   7    -0.558601839774E+03    0.17380E-03   -0.15261E-03  1328   0.266E-01    0.331E-01
DAV:   8    -0.558600509028E+03    0.13307E-02   -0.22239E-03  1472   0.314E-01    0.109E-01
DAV:   9    -0.558600337494E+03    0.17153E-03   -0.28836E-03  1424   0.159E-01    0.990E-02
DAV:  10    -0.558600335411E+03    0.20836E-05   -0.57010E-04   976   0.841E-02
   1 F= -.55860034E+03 E0= -.55860034E+03  d E =-.706235E-24  mag=     4.0000

  free  energy   TOTEN  =      -558.60033541 eV
  energy  without entropy=     -558.60033541  energy(sigma->0) =     -558.60033541
```

At this charge every ion could keep its nominal one. It started from PET-MAD's structure, slightly shaken. In 17 steps F fell by 1.57 eV, E0 ended at −558.6003 eV, and the largest force ended at 0.043 eV/Å. The cell's moment is 4.00 μB, against 0.00 without the defect. The relaxation and the second sampling of k took 43 min of wall time on 16 CPU cores.

Its atoms are Cl 1 to 36, Co 37 to 43 and Ga 44 to 61. These are the relaxed atoms nearest to the defect, and any others that moved far, with the moments that VASP found in their spheres.

| Atom | From the defect (Å) | Offset x, y, z (Å) | Moved (Å) | Moment (μB) |
|---|---|---|---|---|
| Co43 (the defect's) | 0.00 | 0.00 0.00 0.00 |  | 2.70 |
| Cl6 | 2.35 | 1.10 −2.04 0.39 | 0.48 | 0.04 |
| Cl15 | 2.41 | −0.43 −0.88 −2.20 | 0.20 | 0.01 |
| Cl7 | 2.43 | −2.28 −0.51 0.66 | 0.15 | 0.04 |
| Cl17 | 2.46 | −0.92 2.17 −0.71 | 0.15 | 0.06 |
| Cl3 | 2.70 | −0.11 0.54 2.64 | 0.04 | 0.03 |
| Ga44 | 2.80 | 2.27 1.57 0.46 | 0.51 | 0.04 |
| Co38 | 3.19 | −2.12 1.88 1.47 | 0.21 | 2.74 |
| Ga52 | 3.55 | 0.48 −3.09 −1.69 | 0.06 | 0.00 |
| Co39 | 3.56 | −2.77 −1.61 −1.55 | 0.07 | −2.73 |
| Ga46 | 3.89 | −1.15 −2.88 2.34 | 0.53 | 0.00 |
| Cl9 | 3.95 | 2.39 1.76 −2.60 | 0.02 | 0.00 |
| Cl10 | 4.01 | 3.57 −0.38 1.77 | 0.26 | 0.00 |
| Cl1 | 4.05 | −1.63 −3.64 −0.73 | 0.15 | −0.03 |

These pairs are much closer than any of their kind in the perfect crystal: Co–Co at 3.19 Å.

VASP's levels round the last filled one were these, in eV.

```
 spin component 1
 k-point     1 :       0.2300    0.2700    0.2920
  band No.  band energies     occupation
    270       0.8578      1.00000
    271       0.9453      1.00000
    272       1.0090      1.00000
    273       1.0595      1.00000
    274       1.1100      1.00000
    275       1.2543      1.00000
    276       3.7895      0.00000
    277       3.8265      0.00000
    278       3.9977      0.00000
    279       4.1290      0.00000
    280       4.2271      0.00000
    281       4.4147      0.00000
 spin component 2
 k-point     1 :       0.2300    0.2700    0.2920
  band No.  band energies     occupation
    266       0.8538      1.00000
    267       0.9109      1.00000
    268       0.9757      1.00000
    269       1.0703      1.00000
    270       1.1376      1.00000
    271       1.3141      1.00000
    272       3.3367      0.00000
    273       3.3692      0.00000
    274       3.6482      0.00000
    275       3.6969      0.00000
    276       3.7812      0.00000
    277       3.9513      0.00000
```

The mean potential at the atoms differs from the perfect cell's so that −0.063 eV is added to each, and the perfect cell's highest filled level, 1.169 eV, is taken away. The shares are from VASP's projections on the atoms.

| Spin | Band | Level (eV) | Filling | Atoms spanned | Largest shares |
|---|---|---|---|---|---|
| up | 275 | 0.02 | 1.00 | 8.7 | Ga55 27%, Cl24 15%, Cl25 9% |
| up | 276 | 2.56 | 0.00 | 9.6 | Co39 22%, Co40 14%, Ga56 11% |
| down | 271 | 0.08 | 1.00 | 9.8 | Ga55 23%, Cl24 14%, Co40 10% |
| down | 272 | 2.11 | 0.00 | 3.1 | Co40 51%, Co43 23%, Co38 6% |
| down | 273 | 2.14 | 0.00 | 3.3 | Co43 48%, Co40 24%, Co38 14% |

VASP's potentials at the atoms were these, in eV.

```
       1 -96.4893       2 -96.5302       3 -97.0289       4 -96.6914       5 -96.4916
       6 -96.7171       7 -96.7737       8 -96.3539       9 -96.1384      10 -96.7361
      11 -97.3420      12 -97.1842      13 -96.7387      14 -97.3396      15 -96.8996
      16 -96.8251      17 -96.8213      18 -96.5157      19 -96.3983      20 -96.3600
      21 -96.6545      22 -96.3715      23 -96.3679      24 -96.0268      25 -96.1112
      26 -96.3962      27 -95.9125      28 -96.4963      29 -97.0878      30 -97.3749
      31 -96.4053      32 -97.0736      33 -96.2623      34 -96.6120      35 -96.6381
      36 -96.7741      37 -89.7262      38 -92.2861      39 -91.9799      40 -90.7477
      41 -92.0953      42 -91.7544      43 -92.3092      44 -72.5176      45 -73.6976
      46 -72.4693      47 -72.6118      48 -72.6271      49 -72.9420      50 -72.4876
      51 -72.7063      52 -72.4437      53 -72.0802      54 -73.5055      55 -71.8451
      56 -72.9946      57 -72.3475      58 -72.5256      59 -72.7201      60 -72.3758
      61 -72.4746
```

The point-charge model gives +1.383 eV for the images. Beyond 5.00 Å the 39 far atoms' potentials differ from the model's by +0.038 V, with a scatter of 0.238 V. So E_corr = 1.383 − (+3)(0.038) = +1.270 eV.

E_defect − E_perfect = −558.6003 − (−539.6392) = −18.961 eV.

With the second sampling of k the same atoms gave this.

```
   1 F= -.55860504E+03 E0= -.55860504E+03  d E =-.677400E-19  mag=     3.9999
```

There the difference is −558.6050 − (−539.6419) = −18.963 eV. The error bar is √(0.002² + 0.713² + 0.006²), which is rounded to 0.72 eV.

Against the pure elements, with E_F = 0, E_f = −18.961 + (1.270) − (−11.253) + (+3)(1.166) = −2.94 ± 0.72 eV. It becomes −2.94 − (−0.64) = −2.30 eV when fixed by the rival phases.

##### Charge +2

VASP printed this energy after each step of the relaxation, in eV, and then these last iterations.

```
   1 F= -.55533591E+03 E0= -.55533591E+03  d E =-.992069E-27  mag=     2.9998
   1 F= -.55599335E+03 E0= -.55599335E+03  d E =-.555993E+03  mag=     2.9995
   2 F= -.55615735E+03 E0= -.55615735E+03  d E =-.556157E+03  mag=     3.0001
   3 F= -.55624159E+03 E0= -.55624159E+03  d E =-.556242E+03  mag=     3.0001
   4 F= -.55626518E+03 E0= -.55626518E+03  d E =-.556265E+03  mag=     2.9998
   5 F= -.55627809E+03 E0= -.55627809E+03  d E =-.556278E+03  mag=     2.9999
   6 F= -.55628770E+03 E0= -.55628770E+03  d E =-.556288E+03  mag=     3.0000
   7 F= -.55629150E+03 E0= -.55629150E+03  d E =-.556291E+03  mag=     3.0001
   8 F= -.55629421E+03 E0= -.55629421E+03  d E =-.556294E+03  mag=     2.9999
   9 F= -.55628698E+03 E0= -.55628698E+03  d E =-.556287E+03  mag=     3.0000
  10 F= -.55629710E+03 E0= -.55629710E+03  d E =-.556297E+03  mag=     3.0000
  11 F= -.55629051E+03 E0= -.55629051E+03  d E =-.556291E+03  mag=     3.0000
  12 F= -.55629591E+03 E0= -.55629591E+03  d E =-.556296E+03  mag=     3.0000
  13 F= -.55628276E+03 E0= -.55628276E+03  d E =-.556283E+03  mag=     3.0000
  14 F= -.55629893E+03 E0= -.55629893E+03  d E =-.556299E+03  mag=     3.0000
  15 F= -.55629315E+03 E0= -.55629315E+03  d E =-.556293E+03  mag=     3.0001
   1 F= -.55629903E+03 E0= -.55629903E+03  d E =-.604827E-12  mag=     3.0000

       N       E                     dE             d eps       ncg     rms          rms(c)
...
DAV:   8    -0.556298754727E+03    0.50131E-02   -0.17674E-02  1376   0.483E-01    0.191E-01
DAV:   9    -0.556299297346E+03   -0.54262E-03   -0.79951E-03  1608   0.253E-01    0.288E-01
DAV:  10    -0.556299057698E+03    0.23965E-03   -0.67961E-04  1080   0.133E-01    0.208E-01
DAV:  11    -0.556298920878E+03    0.13682E-03   -0.18049E-03  1432   0.230E-01    0.830E-02
DAV:  12    -0.556299044958E+03   -0.12408E-03   -0.11027E-03  1200   0.911E-02    0.667E-02
DAV:  13    -0.556299027231E+03    0.17727E-04   -0.12558E-04   664   0.705E-02
   1 F= -.55629903E+03 E0= -.55629903E+03  d E =-.604827E-12  mag=     3.0000

  free  energy   TOTEN  =      -556.29902723 eV
  energy  without entropy=     -556.29902723  energy(sigma->0) =     -556.29902723
```

It has 1 electron more than the nominal charges would give. It started from PET-MAD's structure, with the bonds round one or two ions bent to hold the extra charge, slightly shaken. In 17 steps F fell by 0.96 eV, E0 ended at −556.2990 eV, and the largest force ended at 0.036 eV/Å. The cell's moment is 3.00 μB, against 0.00 without the defect. The relaxation and the second sampling of k took 34 min of wall time on 16 CPU cores.

Its atoms are Cl 1 to 36, Co 37 to 43 and Ga 44 to 61. These are the relaxed atoms nearest to the defect, and any others that moved far, with the moments that VASP found in their spheres.

| Atom | From the defect (Å) | Offset x, y, z (Å) | Moved (Å) | Moment (μB) |
|---|---|---|---|---|
| Co43 (the defect's) | 0.00 | 0.00 0.00 0.00 |  | 2.70 |
| Cl6 | 2.37 | 1.15 −2.05 0.34 | 0.49 | 0.03 |
| Cl7 | 2.41 | −2.27 −0.56 0.58 | 0.12 | 0.04 |
| Cl17 | 2.43 | −0.83 2.17 −0.72 | 0.19 | 0.06 |
| Cl15 | 2.43 | −0.41 −0.92 −2.22 | 0.18 | 0.01 |
| Cl3 | 2.55 | −0.05 0.57 2.48 | 0.13 | 0.05 |
| Ga44 | 2.91 | 2.39 1.62 0.38 | 0.54 | 0.03 |
| Co38 | 3.12 | −1.99 1.90 1.46 | 0.25 | 2.74 |
| Co39 | 3.58 | −2.75 −1.65 −1.58 | 0.09 | −2.73 |
| Ga52 | 3.59 | 0.53 −3.10 −1.72 | 0.07 | 0.00 |
| Ga46 | 3.81 | −1.04 −2.87 2.27 | 0.47 | 0.00 |
| Cl9 | 4.01 | 2.44 1.75 −2.66 | 0.04 | 0.00 |
| Cl10 | 4.02 | 3.61 −0.40 1.74 | 0.24 | 0.00 |
| Cl1 | 4.07 | −1.57 −3.68 −0.75 | 0.13 | −0.03 |
| Ga53 | 7.27 | −2.18 −6.93 0.31 | 0.31 | 0.00 |

These pairs are much closer than any of their kind in the perfect crystal: Co–Co at 3.12 Å.

VASP's levels round the last filled one were these, in eV.

```
 spin component 1
 k-point     1 :       0.2300    0.2700    0.2920
  band No.  band energies     occupation
    270       0.9080      1.00000
    271       0.9424      1.00000
    272       0.9686      1.00000
    273       1.1112      1.00000
    274       1.1812      1.00000
    275       1.3907      1.00000
    276       3.7952      0.00000
    277       4.0904      0.00000
    278       4.1232      0.00000
    279       4.3254      0.00000
    280       4.3466      0.00000
    281       4.4569      0.00000
 spin component 2
 k-point     1 :       0.2300    0.2700    0.2920
  band No.  band energies     occupation
    267       0.9097      1.00000
    268       0.9525      1.00000
    269       0.9607      1.00000
    270       1.0294      1.00000
    271       1.1696      1.00000
    272       1.4186      1.00000
    273       3.3511      0.00000
    274       3.5621      0.00000
    275       3.6397      0.00000
    276       3.7800      0.00000
    277       4.0006      0.00000
    278       4.1242      0.00000
```

The mean potential at the atoms differs from the perfect cell's so that −0.106 eV is added to each, and the perfect cell's highest filled level, 1.169 eV, is taken away. The shares are from VASP's projections on the atoms.

| Spin | Band | Level (eV) | Filling | Atoms spanned | Largest shares |
|---|---|---|---|---|---|
| up | 275 | 0.12 | 1.00 | 5.9 | Ga55 34%, Cl24 18%, Cl25 10% |
| up | 276 | 2.52 | 0.00 | 1.2 | Co39 92% |
| down | 272 | 0.14 | 1.00 | 5.9 | Ga55 34%, Cl24 18%, Cl25 11% |
| down | 273 | 2.08 | 0.00 | 1.7 | Co43 73%, Co38 22% |
| down | 274 | 2.29 | 0.00 | 2.3 | Co38 58%, Co43 32% |

VASP's potentials at the atoms were these, in eV.

```
       1 -96.5964       2 -96.5028       3 -97.0268       4 -96.4608       5 -96.4442
       6 -96.8214       7 -96.7876       8 -96.4701       9 -96.0396      10 -96.6278
      11 -97.1742      12 -97.3288      13 -96.5454      14 -97.1204      15 -96.9936
      16 -96.6650      17 -97.0101      18 -96.6097      19 -96.2515      20 -96.4152
      21 -96.6901      22 -96.4566      23 -96.4181      24 -95.8822      25 -96.0898
      26 -96.1856      27 -96.0486      28 -96.5931      29 -97.2196      30 -97.2202
      31 -96.5033      32 -97.1897      33 -96.0822      34 -96.7165      35 -96.4799
      36 -96.6045      37 -89.8577      38 -92.3070      39 -92.0103      40 -89.6593
      41 -92.0917      42 -91.7061      43 -92.4082      44 -72.3587      45 -73.5644
      46 -72.6228      47 -72.7648      48 -72.4321      49 -72.6325      50 -72.6525
      51 -72.4119      52 -72.5889      53 -72.2150      54 -73.6491      55 -71.7508
      56 -72.6233      57 -72.4605      58 -72.6542      59 -72.3530      60 -72.5300
      61 -72.1368
```

The point-charge model gives +0.614 eV for the images. Beyond 5.00 Å the 39 far atoms' potentials differ from the model's by −0.095 V, with a scatter of 0.111 V. So E_corr = 0.614 − (+2)(−0.095) = +0.804 eV.

E_defect − E_perfect = −556.2990 − (−539.6392) = −16.660 eV.

With the second sampling of k the same atoms gave this.

```
   1 F= -.55634988E+03 E0= -.55634988E+03  d E =-.362312E-14  mag=     3.0000
```

There the difference is −556.3499 − (−539.6419) = −16.708 eV. The error bar is √(0.048² + 0.222² + 0.001²), which is rounded to 0.23 eV.

Against the pure elements, with E_F = 0, E_f = −16.660 + (0.804) − (−11.253) + (+2)(1.166) = −2.27 ± 0.23 eV. It becomes −2.27 − (−0.64) = −1.63 eV when fixed by the rival phases.

##### Charge +1

VASP printed this energy after each step of the relaxation, in eV, and then these last iterations.

```
   1 F= -.55268732E+03 E0= -.55268732E+03  d E =-.323141E-18  mag=     2.0000
   1 F= -.55329086E+03 E0= -.55329086E+03  d E =-.553291E+03  mag=     2.0000
   2 F= -.55341619E+03 E0= -.55341619E+03  d E =-.553416E+03  mag=     2.0000
   3 F= -.55346445E+03 E0= -.55346445E+03  d E =-.553464E+03  mag=     2.0000
   4 F= -.55349477E+03 E0= -.55349477E+03  d E =-.553495E+03  mag=     2.0000
   5 F= -.55351078E+03 E0= -.55351078E+03  d E =-.553511E+03  mag=     2.0000
   6 F= -.55352111E+03 E0= -.55352111E+03  d E =-.553521E+03  mag=     2.0000
   7 F= -.55352300E+03 E0= -.55352300E+03  d E =-.553523E+03  mag=     2.0000
   8 F= -.55352671E+03 E0= -.55352671E+03  d E =-.553527E+03  mag=     2.0000
   9 F= -.55353156E+03 E0= -.55353156E+03  d E =-.553532E+03  mag=     2.0000
  10 F= -.55353180E+03 E0= -.55353180E+03  d E =-.553532E+03  mag=     2.0000
  11 F= -.55353176E+03 E0= -.55353176E+03  d E =-.553532E+03  mag=     2.0000
  12 F= -.55353364E+03 E0= -.55353364E+03  d E =-.553534E+03  mag=     2.0000
  13 F= -.55353160E+03 E0= -.55353160E+03  d E =-.553532E+03  mag=     2.0000
  14 F= -.55353092E+03 E0= -.55353092E+03  d E =-.553531E+03  mag=     2.0000
  15 F= -.55353249E+03 E0= -.55353249E+03  d E =-.553532E+03  mag=     2.0000
  16 F= -.55353336E+03 E0= -.55353336E+03  d E =-.553533E+03  mag=     2.0000
   1 F= -.55353423E+03 E0= -.55353423E+03  d E =-.217214E-25  mag=     2.0000

       N       E                     dE             d eps       ncg     rms          rms(c)
DAV:   1    -0.553534231241E+03   -0.55353E+03   -0.11545E-04   576   0.910E-02    0.305E-02
DAV:   2    -0.553534234472E+03   -0.32306E-05   -0.46683E-05   576   0.205E-02    0.282E-02
DAV:   3    -0.553534234455E+03    0.16749E-07   -0.11564E-05   576   0.978E-03
   1 F= -.55353423E+03 E0= -.55353423E+03  d E =-.217214E-25  mag=     2.0000

  free  energy   TOTEN  =      -553.53423445 eV
  energy  without entropy=     -553.53423445  energy(sigma->0) =     -553.53423445
```

It has 2 electrons more than the nominal charges would give. It started from PET-MAD's structure, with the bonds round one or two ions bent to hold the extra charge, slightly shaken. In 18 steps F fell by 0.85 eV, E0 ended at −553.5342 eV, and the largest force ended at 0.068 eV/Å. The cell's moment is 2.00 μB, against 0.00 without the defect. The relaxation and the second sampling of k took 77 min of wall time on 16 CPU cores.

Its atoms are Cl 1 to 36, Co 37 to 43 and Ga 44 to 61. These are the relaxed atoms nearest to the defect, and any others that moved far, with the moments that VASP found in their spheres.

| Atom | From the defect (Å) | Offset x, y, z (Å) | Moved (Å) | Moment (μB) |
|---|---|---|---|---|
| Co43 (the defect's) | 0.00 | 0.00 0.00 0.00 |  | 2.10 |
| Cl7 | 2.43 | −2.26 −0.70 0.56 | 0.05 | 0.01 |
| Cl17 | 2.44 | −0.79 2.13 −0.89 | 0.11 | 0.04 |
| Cl6 | 2.49 | 1.21 −2.16 0.28 | 0.50 | 0.01 |
| Cl15 | 2.53 | −0.35 −1.04 −2.29 | 0.17 | −0.01 |
| Cl3 | 2.56 | 0.10 0.34 2.54 | 0.10 | 0.03 |
| Co38 | 2.76 | −1.80 1.62 1.33 | 0.11 | 2.60 |
| Ga44 | 2.77 | 2.26 1.57 0.36 | 0.30 | 0.01 |
| Ga46 | 3.54 | −0.89 −2.77 2.02 | 0.19 | 0.00 |
| Co39 | 3.57 | −2.65 −1.73 −1.65 | 0.09 | −2.73 |
| Ga52 | 3.69 | 0.62 −3.17 −1.78 | 0.10 | 0.00 |
| Cl10 | 4.05 | 3.68 −0.43 1.64 | 0.17 | 0.00 |
| Cl9 | 4.06 | 2.54 1.65 −2.71 | 0.03 | 0.00 |
| Cl1 | 4.16 | −1.51 −3.79 −0.83 | 0.12 | −0.03 |

These pairs are much closer than any of their kind in the perfect crystal: Co–Co at 2.76 Å.

VASP's levels round the last filled one were these, in eV.

```
 spin component 1
 k-point     1 :       0.2300    0.2700    0.2920
  band No.  band energies     occupation
    270       0.9407      1.00000
    271       0.9552      1.00000
    272       1.0157      1.00000
    273       1.0898      1.00000
    274       1.2765      1.00000
    275       1.3691      1.00000
    276       3.8059      0.00000
    277       4.0334      0.00000
    278       4.1714      0.00000
    279       4.3240      0.00000
    280       4.3884      0.00000
    281       4.4764      0.00000
 spin component 2
 k-point     1 :       0.2300    0.2700    0.2920
  band No.  band energies     occupation
    268       0.9744      1.00000
    269       1.1256      1.00000
    270       1.3299      1.00000
    271       1.7970      1.00000
    272       1.9209      1.00000
    273       2.2911      1.00000
    274       3.5373      0.00000
    275       3.7521      0.00000
    276       4.1910      0.00000
    277       4.2949      0.00000
    278       4.3464      0.00000
    279       4.3882      0.00000
```

The mean potential at the atoms differs from the perfect cell's so that −0.113 eV is added to each, and the perfect cell's highest filled level, 1.169 eV, is taken away. The shares are from VASP's projections on the atoms.

| Spin | Band | Level (eV) | Filling | Atoms spanned | Largest shares |
|---|---|---|---|---|---|
| up | 275 | 0.09 | 1.00 | 9.8 | Co43 23%, Ga44 17%, Ga55 8% |
| up | 276 | 2.52 | 0.00 | 1.2 | Co39 93% |
| down | 271 | 0.51 | 1.00 | 1.2 | Co43 91% |
| down | 272 | 0.64 | 1.00 | 1.3 | Co43 88%, Ga44 3% |
| down | 273 | 1.01 | 1.00 | 1.7 | Co43 74%, Co38 18% |
| down | 274 | 2.25 | 0.00 | 1.8 | Co38 72%, Co43 19% |

VASP's potentials at the atoms were these, in eV.

```
       1 -96.6278       2 -96.5583       3 -96.9936       4 -96.4608       5 -96.5105
       6 -96.6482       7 -96.7544       8 -96.3896       9 -96.0381      10 -96.6676
      11 -97.2487      12 -97.3555      13 -96.4910      14 -97.1548      15 -96.7656
      16 -96.5477      17 -96.8901      18 -96.6156      19 -96.3426      20 -96.4797
      21 -96.7009      22 -96.3479      23 -96.4630      24 -95.9686      25 -96.1935
      26 -96.2133      27 -96.0953      28 -96.6424      29 -97.2325      30 -97.2945
      31 -96.5666      32 -97.2081      33 -96.1696      34 -96.5187      35 -96.4673
      36 -96.5520      37 -89.8344      38 -91.5247      39 -91.9995      40 -89.7067
      41 -92.1141      42 -91.7721      43 -89.4671      44 -72.3732      45 -73.6532
      46 -72.4329      47 -72.7951      48 -72.5070      49 -72.6628      50 -72.5587
      51 -72.4517      52 -72.5389      53 -72.1890      54 -73.6898      55 -71.8693
      56 -72.6889      57 -72.5152      58 -72.6466      59 -72.3852      60 -72.5491
      61 -72.2267
```

The point-charge model gives +0.154 eV for the images. Beyond 5.00 Å the 39 far atoms' potentials differ from the model's by −0.115 V, with a scatter of 0.065 V. So E_corr = 0.154 − (+1)(−0.115) = +0.269 eV.

E_defect − E_perfect = −553.5342 − (−539.6392) = −13.895 eV.

With the second sampling of k the same atoms gave this.

```
   1 F= -.55353707E+03 E0= -.55353707E+03  d E =-.708645E-15  mag=     2.0000
```

There the difference is −553.5371 − (−539.6419) = −13.895 eV. The error bar is √(0.000² + 0.065² + 0.006²), which is rounded to 0.07 eV.

Against the pure elements, with E_F = 0, E_f = −13.895 + (0.269) − (−11.253) + (+1)(1.166) = −1.21 ± 0.07 eV. It becomes −1.21 − (−0.64) = −0.57 eV when fixed by the rival phases.

##### Charge 0

VASP printed this energy after each step of the relaxation, in eV, and then these last iterations.

```
   1 F= -.54908878E+03 E0= -.54908364E+03  d E =-.102804E-01  mag=     2.0534
   2 F= -.54971828E+03 E0= -.54971268E+03  d E =-.549718E+03  mag=     1.9067
   3 F= -.54975356E+03 E0= -.54974801E+03  d E =-.549754E+03  mag=     1.8520
   4 F= -.54986017E+03 E0= -.54985475E+03  d E =-.549860E+03  mag=     1.7748
   5 F= -.54991957E+03 E0= -.54991433E+03  d E =-.549920E+03  mag=     1.7009
   6 F= -.54995228E+03 E0= -.54994755E+03  d E =-.549952E+03  mag=     1.5535
   7 F= -.54995062E+03 E0= -.54994651E+03  d E =-.549951E+03  mag=     1.4269
   8 F= -.54995830E+03 E0= -.54995434E+03  d E =-.549958E+03  mag=     1.4001
   9 F= -.54997868E+03 E0= -.54997559E+03  d E =-.549979E+03  mag=     1.2720
  10 F= -.55001873E+03 E0= -.55001668E+03  d E =-.550019E+03  mag=     1.1546
  11 F= -.54995172E+03 E0= -.54995172E+03  d E =-.549952E+03  mag=     1.0000
  12 F= -.55008111E+03 E0= -.55008111E+03  d E =-.550081E+03  mag=     1.0000
  13 F= -.55009150E+03 E0= -.55009150E+03  d E =-.550091E+03  mag=     1.0000
  14 F= -.55009883E+03 E0= -.55009883E+03  d E =-.550099E+03  mag=     1.0000
  15 F= -.55010309E+03 E0= -.55010309E+03  d E =-.550103E+03  mag=     1.0000
  16 F= -.55010499E+03 E0= -.55010499E+03  d E =-.550105E+03  mag=     1.0000
  17 F= -.55010741E+03 E0= -.55010741E+03  d E =-.550107E+03  mag=     1.0000
  18 F= -.55010883E+03 E0= -.55010883E+03  d E =-.550109E+03  mag=     1.0000
  19 F= -.55010764E+03 E0= -.55010764E+03  d E =-.550108E+03  mag=     1.0000
  20 F= -.55010739E+03 E0= -.55010739E+03  d E =-.550107E+03  mag=     1.0000
  21 F= -.55010960E+03 E0= -.55010960E+03  d E =-.550110E+03  mag=     1.0000
  22 F= -.55010799E+03 E0= -.55010799E+03  d E =-.550108E+03  mag=     1.0000
  23 F= -.55011219E+03 E0= -.55011219E+03  d E =-.550112E+03  mag=     1.0000
  24 F= -.55009258E+03 E0= -.55009258E+03  d E =-.550093E+03  mag=     1.0000
   1 F= -.55009508E+03 E0= -.55009508E+03  d E =-.268683E-14  mag=     1.0000
   1 F= -.55011514E+03 E0= -.55011514E+03  d E =-.499302E-20  mag=     1.0000

       N       E                     dE             d eps       ncg     rms          rms(c)
DAV:   1    -0.550115137261E+03   -0.55012E+03   -0.78907E-04   688   0.712E-02    0.489E-02
DAV:   2    -0.550115144432E+03   -0.71712E-05   -0.10451E-04   640   0.371E-02    0.470E-02
DAV:   3    -0.550115144617E+03   -0.18471E-06   -0.36757E-05   624   0.199E-02
   1 F= -.55011514E+03 E0= -.55011514E+03  d E =-.499302E-20  mag=     1.0000

  free  energy   TOTEN  =      -550.11514462 eV
  energy  without entropy=     -550.11514462  energy(sigma->0) =     -550.11514462
```

It has 3 electrons more than the nominal charges would give. It started from PET-MAD's structure, with the bonds round one or two ions bent to hold the extra charge, slightly shaken. In 26 steps F fell by 1.03 eV, E0 ended at −550.1151 eV, and the largest force ended at 0.087 eV/Å. The cell's moment is 1.00 μB, against 0.00 without the defect. The relaxation and the second sampling of k took 182 min of wall time on 16 CPU cores.

Its atoms are Cl 1 to 36, Co 37 to 43 and Ga 44 to 61. These are the relaxed atoms nearest to the defect, and any others that moved far, with the moments that VASP found in their spheres.

| Atom | From the defect (Å) | Offset x, y, z (Å) | Moved (Å) | Moment (μB) |
|---|---|---|---|---|
| Co43 (the defect's) | 0.00 | 0.00 0.00 0.00 |  | 1.93 |
| Cl7 | 2.44 | −2.27 −0.70 0.56 | 0.07 | −0.02 |
| Cl6 | 2.49 | 1.19 −2.17 0.30 | 0.48 | 0.01 |
| Cl15 | 2.51 | −0.34 −1.02 −2.27 | 0.17 | −0.01 |
| Cl17 | 2.52 | −0.86 2.18 −0.93 | 0.12 | 0.01 |
| Ga44 | 2.54 | 2.02 1.47 0.49 | 0.30 | 0.00 |
| Cl3 | 2.68 | 0.08 0.22 2.67 | 0.24 | 0.02 |
| Co38 | 2.82 | −1.83 1.65 1.38 | 0.12 | 1.96 |
| Ga46 | 3.43 | −0.94 −2.63 2.00 | 0.17 | 0.00 |
| Co39 | 3.56 | −2.66 −1.70 −1.64 | 0.10 | −2.72 |
| Ga52 | 3.67 | 0.62 −3.16 −1.77 | 0.11 | 0.00 |
| Cl9 | 3.99 | 2.54 1.64 −2.61 | 0.06 | 0.00 |
| Cl10 | 4.05 | 3.65 −0.42 1.70 | 0.17 | 0.00 |
| Cl1 | 4.16 | −1.53 −3.78 −0.84 | 0.14 | −0.03 |

These pairs are much closer than any of their kind in the perfect crystal: Co–Co at 2.82 Å.

VASP's levels round the last filled one were these, in eV.

```
 spin component 1
 k-point     1 :       0.2300    0.2700    0.2920
  band No.  band energies     occupation
    270       1.6023      1.00000
    271       1.6883      1.00000
    272       1.8952      1.00000
    273       2.0525      1.00000
    274       2.1002      1.00000
    275       2.2331      1.00000
    276       3.7809      0.00000
    277       3.9040      0.00000
    278       4.2396      0.00000
    279       4.3555      0.00000
    280       4.3988      0.00000
    281       4.4537      0.00000
 spin component 2
 k-point     1 :       0.2300    0.2700    0.2920
  band No.  band energies     occupation
    269       2.1708      1.00000
    270       2.3281      1.00000
    271       2.4418      1.00000
    272       3.0227      1.00000
    273       3.1087      1.00000
    274       3.2951      1.00000
    275       3.7193      0.00000
    276       4.1791      0.00000
    277       4.2928      0.00000
    278       4.3341      0.00000
    279       4.3901      0.00000
    280       4.5012      0.00000
```

The mean potential at the atoms differs from the perfect cell's so that −0.160 eV is added to each, and the perfect cell's highest filled level, 1.169 eV, is taken away. The shares are from VASP's projections on the atoms.

| Spin | Band | Level (eV) | Filling | Atoms spanned | Largest shares |
|---|---|---|---|---|---|
| up | 270 | 0.27 | 1.00 | 2.6 | Co38 61%, Co43 13%, Cl34 8% |
| up | 271 | 0.36 | 1.00 | 3.9 | Co43 45%, Co38 17%, Ga44 12% |
| up | 272 | 0.57 | 1.00 | 2.3 | Co38 65%, Co43 6%, Cl17 6% |
| up | 273 | 0.72 | 1.00 | 1.3 | Co38 89%, Co43 4% |
| up | 274 | 0.77 | 1.00 | 1.2 | Co38 92% |
| up | 275 | 0.90 | 1.00 | 1.6 | Co38 77%, Co43 16% |
| up | 276 | 2.45 | 0.00 | 1.2 | Co39 91% |
| down | 269 | 0.84 | 1.00 | 1.6 | Co43 78%, Co38 16% |
| down | 270 | 1.00 | 1.00 | 1.2 | Co43 92% |
| down | 271 | 1.11 | 1.00 | 1.4 | Co43 85%, Ga44 5%, Co38 3% |
| down | 272 | 1.69 | 1.00 | 1.1 | Co38 95% |
| down | 273 | 1.78 | 1.00 | 1.2 | Co38 91%, Co43 4% |
| down | 274 | 1.97 | 1.00 | 1.6 | Co38 77%, Co43 17% |
| down | 275 | 2.39 | 0.00 | 1.2 | Co41 93% |

E_defect − E_perfect = −550.1151 − (−539.6392) = −10.476 eV.

With the second sampling of k the same atoms gave this.

```
   1 F= -.55014528E+03 E0= -.55014528E+03  d E =-.365247E-15  mag=     1.0000
```

There the difference is −550.1453 − (−539.6419) = −10.503 eV. The error bar is √(0.027² + 0.021²), which is rounded to 0.04 eV.

Against the pure elements, with E_F = 0, E_f = −10.476 − (−11.253) = 0.78 ± 0.04 eV. It becomes 0.78 − (−0.64) = 1.41 eV when fixed by the rival phases.

##### Charge −1

VASP printed this energy after each step of the relaxation, in eV, and then these last iterations.

```
   1 F= -.54480088E+03 E0= -.54479499E+03  d E =-.117652E-01  mag=     1.5493
   2 F= -.54616474E+03 E0= -.54615910E+03  d E =-.546165E+03  mag=     1.0230
   3 F= -.54643719E+03 E0= -.54643158E+03  d E =-.546437E+03  mag=     0.9170
   4 F= -.54649169E+03 E0= -.54648612E+03  d E =-.546492E+03  mag=     0.8748
   5 F= -.54652465E+03 E0= -.54651915E+03  d E =-.546525E+03  mag=     0.8208
   6 F= -.54655021E+03 E0= -.54654504E+03  d E =-.546550E+03  mag=     0.6759
   7 F= -.54655897E+03 E0= -.54655386E+03  d E =-.546559E+03  mag=     0.6564
   8 F= -.54656225E+03 E0= -.54655718E+03  d E =-.546562E+03  mag=     0.6417
   9 F= -.54656515E+03 E0= -.54656028E+03  d E =-.546565E+03  mag=     0.5895
  10 F= -.54657474E+03 E0= -.54657006E+03  d E =-.546575E+03  mag=     0.5411
  11 F= -.54656478E+03 E0= -.54656078E+03  d E =-.546565E+03  mag=     0.4056
  12 F= -.54658816E+03 E0= -.54658433E+03  d E =-.546588E+03  mag=     0.3793
  13 F= -.54658025E+03 E0= -.54657661E+03  d E =-.546580E+03  mag=     0.3496
  14 F= -.54659539E+03 E0= -.54659201E+03  d E =-.546595E+03  mag=     0.3115
  15 F= -.54659973E+03 E0= -.54659973E+03  d E =-.546600E+03  mag=     0.0000
  16 F= -.54661819E+03 E0= -.54661819E+03  d E =-.546618E+03  mag=     0.0000
  17 F= -.54661943E+03 E0= -.54661943E+03  d E =-.546619E+03  mag=     0.0000
  18 F= -.54663102E+03 E0= -.54663102E+03  d E =-.546631E+03  mag=     0.0000
  19 F= -.54663490E+03 E0= -.54663490E+03  d E =-.546635E+03  mag=     0.0000
  20 F= -.54663895E+03 E0= -.54663895E+03  d E =-.546639E+03  mag=     0.0000
  21 F= -.54663218E+03 E0= -.54663218E+03  d E =-.546632E+03  mag=     0.0000
  22 F= -.54663982E+03 E0= -.54663982E+03  d E =-.546640E+03  mag=     0.0000
  23 F= -.54663283E+03 E0= -.54663283E+03  d E =-.546633E+03  mag=     0.0000
  24 F= -.54664738E+03 E0= -.54664738E+03  d E =-.546647E+03  mag=     0.0000
  25 F= -.54664263E+03 E0= -.54664263E+03  d E =-.546643E+03  mag=     0.0000
  26 F= -.54664845E+03 E0= -.54664845E+03  d E =-.546648E+03  mag=     0.0000
  27 F= -.54662097E+03 E0= -.54662097E+03  d E =-.546621E+03  mag=     0.0000
  28 F= -.54665028E+03 E0= -.54665028E+03  d E =-.546650E+03  mag=     0.0000
  29 F= -.54665182E+03 E0= -.54665182E+03  d E =-.546652E+03  mag=     0.0000
  30 F= -.54664961E+03 E0= -.54664961E+03  d E =-.546650E+03  mag=     0.0000
  31 F= -.54665302E+03 E0= -.54665302E+03  d E =-.546653E+03  mag=     0.0000
   1 F= -.54665315E+03 E0= -.54665315E+03  d E =-.543275E-32  mag=     0.0000

       N       E                     dE             d eps       ncg     rms          rms(c)
DAV:   1    -0.546653149027E+03   -0.54665E+03   -0.17517E-05   688   0.111E-02    0.138E-02
DAV:   2    -0.546653149419E+03   -0.39247E-06   -0.75618E-06   688   0.671E-03    0.127E-02
DAV:   3    -0.546653149442E+03   -0.22745E-07   -0.19793E-06   664   0.296E-03
   1 F= -.54665315E+03 E0= -.54665315E+03  d E =-.543275E-32  mag=     0.0000

  free  energy   TOTEN  =      -546.65314944 eV
  energy  without entropy=     -546.65314944  energy(sigma->0) =     -546.65314944
```

It has 4 electrons more than the nominal charges would give. It started from PET-MAD's structure, with the bonds round one or two ions bent to hold the extra charge, slightly shaken. In 32 steps F fell by 1.85 eV, E0 ended at −546.6531 eV, and the largest force ended at 0.039 eV/Å. The cell's moment is 0.00 μB, against 0.00 without the defect. The relaxation and the second sampling of k took 110 min of wall time on 16 CPU cores.

Its atoms are Cl 1 to 36, Co 37 to 43 and Ga 44 to 61. These are the relaxed atoms nearest to the defect, and any others that moved far, with the moments that VASP found in their spheres.

| Atom | From the defect (Å) | Offset x, y, z (Å) | Moved (Å) | Moment (μB) |
|---|---|---|---|---|
| Co43 (the defect's) | 0.00 | 0.00 0.00 0.00 |  | 1.93 |
| Cl7 | 2.49 | −2.32 −0.75 0.51 | 0.12 | −0.02 |
| Cl17 | 2.52 | −0.91 2.13 −0.98 | 0.20 | 0.01 |
| Cl6 | 2.54 | 1.08 −2.28 0.29 | 0.46 | 0.01 |
| Ga44 | 2.55 | 2.16 1.29 0.38 | 0.48 | 0.01 |
| Cl15 | 2.57 | −0.41 −1.09 −2.29 | 0.20 | −0.02 |
| Cl3 | 2.64 | −0.01 0.13 2.64 | 0.25 | 0.01 |
| Co38 | 2.81 | −1.87 1.63 1.32 | 0.23 | 1.95 |
| Ga46 | 3.52 | −1.10 −2.77 1.87 | 0.15 | 0.00 |
| Co39 | 3.67 | −2.76 −1.76 −1.66 | 0.09 | −2.72 |
| Ga52 | 3.73 | 0.49 −3.24 −1.79 | 0.11 | 0.00 |
| Cl9 | 3.98 | 2.45 1.57 −2.72 | 0.07 | 0.00 |
| Cl10 | 4.06 | 3.64 −0.59 1.70 | 0.31 | 0.00 |
| Cl1 | 4.27 | −1.66 −3.83 −0.86 | 0.15 | −0.03 |
| Ga53 | 7.64 | −2.55 −7.19 0.49 | 0.59 | 0.00 |

These pairs are much closer than any of their kind in the perfect crystal: Co–Co at 2.81 Å.

VASP's levels round the last filled one were these, in eV.

```
 spin component 1
 k-point     1 :       0.2300    0.2700    0.2920
  band No.  band energies     occupation
    270       2.0413      1.00000
    271       2.0606      1.00000
    272       2.1026      1.00000
    273       2.1454      1.00000
    274       2.2263      1.00000
    275       2.2371      1.00000
    276       3.7344      0.00000
    277       3.9281      0.00000
    278       4.2339      0.00000
    279       4.3419      0.00000
    280       4.3635      0.00000
    281       4.4841      0.00000
 spin component 2
 k-point     1 :       0.2300    0.2700    0.2920
  band No.  band energies     occupation
    270       3.0000      1.00000
    271       3.0575      1.00000
    272       3.0988      1.00000
    273       3.1561      1.00000
    274       3.2087      1.00000
    275       3.2822      1.00000
    276       4.2401      0.00000
    277       4.3617      0.00000
    278       4.4463      0.00000
    279       4.5134      0.00000
    280       4.7949      0.00000
    281       4.8383      0.00000
```

The mean potential at the atoms differs from the perfect cell's so that −0.219 eV is added to each, and the perfect cell's highest filled level, 1.169 eV, is taken away. The shares are from VASP's projections on the atoms.

| Spin | Band | Level (eV) | Filling | Atoms spanned | Largest shares |
|---|---|---|---|---|---|
| up | 270 | 0.65 | 1.00 | 1.5 | Co38 81%, Co41 9%, Co43 3% |
| up | 271 | 0.67 | 1.00 | 1.4 | Co41 85%, Co38 7% |
| up | 272 | 0.71 | 1.00 | 1.3 | Co38 86%, Co43 4%, Co41 3% |
| up | 273 | 0.76 | 1.00 | 1.2 | Co41 92% |
| up | 274 | 0.84 | 1.00 | 1.8 | Co38 72%, Co43 18%, Co41 3% |
| up | 275 | 0.85 | 1.00 | 1.2 | Co41 90% |
| up | 276 | 2.35 | 0.00 | 1.1 | Co39 93% |
| down | 270 | 1.61 | 1.00 | 1.1 | Co38 94% |
| down | 271 | 1.67 | 1.00 | 1.1 | Co41 94% |
| down | 272 | 1.71 | 1.00 | 1.3 | Co38 89%, Co43 4%, Co41 3% |
| down | 273 | 1.77 | 1.00 | 1.1 | Co41 93% |
| down | 274 | 1.82 | 1.00 | 1.2 | Co41 93% |
| down | 275 | 1.89 | 1.00 | 1.8 | Co38 73%, Co43 19% |
| down | 276 | 2.85 | 0.00 | 8.1 | Co37 29%, Ga47 14%, Ga50 8% |

VASP's potentials at the atoms were these, in eV.

```
       1 -96.7032       2 -96.6747       3 -96.8698       4 -96.5398       5 -96.6180
       6 -96.6828       7 -96.6237       8 -96.3951       9 -96.0930      10 -96.8317
      11 -97.3497      12 -97.3787      13 -96.4593      14 -97.1912      15 -96.7532
      16 -96.4057      17 -96.5626      18 -96.3553      19 -96.5081      20 -96.6430
      21 -96.7643      22 -96.4023      23 -96.5860      24 -96.1352      25 -96.0754
      26 -96.3487      27 -96.0063      28 -96.7526      29 -97.3243      30 -97.3558
      31 -96.4650      32 -97.1214      33 -96.3304      34 -96.1973      35 -96.3641
      36 -96.4388      37 -89.8191      38 -88.0638      39 -92.0447      40 -89.7555
      41 -87.9926      42 -91.8519      43 -88.7079      44 -72.3957      45 -73.7899
      46 -72.3574      47 -72.7763      48 -72.6362      49 -72.7472      50 -72.4720
      51 -72.5075      52 -72.6055      53 -72.2432      54 -73.7687      55 -71.9706
      56 -72.7338      57 -72.6350      58 -72.7222      59 -72.4232      60 -72.4991
      61 -72.3952
```

Co41, 7.5 Å away, lies 4.2 V from the far atoms' median, and its moment has gone from 2.73 to 1.95 μB, so it holds a carrier. So the alignment leaves out Cl16, Cl18, Cl21, Cl25, Cl31, Cl35 and Co41.

The point-charge model gives +0.154 eV for the images. Beyond 5.00 Å the 31 remaining far atoms' potentials differ from the model's by −0.159 V, with a scatter of 0.085 V. So E_corr = 0.154 − (−1)(−0.159) = −0.005 eV.

E_defect − E_perfect = −546.6531 − (−539.6392) = −7.014 eV.

With the second sampling of k the same atoms gave this.

```
   1 F= -.54669237E+03 E0= -.54669237E+03  d E =-.125631E-23  mag=     0.0000
```

There the difference is −546.6924 − (−539.6419) = −7.050 eV. The error bar is √(0.036² + 0.085² + 0.006²), which is rounded to 0.09 eV.

Against the pure elements, with E_F = 0, E_f = −7.014 + (−0.005) − (−11.253) + (−1)(1.166) = 3.07 ± 0.09 eV. It becomes 3.07 − (−0.64) = 3.70 eV when fixed by the rival phases.

##### Its transition levels

Its lowest states cross where E_F = (−2.27 − (−2.94))/1 = 0.67 eV, from +3 to +2, E_F = (−1.21 − (−2.27))/1 = 1.06 eV, from +2 to +1, E_F = (0.78 − (−1.21))/1 = 1.98 eV, from +1 to 0 and E_F = (3.07 − (0.78))/1 = 2.29 eV, from 0 to −1.

#### The Co-on-Ga antisite, on site Ga3

##### Charge +2

VASP printed this energy after each step of the relaxation, in eV, and then these last iterations.

```
   1 F= -.54159396E+03 E0= -.54159392E+03  d E =-.780237E-04  mag=     2.0009
   1 F= -.54257866E+03 E0= -.54257864E+03  d E =-.542579E+03  mag=     2.0007
   2 F= -.54315422E+03 E0= -.54315422E+03  d E =-.543154E+03  mag=     2.0000
   3 F= -.54356444E+03 E0= -.54356444E+03  d E =-.543564E+03  mag=     2.0000
   4 F= -.54358155E+03 E0= -.54358155E+03  d E =-.543582E+03  mag=     2.0000
   5 F= -.54379734E+03 E0= -.54379734E+03  d E =-.543797E+03  mag=     2.0000
   6 F= -.54390544E+03 E0= -.54390544E+03  d E =-.543905E+03  mag=     2.0000
   7 F= -.54395823E+03 E0= -.54395823E+03  d E =-.543958E+03  mag=     2.0000
   8 F= -.54397960E+03 E0= -.54397960E+03  d E =-.543980E+03  mag=     2.0000
   9 F= -.54403463E+03 E0= -.54403463E+03  d E =-.544035E+03  mag=     2.0000
  10 F= -.54412067E+03 E0= -.54412067E+03  d E =-.544121E+03  mag=     2.0000
  11 F= -.54421001E+03 E0= -.54421001E+03  d E =-.544210E+03  mag=     2.0000
  12 F= -.54423986E+03 E0= -.54423986E+03  d E =-.544240E+03  mag=     2.0000
  13 F= -.54423242E+03 E0= -.54423242E+03  d E =-.544232E+03  mag=     2.0000
  14 F= -.54426800E+03 E0= -.54426800E+03  d E =-.544268E+03  mag=     2.0000
  15 F= -.54424962E+03 E0= -.54424962E+03  d E =-.544250E+03  mag=     2.0000
  16 F= -.54427199E+03 E0= -.54427199E+03  d E =-.544272E+03  mag=     2.0000
  17 F= -.54426314E+03 E0= -.54426314E+03  d E =-.544263E+03  mag=     2.0000
  18 F= -.54430685E+03 E0= -.54430685E+03  d E =-.544307E+03  mag=     2.0000
  19 F= -.54425572E+03 E0= -.54425572E+03  d E =-.544256E+03  mag=     2.0000
  20 F= -.54430974E+03 E0= -.54430974E+03  d E =-.544310E+03  mag=     2.0000
  21 F= -.54431541E+03 E0= -.54431541E+03  d E =-.544315E+03  mag=     2.0000
  22 F= -.54431604E+03 E0= -.54431604E+03  d E =-.544316E+03  mag=     2.0000
  23 F= -.54431592E+03 E0= -.54431592E+03  d E =-.544316E+03  mag=     2.0000
  24 F= -.54432255E+03 E0= -.54432255E+03  d E =-.544323E+03  mag=     2.0000
  25 F= -.54431964E+03 E0= -.54431964E+03  d E =-.544320E+03  mag=     2.0000
  26 F= -.54430106E+03 E0= -.54430106E+03  d E =-.544301E+03  mag=     2.0000
  27 F= -.54428325E+03 E0= -.54428325E+03  d E =-.544283E+03  mag=     2.0000
  28 F= -.54430509E+03 E0= -.54430509E+03  d E =-.544305E+03  mag=     2.0000
  29 F= -.54417194E+03 E0= -.54417194E+03  d E =-.544172E+03  mag=     2.0000
  30 F= -.54431906E+03 E0= -.54431906E+03  d E =-.544319E+03  mag=     2.0000
  31 F= -.54432251E+03 E0= -.54432251E+03  d E =-.544323E+03  mag=     2.0000
   1 F= -.54440526E+03 E0= -.54440526E+03  d E =-.209214E-15  mag=     2.0000
   1 F= -.54422170E+03 E0= -.54422170E+03  d E =-.124065E-15  mag=     2.0000
   1 F= -.54442593E+03 E0= -.54442593E+03  d E =-.957603E-16  mag=     2.0000
   1 F= -.54446084E+03 E0= -.54446084E+03  d E =-.116292E-11  mag=     2.0000
   1 F= -.54449552E+03 E0= -.54449552E+03  d E =-.607842E-15  mag=     2.0000
   1 F= -.54451672E+03 E0= -.54451672E+03  d E =-.484615E-27  mag=     2.0000
   1 F= -.54452393E+03 E0= -.54452393E+03  d E =-.367647E-25  mag=     2.0000
   1 F= -.54453547E+03 E0= -.54453547E+03  d E =-.606645E-19  mag=     2.0000
   1 F= -.54453985E+03 E0= -.54453985E+03  d E =-.114141E-25  mag=     2.0000
   1 F= -.54455004E+03 E0= -.54455004E+03  d E =-.929736E-26  mag=     2.0000
   1 F= -.54453564E+03 E0= -.54453564E+03  d E =-.717528E-12  mag=     2.0000
   1 F= -.54456645E+03 E0= -.54456645E+03  d E =-.463457E-11  mag=     2.0000
   1 F= -.54457113E+03 E0= -.54457113E+03  d E =-.445017E-23  mag=     2.0000
   1 F= -.54457622E+03 E0= -.54457622E+03  d E =-.802705E-11  mag=     2.0000
   1 F= -.54458123E+03 E0= -.54458123E+03  d E =-.718469E-13  mag=     2.0000
   1 F= -.54458640E+03 E0= -.54458640E+03  d E =-.681188E-12  mag=     2.0000
   1 F= -.54458731E+03 E0= -.54458731E+03  d E =-.256157E-26  mag=     2.0000

       N       E                     dE             d eps       ncg     rms          rms(c)
DAV:   1    -0.544587353734E+03   -0.54459E+03   -0.15043E-03   696   0.144E-01    0.136E-01
DAV:   2    -0.544587339204E+03    0.14530E-04   -0.20711E-04   624   0.475E-02    0.125E-01
DAV:   3    -0.544587309842E+03    0.29362E-04   -0.63064E-05   560   0.248E-02
   1 F= -.54458731E+03 E0= -.54458731E+03  d E =-.256157E-26  mag=     2.0000

  free  energy   TOTEN  =      -544.58730984 eV
  energy  without entropy=     -544.58730984  energy(sigma->0) =     -544.58730984
```

At this charge every ion could keep its nominal one. It started from the perfect crystal's positions, slightly shaken. In 49 steps F fell by 2.99 eV, E0 ended at −544.5873 eV, and the largest force ended at 0.071 eV/Å. The cell's moment is 2.00 μB, against 0.00 without the defect. The relaxation and the second sampling of k took 201 min of wall time on 16 CPU cores.

Its atoms are Cl 1 to 36, Co 37 to 43 and Ga 44 to 60. These are the relaxed atoms nearest to the defect, and any others that moved far, with the moments that VASP found in their spheres.

| Atom | From the defect (Å) | Offset x, y, z (Å) | Moved (Å) | Moment (μB) |
|---|---|---|---|---|
| Co40 (the defect's) | 0.00 | 0.00 0.00 0.00 | 0.88 | 2.71 |
| Cl22 | 2.23 | −0.33 −1.64 1.47 | 1.26 | 0.05 |
| Cl6 | 2.30 | 2.20 0.16 −0.63 | 0.22 | 0.05 |
| Cl7 | 2.32 | −1.18 1.96 −0.40 | 0.14 | 0.03 |
| Cl1 | 2.36 | −0.60 −1.00 −2.05 | 0.27 | 0.02 |
| Ga51 | 3.38 | 1.75 −0.29 −2.88 | 0.18 | 0.00 |
| Co39 | 3.41 | −1.57 1.20 −2.79 | 0.21 | −2.73 |
| Ga52 | 3.71 | −0.70 −3.60 −0.55 | 0.44 | 0.00 |
| Cl3 | 3.76 | 1.20 3.25 1.47 | 0.03 | 0.02 |
| Cl15 | 3.78 | 0.78 1.74 −3.26 | 0.14 | −0.03 |
| Cl12 | 4.06 | −2.68 0.76 2.95 | 0.09 | 0.00 |
| Cl34 | 4.24 | 2.38 −3.43 −0.77 | 0.08 | 0.03 |
| Cl2 | 4.31 | −3.78 0.52 −2.00 | 0.28 | −0.03 |
| Cl14 | 4.31 | 3.27 −0.27 2.80 | 0.12 | 0.00 |
| Cl20 | 5.64 | 5.25 0.60 −1.97 | 0.37 | −0.03 |
| Ga57 | 5.78 | −2.17 −4.19 3.35 | 0.44 | 0.00 |
| Cl29 | 6.45 | −0.05 −5.21 3.81 | 0.33 | 0.00 |
| Cl19 | 8.24 | 3.22 7.40 −1.67 | 0.31 | −0.09 |
| Ga54 | 9.09 | −9.09 −0.10 0.22 | 0.67 | −0.39 |

VASP's levels round the last filled one were these, in eV.

```
 spin component 1
 k-point     1 :       0.2300    0.2700    0.2920
  band No.  band energies     occupation
    263       0.5701      1.00000
    264       0.6429      1.00000
    265       0.6971      1.00000
    266       0.7698      1.00000
    267       0.8809      1.00000
    268       0.9555      1.00000
    269       2.8312      0.00000
    270       3.6050      0.00000
    271       3.6480      0.00000
    272       4.0167      0.00000
    273       4.1373      0.00000
    274       4.2328      0.00000
 spin component 2
 k-point     1 :       0.2300    0.2700    0.2920
  band No.  band energies     occupation
    261       0.6705      1.00000
    262       0.7078      1.00000
    263       0.8292      1.00000
    264       0.9435      1.00000
    265       0.9700      1.00000
    266       1.4230      1.00000
    267       3.5211      0.00000
    268       3.5648      0.00000
    269       3.7324      0.00000
    270       3.8961      0.00000
    271       3.9675      0.00000
    272       4.0630      0.00000
```

The mean potential at the atoms differs from the perfect cell's so that +0.085 eV is added to each, and the perfect cell's highest filled level, 1.169 eV, is taken away. The shares are from VASP's projections on the atoms.

| Spin | Band | Level (eV) | Filling | Atoms spanned | Largest shares |
|---|---|---|---|---|---|
| up | 268 | −0.13 | 1.00 | 9.2 | Ga44 27%, Cl4 11%, Cl9 7% |
| up | 269 | 1.75 | 0.00 | 3.2 | Ga54 53%, Cl25 12%, Cl24 11% |
| down | 266 | 0.34 | 1.00 | 3.9 | Ga54 46%, Cl25 13%, Cl24 12% |
| down | 267 | 2.44 | 0.00 | 1.8 | Co42 74%, Co38 12% |

But the nominal charges don't describe this state. The lowest empty orbital is led by Ga54, where an electron's potential energy has changed by −1.0 eV, so that ion has been oxidised.

VASP's potentials at the atoms were these, in eV.

```
       1 -97.1660       2 -96.6693       3 -96.8146       4 -96.3986       5 -96.6776
       6 -96.7612       7 -96.7703       8 -96.5877       9 -96.1399      10 -96.6515
      11 -97.2642      12 -97.4235      13 -96.6471      14 -97.1955      15 -96.5818
      16 -96.6282      17 -96.6341      18 -96.7781      19 -97.1587      20 -96.6508
      21 -97.2357      22 -96.0757      23 -96.6882      24 -97.1351      25 -97.0410
      26 -96.3544      27 -96.2297      28 -96.6064      29 -97.6110      30 -97.3475
      31 -96.7548      32 -97.0613      33 -96.7529      34 -96.7427      35 -96.5797
      36 -96.6965      37 -90.0996      38 -92.3162      39 -92.1685      40 -92.0686
      41 -89.9221      42 -92.3800      43 -92.1949      44 -72.1672      45 -73.6463
      46 -72.9098      47 -72.6590      48 -72.7110      49 -72.6808      50 -72.5782
      51 -72.7130      52 -72.2546      53 -73.7003      54 -73.1713      55 -72.8319
      56 -72.7149      57 -73.1423      58 -72.5211      59 -72.7373      60 -72.8040
```

The point-charge model gives +0.614 eV for the images. Beyond 5.00 Å the 44 far atoms' potentials differ from the model's by +0.184 V, with a scatter of 0.310 V. So E_corr = 0.614 − (+2)(0.184) = +0.247 eV.

E_defect − E_perfect = −544.5873 − (−539.6392) = −4.948 eV.

With the second sampling of k the same atoms gave this.

```
   1 F= -.54456128E+03 E0= -.54456128E+03  d E =-.226800E-20  mag=     2.0000
```

There the difference is −544.5613 − (−539.6419) = −4.919 eV. The error bar is √(0.029² + 0.620² + 0.003²), which is rounded to 0.62 eV.

Against the pure elements, with E_F = 0, E_f = −4.948 + (0.247) + (−11.032) − (−11.253) + (+2)(1.166) = −2.15 ± 0.62 eV. It becomes −2.15 + (0.05) − (−0.64) = −1.46 eV when fixed by the rival phases.

##### Charge +1, from the atoms of charge 0

VASP printed this energy after each step of the relaxation, in eV, and then these last iterations.

```
   1 F= -.54210326E+03 E0= -.54210326E+03  d E =-.196961E-27  mag=     2.9969
   2 F= -.54241297E+03 E0= -.54241297E+03  d E =-.542413E+03  mag=     3.0000
   3 F= -.54245635E+03 E0= -.54245635E+03  d E =-.542456E+03  mag=     3.0000
   4 F= -.54248047E+03 E0= -.54248047E+03  d E =-.542480E+03  mag=     3.0000
   5 F= -.54251499E+03 E0= -.54251499E+03  d E =-.542515E+03  mag=     3.0000
   6 F= -.54253616E+03 E0= -.54253616E+03  d E =-.542536E+03  mag=     3.0000
   7 F= -.54256468E+03 E0= -.54256468E+03  d E =-.542565E+03  mag=     3.0000
   8 F= -.54260557E+03 E0= -.54260557E+03  d E =-.542606E+03  mag=     3.0000
   9 F= -.54263153E+03 E0= -.54263153E+03  d E =-.542632E+03  mag=     3.0000
  10 F= -.54265552E+03 E0= -.54265552E+03  d E =-.542656E+03  mag=     3.0000
  11 F= -.54266908E+03 E0= -.54266908E+03  d E =-.542669E+03  mag=     3.0000
  12 F= -.54267752E+03 E0= -.54267752E+03  d E =-.542678E+03  mag=     3.0000
  13 F= -.54268355E+03 E0= -.54268355E+03  d E =-.542684E+03  mag=     3.0000
  14 F= -.54269417E+03 E0= -.54269417E+03  d E =-.542694E+03  mag=     3.0000
  15 F= -.54270304E+03 E0= -.54270304E+03  d E =-.542703E+03  mag=     3.0000
  16 F= -.54269233E+03 E0= -.54269233E+03  d E =-.542692E+03  mag=     3.0000
  17 F= -.54272012E+03 E0= -.54272012E+03  d E =-.542720E+03  mag=     3.0000
  18 F= -.54273047E+03 E0= -.54273047E+03  d E =-.542730E+03  mag=     3.0000
  19 F= -.54274179E+03 E0= -.54274179E+03  d E =-.542742E+03  mag=     3.0000
  20 F= -.54275419E+03 E0= -.54275419E+03  d E =-.542754E+03  mag=     3.0000
  21 F= -.54276222E+03 E0= -.54276222E+03  d E =-.542762E+03  mag=     3.0000
  22 F= -.54276505E+03 E0= -.54276505E+03  d E =-.542765E+03  mag=     3.0000
  23 F= -.54276708E+03 E0= -.54276708E+03  d E =-.542767E+03  mag=     3.0000
   1 F= -.54276879E+03 E0= -.54276879E+03  d E =-.675790E-11  mag=     3.0000

       N       E                     dE             d eps       ncg     rms          rms(c)
DAV:   1    -0.542768784036E+03   -0.54277E+03   -0.17480E-04   696   0.820E-02    0.415E-02
DAV:   2    -0.542768797580E+03   -0.13543E-04   -0.35526E-04   720   0.821E-02    0.376E-02
DAV:   3    -0.542768788229E+03    0.93504E-05   -0.71507E-05   640   0.396E-02    0.157E-02
DAV:   4    -0.542768789673E+03   -0.14437E-05   -0.18411E-05   608   0.110E-02
   1 F= -.54276879E+03 E0= -.54276879E+03  d E =-.675790E-11  mag=     3.0000

  free  energy   TOTEN  =      -542.76878967 eV
  energy  without entropy=     -542.76878967  energy(sigma->0) =     -542.76878967
```

It has 1 electron more than the nominal charges would give. It started from an earlier relaxed structure of charge 0, whose atoms had ended in other places. In 24 steps F fell by 0.67 eV, E0 ended at −542.7688 eV, and the largest force ended at 0.019 eV/Å. The cell's moment is 3.00 μB, against 0.00 without the defect. The relaxation and the second sampling of k took 92 min of wall time on 16 CPU cores.

Its atoms are Cl 1 to 36, Co 37 to 43 and Ga 44 to 60. These are the relaxed atoms nearest to the defect, and any others that moved far, with the moments that VASP found in their spheres.

| Atom | From the defect (Å) | Offset x, y, z (Å) | Moved (Å) | Moment (μB) |
|---|---|---|---|---|
| Co40 (the defect's) | 0.00 | 0.00 0.00 0.00 | 2.25 | 2.71 |
| Cl6 | 2.27 | 0.91 −2.08 0.06 | 0.68 | 0.05 |
| Cl7 | 2.30 | −2.29 0.19 −0.02 | 0.19 | 0.03 |
| Cl15 | 2.31 | 0.52 0.17 −2.25 | 1.09 | 0.04 |
| Cl3 | 2.36 | −0.06 1.46 1.85 | 0.18 | 0.05 |
| Ga51 | 3.29 | 0.72 −2.21 −2.32 | 0.16 | 0.00 |
| Cl10 | 3.41 | 3.20 0.57 1.03 | 0.29 | 0.00 |
| Co38 | 3.49 | −1.99 2.75 0.79 | 0.13 | 2.73 |
| Cl17 | 3.59 | −0.88 3.20 −1.35 | 0.10 | 0.03 |
| Co39 | 3.70 | −2.92 −0.63 −2.18 | 0.28 | −2.71 |
| Ga44 | 3.71 | 2.15 2.99 −0.48 | 0.40 | 0.00 |
| Cl1 | 3.73 | −1.63 −2.58 −2.15 | 0.87 | −0.03 |
| Cl14 | 4.39 | 2.06 −1.92 3.37 | 0.17 | 0.00 |
| Ga45 | 4.50 | 3.32 −0.12 3.04 | 0.06 | 0.00 |
| Cl8 | 4.74 | −3.03 1.34 −3.38 | 0.42 | −0.03 |
| Cl32 | 5.79 | −0.95 −0.54 −5.69 | 0.41 | 0.00 |
| Cl5 | 6.05 | −3.85 −1.58 −4.38 | 0.55 | −0.03 |
| Cl27 | 6.92 | −1.20 −6.00 −3.23 | 0.32 | 0.00 |

VASP's levels round the last filled one were these, in eV.

```
 spin component 1
 k-point     1 :       0.2300    0.2700    0.2920
  band No.  band energies     occupation
    264       0.7219      1.00000
    265       0.7892      1.00000
    266       0.8000      1.00000
    267       0.9229      1.00000
    268       1.0429      1.00000
    269       1.1207      1.00000
    270       3.6143      0.00000
    271       3.8335      0.00000
    272       3.8882      0.00000
    273       4.1607      0.00000
    274       4.2843      0.00000
    275       4.3340      0.00000
 spin component 2
 k-point     1 :       0.2300    0.2700    0.2920
  band No.  band energies     occupation
    261       0.7257      1.00000
    262       0.8006      1.00000
    263       0.8430      1.00000
    264       0.9518      1.00000
    265       1.0696      1.00000
    266       1.1300      1.00000
    267       3.3536      0.00000
    268       3.4862      0.00000
    269       3.6712      0.00000
    270       3.6915      0.00000
    271       3.8003      0.00000
    272       3.8997      0.00000
```

The mean potential at the atoms differs from the perfect cell's so that +0.036 eV is added to each, and the perfect cell's highest filled level, 1.169 eV, is taken away. The shares are from VASP's projections on the atoms.

| Spin | Band | Level (eV) | Filling | Atoms spanned | Largest shares |
|---|---|---|---|---|---|
| up | 269 | −0.01 | 1.00 | 7.4 | Ga54 29%, Cl24 16%, Cl25 10% |
| up | 270 | 2.48 | 0.00 | 1.2 | Co39 91% |
| down | 266 | 0.00 | 1.00 | 6.8 | Ga54 31%, Cl24 17%, Cl25 12% |
| down | 267 | 2.22 | 0.00 | 2.2 | Co38 55%, Co40 38% |

VASP's potentials at the atoms were these, in eV.

```
       1 -96.7675       2 -96.9409       3 -97.2257       4 -96.4608       5 -96.6292
       6 -96.7769       7 -97.0803       8 -96.7068       9 -96.4119      10 -96.7316
      11 -97.3672      12 -97.3878      13 -96.7404      14 -97.2720      15 -96.9423
      16 -96.6375      17 -96.7713      18 -96.6940      19 -96.6639      20 -96.6012
      21 -96.8362      22 -96.3768      23 -96.6124      24 -96.1278      25 -96.2938
      26 -96.3726      27 -96.1013      28 -96.7286      29 -97.3024      30 -97.4286
      31 -96.6203      32 -97.3972      33 -96.3667      34 -96.7942      35 -96.5700
      36 -96.9027      37 -89.8844      38 -92.4360      39 -92.2168      40 -92.5107
      41 -89.9387      42 -92.1962      43 -91.9739      44 -72.1749      45 -73.7529
      46 -72.8430      47 -72.7186      48 -72.8993      49 -72.6519      50 -72.6835
      51 -72.6480      52 -72.3052      53 -73.7910      54 -72.0970      55 -72.8713
      56 -72.6162      57 -72.6908      58 -72.5402      59 -72.6037      60 -72.4739
```

The point-charge model gives +0.154 eV for the images. Beyond 5.00 Å the 41 far atoms' potentials differ from the model's by +0.027 V, with a scatter of 0.080 V. So E_corr = 0.154 − (+1)(0.027) = +0.127 eV.

E_defect − E_perfect = −542.7688 − (−539.6392) = −3.130 eV.

With the second sampling of k the same atoms gave this.

```
   1 F= -.54255518E+03 E0= -.54255518E+03  d E =-.389903E-21  mag=     2.9999
```

There the difference is −542.5552 − (−539.6419) = −2.913 eV. The error bar is √(0.216² + 0.080² + 0.001²), which is rounded to 0.23 eV.

Against the pure elements, with E_F = 0, E_f = −3.130 + (0.127) + (−11.032) − (−11.253) + (+1)(1.166) = −1.62 ± 0.23 eV. It becomes −1.62 + (0.05) − (−0.64) = −0.93 eV when fixed by the rival phases.

##### Charge +1, another start

VASP printed this energy after each step of the relaxation, in eV, and then these last iterations.

```
   1 F= -.53987354E+03 E0= -.53987340E+03  d E =-.277175E-03  mag=     2.9297
   1 F= -.54132979E+03 E0= -.54132979E+03  d E =-.541330E+03  mag=     2.9999
   1 F= -.54185112E+03 E0= -.54185112E+03  d E =-.194403E-21  mag=     3.0000
   1 F= -.54178532E+03 E0= -.54178532E+03  d E =-.409672E-17  mag=    -2.9398
   1 F= -.54185884E+03 E0= -.54185884E+03  d E =-.249235E-11  mag=    -3.0003
   1 F= -.54212865E+03 E0= -.54212865E+03  d E =-.565804E-14  mag=     3.0000
   1 F= -.54213692E+03 E0= -.54213692E+03  d E =-.574704E-14  mag=     3.0001
   1 F= -.54222581E+03 E0= -.54222581E+03  d E =-.138853E-13  mag=     3.0000
   1 F= -.54227167E+03 E0= -.54227167E+03  d E =-.498806E-14  mag=     2.9999
   1 F= -.54236642E+03 E0= -.54236642E+03  d E =-.108656E-17  mag=     3.0005
   1 F= -.54139199E+03 E0= -.54139199E+03  d E =-.410295E-18  mag=    -1.0036
   1 F= -.54140342E+03 E0= -.54140342E+03  d E =-.586353E-25  mag=    -0.9998
   1 F= -.54147149E+03 E0= -.54147149E+03  d E =-.786354E-21  mag=    -1.0015
   1 F= -.54152446E+03 E0= -.54152446E+03  d E =-.315520E-20  mag=    -1.0000
   1 F= -.54155475E+03 E0= -.54155475E+03  d E =-.535578E-18  mag=    -1.0000
   1 F= -.54157743E+03 E0= -.54157743E+03  d E =-.316066E-19  mag=    -1.0000
   1 F= -.54158706E+03 E0= -.54158706E+03  d E =-.340121E-27  mag=    -1.0000
   1 F= -.54237096E+03 E0= -.54237096E+03  d E =-.443957E-18  mag=     3.0000

       N       E                     dE             d eps       ncg     rms          rms(c)
DAV:   1    -0.542371115845E+03   -0.54237E+03   -0.43515E-03   752   0.135E-01    0.226E-01
DAV:   2    -0.542371048320E+03    0.67525E-04   -0.36249E-04   640   0.587E-02    0.207E-01
DAV:   3    -0.542370961701E+03    0.86619E-04   -0.14617E-04   608   0.339E-02
   1 F= -.54237096E+03 E0= -.54237096E+03  d E =-.443957E-18  mag=     3.0000

  free  energy   TOTEN  =      -542.37096170 eV
  energy  without entropy=     -542.37096170  energy(sigma->0) =     -542.37096170
```

It has 1 electron more than the nominal charges would give. It started from the perfect crystal's positions, with the bonds round one or two ions bent to hold the extra charge, slightly shaken. In 18 steps F fell by 2.50 eV, E0 ended at −542.3710 eV, and the largest force ended at 0.411 eV/Å. The cell's moment is 3.00 μB, against 0.00 without the defect. The relaxation and the second sampling of k took 118 min of wall time on 16 CPU cores.

Its atoms are Cl 1 to 36, Co 37 to 43 and Ga 44 to 60. These are the relaxed atoms nearest to the defect, and any others that moved far, with the moments that VASP found in their spheres.

| Atom | From the defect (Å) | Offset x, y, z (Å) | Moved (Å) | Moment (μB) |
|---|---|---|---|---|
| Co40 (the defect's) | 0.00 | 0.00 0.00 0.00 | 0.88 | 2.72 |
| Cl6 | 2.25 | 2.17 0.11 −0.59 | 0.36 | 0.05 |
| Cl7 | 2.30 | −1.23 1.92 −0.32 | 0.40 | 0.03 |
| Cl1 | 2.31 | −0.63 −1.07 −1.95 | 0.24 | 0.03 |
| Cl22 | 2.68 | −0.50 −2.18 1.49 | 0.56 | 0.01 |
| Ga51 | 3.42 | 1.73 −0.26 −2.94 | 0.11 | 0.00 |
| Co39 | 3.48 | −1.62 1.23 −2.82 | 0.16 | −2.73 |
| Cl15 | 3.71 | 0.72 1.77 −3.18 | 0.17 | −0.03 |
| Cl3 | 3.83 | 1.08 3.38 1.43 | 0.07 | 0.03 |
| Cl12 | 4.09 | −2.68 0.89 2.95 | 0.06 | 0.00 |
| Ga52 | 4.16 | −0.88 −3.98 −0.84 | 0.20 | 0.00 |
| Cl14 | 4.17 | 3.19 −0.09 2.68 | 0.05 | 0.00 |
| Cl34 | 4.22 | 2.34 −3.39 −0.93 | 0.17 | 0.03 |
| Cl2 | 4.30 | −3.76 0.61 −1.99 | 0.17 | −0.04 |

VASP's levels round the last filled one were these, in eV.

```
 spin component 1
 k-point     1 :       0.2300    0.2700    0.2920
  band No.  band energies     occupation
    264       0.7390      1.00000
    265       0.7788      1.00000
    266       0.8233      1.00000
    267       0.9694      1.00000
    268       1.0543      1.00000
    269       1.2421      1.00000
    270       3.6182      0.00000
    271       3.8252      0.00000
    272       3.8943      0.00000
    273       4.1859      0.00000
    274       4.2013      0.00000
    275       4.3065      0.00000
 spin component 2
 k-point     1 :       0.2300    0.2700    0.2920
  band No.  band energies     occupation
    261       0.7610      1.00000
    262       0.8152      1.00000
    263       0.8335      1.00000
    264       0.9949      1.00000
    265       1.0778      1.00000
    266       1.2573      1.00000
    267       3.2230      0.00000
    268       3.2473      0.00000
    269       3.5603      0.00000
    270       3.6089      0.00000
    271       3.6690      0.00000
    272       3.9451      0.00000
```

The mean potential at the atoms differs from the perfect cell's so that +0.016 eV is added to each, and the perfect cell's highest filled level, 1.169 eV, is taken away. The shares are from VASP's projections on the atoms.

| Spin | Band | Level (eV) | Filling | Atoms spanned | Largest shares |
|---|---|---|---|---|---|
| up | 269 | 0.09 | 1.00 | 7.9 | Ga54 28%, Cl24 15%, Cl25 8% |
| up | 270 | 2.47 | 0.00 | 1.3 | Co39 86%, Co37 3% |
| down | 266 | 0.10 | 1.00 | 7.8 | Ga54 28%, Cl24 16%, Cl25 9% |
| down | 267 | 2.07 | 0.00 | 1.3 | Co40 87% |
| down | 268 | 2.09 | 0.00 | 1.3 | Co40 88%, Co38 3% |

VASP's potentials at the atoms were these, in eV.

```
       1 -97.1503       2 -96.6803       3 -96.7150       4 -96.2677       5 -96.6576
       6 -96.9800       7 -96.8090       8 -96.5716       9 -96.1629      10 -96.5955
      11 -97.2037      12 -97.5307      13 -96.6069      14 -97.1712      15 -96.8397
      16 -96.5307      17 -96.6693      18 -96.7404      19 -96.4919      20 -96.6500
      21 -97.0597      22 -96.8643      23 -96.6362      24 -96.0930      25 -96.2721
      26 -96.2793      27 -96.2682      28 -96.8237      29 -97.5135      30 -97.3337
      31 -96.7169      32 -97.3864      33 -96.2686      34 -96.6754      35 -96.5568
      36 -96.7498      37 -90.1101      38 -92.3813      39 -92.2052      40 -92.7781
      41 -89.7829      42 -92.1765      43 -91.9069      44 -72.1021      45 -73.6406
      46 -73.0267      47 -72.6125      48 -72.5870      49 -72.7024      50 -72.5549
      51 -72.8831      52 -72.4006      53 -73.8794      54 -71.9862      55 -72.7481
      56 -72.7364      57 -73.0761      58 -72.4576      59 -72.7312      60 -72.3132
```

The point-charge model gives +0.154 eV for the images. Beyond 5.00 Å the 42 far atoms' potentials differ from the model's by −0.005 V, with a scatter of 0.094 V. So E_corr = 0.154 − (+1)(−0.005) = +0.159 eV.

E_defect − E_perfect = −542.3710 − (−539.6392) = −2.732 eV.

With the second sampling of k the same atoms gave this.

```
   1 F= -.54238611E+03 E0= -.54238611E+03  d E =-.371176E-17  mag=     3.0000
```

There the difference is −542.3861 − (−539.6419) = −2.744 eV. The error bar is √(0.012² + 0.094² + 0.006²), which is rounded to 0.10 eV.

Against the pure elements, with E_F = 0, E_f = −2.732 + (0.159) + (−11.032) − (−11.253) + (+1)(1.166) = −1.19 ± 0.10 eV. It becomes −1.19 + (0.05) − (−0.64) = −0.50 eV when fixed by the rival phases. The first start shown for this charge has a formation energy lower by 0.430 eV, and that one counts.

##### Charge 0

VASP printed this energy after each step of the relaxation, in eV, and then these last iterations.

```
   1 F= -.53839000E+03 E0= -.53838436E+03  d E =-.112821E-01  mag=     2.8556
   1 F= -.53904438E+03 E0= -.53904438E+03  d E =-.539044E+03  mag=     2.0000
   2 F= -.53922665E+03 E0= -.53922665E+03  d E =-.539227E+03  mag=     2.0000
   3 F= -.53920486E+03 E0= -.53920486E+03  d E =-.539205E+03  mag=     2.0000
   4 F= -.53930926E+03 E0= -.53930926E+03  d E =-.539309E+03  mag=     2.0000
   5 F= -.53932992E+03 E0= -.53932992E+03  d E =-.539330E+03  mag=     2.0000
   6 F= -.53934619E+03 E0= -.53934619E+03  d E =-.539346E+03  mag=     2.0000
   7 F= -.53934424E+03 E0= -.53934424E+03  d E =-.539344E+03  mag=     2.0000
   8 F= -.53938491E+03 E0= -.53938491E+03  d E =-.539385E+03  mag=     2.0000
   9 F= -.53923915E+03 E0= -.53923915E+03  d E =-.539239E+03  mag=     2.0000
  10 F= -.53941154E+03 E0= -.53941154E+03  d E =-.539412E+03  mag=     2.0000
  11 F= -.53943115E+03 E0= -.53943115E+03  d E =-.539431E+03  mag=     2.0000
  12 F= -.53936489E+03 E0= -.53936489E+03  d E =-.539365E+03  mag=     2.0000
  13 F= -.53944769E+03 E0= -.53944769E+03  d E =-.539448E+03  mag=     2.0000
  14 F= -.53945388E+03 E0= -.53945388E+03  d E =-.539454E+03  mag=     2.0000
  15 F= -.53945856E+03 E0= -.53945856E+03  d E =-.539459E+03  mag=     2.0000
  16 F= -.53945983E+03 E0= -.53945983E+03  d E =-.539460E+03  mag=     2.0000
  17 F= -.53946134E+03 E0= -.53946134E+03  d E =-.539461E+03  mag=     2.0000
  18 F= -.53946026E+03 E0= -.53946026E+03  d E =-.539460E+03  mag=     2.0000
  19 F= -.53946402E+03 E0= -.53946402E+03  d E =-.539464E+03  mag=     2.0000
  20 F= -.53946568E+03 E0= -.53946568E+03  d E =-.539466E+03  mag=     2.0000
  21 F= -.53946590E+03 E0= -.53946590E+03  d E =-.539466E+03  mag=     2.0000
  22 F= -.53946644E+03 E0= -.53946644E+03  d E =-.539466E+03  mag=     2.0000
  23 F= -.53946678E+03 E0= -.53946678E+03  d E =-.539467E+03  mag=     2.0000
  24 F= -.53946431E+03 E0= -.53946431E+03  d E =-.539464E+03  mag=     2.0000
   1 F= -.53946796E+03 E0= -.53946796E+03  d E =-.159753E-27  mag=     2.0000

       N       E                     dE             d eps       ncg     rms          rms(c)
DAV:   1    -0.539467950284E+03   -0.53947E+03   -0.40763E-04   624   0.823E-02    0.470E-02
DAV:   2    -0.539467957115E+03   -0.68310E-05   -0.92374E-05   592   0.349E-02    0.430E-02
DAV:   3    -0.539467958696E+03   -0.15815E-05   -0.29940E-05   580   0.193E-02
   1 F= -.53946796E+03 E0= -.53946796E+03  d E =-.159753E-27  mag=     2.0000

  free  energy   TOTEN  =      -539.46795870 eV
  energy  without entropy=     -539.46795870  energy(sigma->0) =     -539.46795870
```

It has 2 electrons more than the nominal charges would give. It started from PET-MAD's structure, with the bonds round one or two ions bent to hold the extra charge, slightly shaken. In 26 steps F fell by 1.08 eV, E0 ended at −539.4680 eV, and the largest force ended at 0.081 eV/Å. The cell's moment is 2.00 μB, against 0.00 without the defect. The relaxation and the second sampling of k took 130 min of wall time on 16 CPU cores.

Its atoms are Cl 1 to 36, Co 37 to 43 and Ga 44 to 60. These are the relaxed atoms nearest to the defect, and any others that moved far, with the moments that VASP found in their spheres.

| Atom | From the defect (Å) | Offset x, y, z (Å) | Moved (Å) | Moment (μB) |
|---|---|---|---|---|
| Co40 (the defect's) | 0.00 | 0.00 0.00 0.00 | 1.83 | 1.95 |
| Cl7 | 2.26 | −2.07 0.87 0.21 | 0.34 | 0.00 |
| Cl6 | 2.28 | 1.90 −1.26 −0.10 | 0.17 | −0.01 |
| Cl15 | 2.55 | 0.27 0.46 −2.49 | 0.30 | −0.01 |
| Cl1 | 2.75 | −1.03 −2.22 −1.26 | 0.14 | −0.01 |
| Cl3 | 2.75 | 0.52 1.87 1.95 | 0.14 | 0.03 |
| Co39 | 2.99 | −2.16 −0.19 −2.06 | 0.08 | −2.72 |
| Ga51 | 3.06 | 1.19 −1.72 −2.23 | 0.09 | 0.00 |
| Co38 | 3.52 | −1.45 3.10 0.82 | 0.05 | 2.70 |
| Cl17 | 3.91 | −0.44 3.64 −1.37 | 0.04 | 0.03 |
| Ga44 | 4.13 | 2.54 3.26 −0.21 | 0.08 | 0.00 |
| Cl10 | 4.30 | 4.01 1.10 1.09 | 0.04 | 0.00 |
| Cl14 | 4.49 | 2.64 −1.55 3.28 | 0.05 | 0.00 |
| Cl2 | 4.62 | −4.31 −0.98 −1.33 | 0.07 | −0.04 |

These pairs are much closer than any of their kind in the perfect crystal: Co–Co at 2.99 Å.

VASP's levels round the last filled one were these, in eV.

```
 spin component 1
 k-point     1 :       0.2300    0.2700    0.2920
  band No.  band energies     occupation
    264       0.9907      1.00000
    265       1.0641      1.00000
    266       1.5151      1.00000
    267       1.6425      1.00000
    268       1.6813      1.00000
    269       1.8309      1.00000
    270       3.6362      0.00000
    271       3.7544      0.00000
    272       4.1380      0.00000
    273       4.1767      0.00000
    274       4.2750      0.00000
    275       4.3044      0.00000
 spin component 2
 k-point     1 :       0.2300    0.2700    0.2920
  band No.  band energies     occupation
    262       0.9044      1.00000
    263       0.9951      1.00000
    264       1.0830      1.00000
    265       2.5108      1.00000
    266       2.6188      1.00000
    267       2.8498      1.00000
    268       3.5675      0.00000
    269       3.5862      0.00000
    270       4.0563      0.00000
    271       4.1330      0.00000
    272       4.2135      0.00000
    273       4.2506      0.00000
```

The mean potential at the atoms differs from the perfect cell's so that +0.032 eV is added to each, and the perfect cell's highest filled level, 1.169 eV, is taken away. The shares are from VASP's projections on the atoms.

| Spin | Band | Level (eV) | Filling | Atoms spanned | Largest shares |
|---|---|---|---|---|---|
| up | 266 | 0.38 | 1.00 | 1.1 | Co40 94% |
| up | 267 | 0.50 | 1.00 | 1.3 | Co40 87%, Cl6 4%, Cl7 3% |
| up | 268 | 0.54 | 1.00 | 1.8 | Co40 73%, Cl6 6%, Cl15 5% |
| up | 269 | 0.69 | 1.00 | 1.3 | Co40 86%, Cl7 4%, Cl6 4% |
| up | 270 | 2.50 | 0.00 | 1.2 | Co39 93% |
| down | 265 | 1.37 | 1.00 | 1.1 | Co40 97% |
| down | 266 | 1.48 | 1.00 | 1.2 | Co40 91% |
| down | 267 | 1.71 | 1.00 | 1.2 | Co40 90%, Co38 4%, Cl6 3% |
| down | 268 | 2.43 | 0.00 | 1.6 | Co42 78%, Co38 15% |

E_defect − E_perfect = −539.4680 − (−539.6392) = 0.171 eV.

With the second sampling of k the same atoms gave this.

```
   1 F= -.53947312E+03 E0= -.53947312E+03  d E =-.179543E-21  mag=     2.0000
```

There the difference is −539.4731 − (−539.6419) = 0.169 eV. The error bar is √(0.002² + 0.003²), which is rounded to 0.01 eV.

Against the pure elements, with E_F = 0, E_f = 0.171 + (−11.032) − (−11.253) = 0.39 ± 0.01 eV. It becomes 0.39 + (0.05) − (−0.64) = 1.08 eV when fixed by the rival phases.

##### Charge 0, another start, from the atoms of charge +1

VASP printed this energy after each step of the relaxation, in eV, and then these last iterations.

```
   1 F= -.53899986E+03 E0= -.53899733E+03  d E =-.505691E-02  mag=     2.0000
   2 F= -.53923156E+03 E0= -.53923156E+03  d E =-.539232E+03  mag=     2.0000
   3 F= -.53919237E+03 E0= -.53919237E+03  d E =-.539192E+03  mag=     2.0000
   4 F= -.53931727E+03 E0= -.53931727E+03  d E =-.539317E+03  mag=     2.0000
   5 F= -.53932182E+03 E0= -.53932182E+03  d E =-.539322E+03  mag=     2.0000
   6 F= -.53934007E+03 E0= -.53934007E+03  d E =-.539340E+03  mag=     2.0000
   7 F= -.53891684E+03 E0= -.53891684E+03  d E =-.538917E+03  mag=     2.0000
   8 F= -.53935398E+03 E0= -.53935398E+03  d E =-.539354E+03  mag=     2.0000
   9 F= -.53936052E+03 E0= -.53936052E+03  d E =-.539361E+03  mag=     2.0000
  10 F= -.53936387E+03 E0= -.53936387E+03  d E =-.539364E+03  mag=     2.0000
  11 F= -.53936333E+03 E0= -.53936333E+03  d E =-.539363E+03  mag=     2.0000
  12 F= -.53936732E+03 E0= -.53936732E+03  d E =-.539367E+03  mag=     2.0000
  13 F= -.53936803E+03 E0= -.53936803E+03  d E =-.539368E+03  mag=     2.0000
  14 F= -.53936897E+03 E0= -.53936897E+03  d E =-.539369E+03  mag=     2.0000
  15 F= -.53936972E+03 E0= -.53936972E+03  d E =-.539370E+03  mag=     2.0000
  16 F= -.53937145E+03 E0= -.53937145E+03  d E =-.539371E+03  mag=     2.0000
  17 F= -.53936869E+03 E0= -.53936869E+03  d E =-.539369E+03  mag=     2.0000
  18 F= -.53937101E+03 E0= -.53937101E+03  d E =-.539371E+03  mag=     2.0000
  19 F= -.53937026E+03 E0= -.53937026E+03  d E =-.539370E+03  mag=     2.0000
   1 F= -.53937192E+03 E0= -.53937192E+03  d E =-.179727E-21  mag=     2.0000

       N       E                     dE             d eps       ncg     rms          rms(c)
DAV:   1    -0.539371915973E+03   -0.53937E+03   -0.68113E-04   576   0.582E-02    0.597E-02
DAV:   2    -0.539371917831E+03   -0.18578E-05   -0.61844E-05   568   0.230E-02    0.564E-02
DAV:   3    -0.539371916475E+03    0.13567E-05   -0.20224E-05   568   0.110E-02
   1 F= -.53937192E+03 E0= -.53937192E+03  d E =-.179727E-21  mag=     2.0000

  free  energy   TOTEN  =      -539.37191647 eV
  energy  without entropy=     -539.37191647  energy(sigma->0) =     -539.37191647
```

It has 2 electrons more than the nominal charges would give. It started from an earlier relaxed structure of charge +1, whose atoms had ended in other places. In 20 steps F fell by 0.37 eV, E0 ended at −539.3719 eV, and the largest force ended at 0.076 eV/Å. The cell's moment is 2.00 μB, against 0.00 without the defect. The relaxation and the second sampling of k took 146 min of wall time on 16 CPU cores.

Its atoms are Cl 1 to 36, Co 37 to 43 and Ga 44 to 60. These are the relaxed atoms nearest to the defect, and any others that moved far, with the moments that VASP found in their spheres.

| Atom | From the defect (Å) | Offset x, y, z (Å) | Moved (Å) | Moment (μB) |
|---|---|---|---|---|
| Co40 (the defect's) | 0.00 | 0.00 0.00 0.00 | 0.87 | 1.96 |
| Cl6 | 2.36 | 2.25 0.13 −0.70 | 0.44 | 0.01 |
| Cl7 | 2.38 | −1.07 2.07 −0.49 | 0.32 | 0.00 |
| Cl1 | 2.42 | −0.49 −0.91 −2.19 | 0.27 | −0.01 |
| Cl22 | 2.53 | −0.39 −2.04 1.43 | 0.58 | 0.00 |
| Co39 | 3.44 | −1.40 1.33 −2.85 | 0.04 | −2.73 |
| Ga51 | 3.46 | 1.86 −0.21 −2.92 | 0.07 | 0.00 |
| Ga52 | 3.87 | −0.66 −3.66 −1.05 | 0.22 | 0.00 |
| Cl3 | 3.91 | 1.30 3.46 1.29 | 0.07 | 0.02 |
| Cl15 | 3.92 | 0.93 1.87 −3.32 | 0.16 | −0.03 |
| Cl12 | 3.94 | −2.56 0.98 2.84 | 0.05 | 0.00 |
| Cl14 | 4.20 | 3.30 0.04 2.61 | 0.09 | 0.00 |
| Cl31 | 4.24 | −3.84 −1.61 0.78 | 0.25 | 0.03 |
| Cl34 | 4.30 | 2.48 −3.35 −1.08 | 0.23 | 0.03 |
| Cl29 | 6.17 | 0.05 −4.94 3.70 | 0.31 | 0.00 |

VASP's levels round the last filled one were these, in eV.

```
 spin component 1
 k-point     1 :       0.2300    0.2700    0.2920
  band No.  band energies     occupation
    264       1.1446      1.00000
    265       1.3247      1.00000
    266       1.3977      1.00000
    267       1.7899      1.00000
    268       1.8282      1.00000
    269       2.0433      1.00000
    270       3.7312      0.00000
    271       3.7589      0.00000
    272       4.0427      0.00000
    273       4.1923      0.00000
    274       4.2462      0.00000
    275       4.3344      0.00000
 spin component 2
 k-point     1 :       0.2300    0.2700    0.2920
  band No.  band energies     occupation
    262       0.8888      1.00000
    263       0.9679      1.00000
    264       1.1581      1.00000
    265       2.8078      1.00000
    266       2.8173      1.00000
    267       3.0752      1.00000
    268       3.5027      0.00000
    269       3.5638      0.00000
    270       3.9354      0.00000
    271       4.0659      0.00000
    272       4.1589      0.00000
    273       4.2048      0.00000
```

The mean potential at the atoms differs from the perfect cell's so that +0.028 eV is added to each, and the perfect cell's highest filled level, 1.169 eV, is taken away. The shares are from VASP's projections on the atoms.

| Spin | Band | Level (eV) | Filling | Atoms spanned | Largest shares |
|---|---|---|---|---|---|
| up | 265 | 0.18 | 1.00 | 1.7 | Co40 75%, Cl1 11%, Cl7 5% |
| up | 266 | 0.26 | 1.00 | 1.8 | Co40 73%, Cl6 13%, Cl7 5% |
| up | 267 | 0.65 | 1.00 | 1.1 | Co40 93% |
| up | 268 | 0.69 | 1.00 | 1.2 | Co40 93% |
| up | 269 | 0.90 | 1.00 | 1.2 | Co40 90%, Cl6 4%, Cl7 3% |
| up | 270 | 2.59 | 0.00 | 1.3 | Co39 87% |
| down | 265 | 1.67 | 1.00 | 1.1 | Co40 95% |
| down | 266 | 1.68 | 1.00 | 1.1 | Co40 95% |
| down | 267 | 1.93 | 1.00 | 1.2 | Co40 91%, Co38 3% |
| down | 268 | 2.36 | 0.00 | 1.2 | Co38 90% |

E_defect − E_perfect = −539.3719 − (−539.6392) = 0.267 eV.

With the second sampling of k the same atoms gave this.

```
   1 F= -.53943746E+03 E0= -.53943746E+03  d E =-.262500E-16  mag=     2.0000
```

There the difference is −539.4375 − (−539.6419) = 0.204 eV. The error bar is √(0.063² + 0.006²), which is rounded to 0.07 eV.

Against the pure elements, with E_F = 0, E_f = 0.267 + (−11.032) − (−11.253) = 0.49 ± 0.07 eV. It becomes 0.49 + (0.05) − (−0.64) = 1.17 eV when fixed by the rival phases. The first start shown for this charge has a formation energy lower by 0.096 eV, and that one counts.

##### Charge −1

VASP printed this energy after each step of the relaxation, in eV, and then these last iterations.

```
   1 F= -.53454642E+03 E0= -.53454175E+03  d E =-.932560E-02  mag=     1.0485
   2 F= -.53556314E+03 E0= -.53555886E+03  d E =-.535563E+03  mag=     1.0000
   3 F= -.53573613E+03 E0= -.53573198E+03  d E =-.535736E+03  mag=     1.0000
   4 F= -.53574250E+03 E0= -.53573812E+03  d E =-.535742E+03  mag=     1.0000
   5 F= -.53541359E+03 E0= -.53540838E+03  d E =-.535414E+03  mag=     1.0000
   6 F= -.53506046E+03 E0= -.53505599E+03  d E =-.535060E+03  mag=     1.0000
   7 F= -.53577378E+03 E0= -.53576960E+03  d E =-.535774E+03  mag=     1.0000
   8 F= -.53549813E+03 E0= -.53549405E+03  d E =-.535498E+03  mag=     1.0000
   9 F= -.53574845E+03 E0= -.53574454E+03  d E =-.535748E+03  mag=     1.0000
  10 F= -.53584399E+03 E0= -.53583966E+03  d E =-.535844E+03  mag=     1.0000
  11 F= -.53589982E+03 E0= -.53589538E+03  d E =-.535900E+03  mag=     1.0000
  12 F= -.53591232E+03 E0= -.53590778E+03  d E =-.535912E+03  mag=     1.0000
  13 F= -.53592766E+03 E0= -.53592325E+03  d E =-.535928E+03  mag=     1.0000
  14 F= -.53593142E+03 E0= -.53592674E+03  d E =-.535931E+03  mag=     1.0000
  15 F= -.53595457E+03 E0= -.53594995E+03  d E =-.535955E+03  mag=     1.0000
  16 F= -.53595409E+03 E0= -.53594937E+03  d E =-.535954E+03  mag=     1.0000
  17 F= -.53591252E+03 E0= -.53590787E+03  d E =-.535913E+03  mag=     1.0000
  18 F= -.53594087E+03 E0= -.53593616E+03  d E =-.535941E+03  mag=     1.0000
  19 F= -.53592578E+03 E0= -.53592115E+03  d E =-.535926E+03  mag=     1.0000
  20 F= -.53596307E+03 E0= -.53595838E+03  d E =-.535963E+03  mag=     1.0000
  21 F= -.53596610E+03 E0= -.53596161E+03  d E =-.535966E+03  mag=     1.0000
  22 F= -.53556485E+03 E0= -.53556010E+03  d E =-.535565E+03  mag=     1.0000
  23 F= -.53597209E+03 E0= -.53596730E+03  d E =-.535972E+03  mag=     1.0000
  24 F= -.53592000E+03 E0= -.53591512E+03  d E =-.535920E+03  mag=     1.0000
  25 F= -.53597390E+03 E0= -.53596904E+03  d E =-.535974E+03  mag=     1.0000
  26 F= -.53596056E+03 E0= -.53595565E+03  d E =-.535961E+03  mag=     1.0000
  27 F= -.53599047E+03 E0= -.53598557E+03  d E =-.535990E+03  mag=     1.0000
  28 F= -.53598017E+03 E0= -.53597521E+03  d E =-.535980E+03  mag=     1.0000
  29 F= -.53599460E+03 E0= -.53598965E+03  d E =-.535995E+03  mag=     1.0000
  30 F= -.53600049E+03 E0= -.53599554E+03  d E =-.536000E+03  mag=     1.0000
  31 F= -.53599767E+03 E0= -.53599272E+03  d E =-.535998E+03  mag=     1.0000
  32 F= -.53599490E+03 E0= -.53599000E+03  d E =-.535995E+03  mag=     1.0000
  33 F= -.53598459E+03 E0= -.53597966E+03  d E =-.535985E+03  mag=     1.0000
  34 F= -.53594590E+03 E0= -.53594103E+03  d E =-.535946E+03  mag=     1.0000
  35 F= -.53564254E+03 E0= -.53563793E+03  d E =-.535643E+03  mag=     1.0000
  36 F= -.53596318E+03 E0= -.53595830E+03  d E =-.535963E+03  mag=     1.0000
   1 F= -.53596607E+03 E0= -.53596116E+03  d E =-.981211E-02  mag=     1.0000
   1 F= -.53600431E+03 E0= -.53599940E+03  d E =-.981202E-02  mag=     1.0000

       N       E                     dE             d eps       ncg     rms          rms(c)
DAV:   1    -0.536004332453E+03   -0.53600E+03   -0.18901E-03   704   0.602E-01    0.677E-01
DAV:   2    -0.536004237750E+03    0.94703E-04   -0.27219E-03   640   0.103E-01    0.319E-01
DAV:   3    -0.536004307051E+03   -0.69301E-04   -0.50450E-04   632   0.811E-02
   1 F= -.53600431E+03 E0= -.53599940E+03  d E =-.981202E-02  mag=     1.0000

  free  energy   TOTEN  =      -536.00430705 eV
  energy  without entropy=     -535.99449503  energy(sigma->0) =     -535.99940104
```

It has 3 electrons more than the nominal charges would give. It started from the perfect crystal's positions, with the bonds round one or two ions bent to hold the extra charge, slightly shaken. In 38 steps F fell by 1.46 eV, E0 ended at −535.9994 eV, and the largest force ended at 0.125 eV/Å. The cell's moment is 1.00 μB, against 0.00 without the defect. The relaxation and the second sampling of k took 305 min of wall time on 16 CPU cores.

Its atoms are Cl 1 to 36, Co 37 to 43 and Ga 44 to 60. These are the relaxed atoms nearest to the defect, and any others that moved far, with the moments that VASP found in their spheres.

| Atom | From the defect (Å) | Offset x, y, z (Å) | Moved (Å) | Moment (μB) |
|---|---|---|---|---|
| Co40 (the defect's) | 0.00 | 0.00 0.00 0.00 | 1.13 | 1.93 |
| Cl6 | 2.21 | 2.01 −0.72 −0.58 | 0.11 | 0.00 |
| Cl7 | 2.21 | −1.75 1.32 −0.32 | 0.21 | −0.01 |
| Cl1 | 2.62 | −0.86 −1.77 −1.72 | 0.09 | −0.01 |
| Cl3 | 2.88 | 0.72 2.29 1.60 | 0.18 | 0.01 |
| Co39 | 3.21 | −1.90 0.32 −2.57 | 0.05 | −2.72 |
| Ga51 | 3.28 | 1.33 −1.22 −2.74 | 0.04 | 0.00 |
| Cl15 | 3.28 | 0.43 0.89 −3.13 | 0.12 | −0.03 |
| Co38 | 3.82 | −1.22 3.60 0.38 | 0.03 | 2.30 |
| Cl22 | 3.98 | −0.78 −3.43 1.87 | 0.22 | 0.00 |
| Cl14 | 4.00 | 2.71 −1.08 2.73 | 0.14 | 0.00 |
| Cl12 | 4.28 | −2.97 −0.04 3.07 | 0.12 | 0.00 |
| Cl10 | 4.48 | 4.14 1.60 0.62 | 0.08 | 0.00 |
| Cl2 | 4.49 | −4.08 −0.44 −1.84 | 0.09 | −0.04 |
| Co42 | 7.12 | −5.10 −4.96 0.37 | 0.05 | 2.44 |

These pairs are much closer than any of their kind in the perfect crystal: Co–Co at 3.21 Å.

VASP's levels round the last filled one were these, in eV.

```
 spin component 1
 k-point     1 :       0.2300    0.2700    0.2920
  band No.  band energies     occupation
    264       0.9800      1.00000
    265       1.0079      1.00000
    266       1.1375      1.00000
    267       1.5650      1.00000
    268       1.7003      1.00000
    269       2.0558      1.00000
    270       3.6457      0.00000
    271       3.7301      0.00000
    272       4.1515      0.00000
    273       4.1826      0.00000
    274       4.2849      0.00000
    275       4.3407      0.00000
 spin component 2
 k-point     1 :       0.2300    0.2700    0.2920
  band No.  band energies     occupation
    263       1.6080      1.00000
    264       1.6629      1.00000
    265       2.5038      1.00000
    266       2.5728      1.00000
    267       2.8182      1.00000
    268       3.2559      0.70149
    269       3.2709      0.29851
    270       4.1662      0.00000
    271       4.1737      0.00000
    272       4.3386      0.00000
    273       4.3685      0.00000
    274       4.6928      0.00000
```

The mean potential at the atoms differs from the perfect cell's so that −0.039 eV is added to each, and the perfect cell's highest filled level, 1.169 eV, is taken away. The shares are from VASP's projections on the atoms.

| Spin | Band | Level (eV) | Filling | Atoms spanned | Largest shares |
|---|---|---|---|---|---|
| up | 267 | 0.36 | 1.00 | 1.1 | Co40 96% |
| up | 268 | 0.49 | 1.00 | 1.4 | Co40 83%, Cl7 3%, Cl6 3% |
| up | 269 | 0.85 | 1.00 | 1.4 | Co40 83%, Cl6 4%, Cl1 4% |
| up | 270 | 2.44 | 0.00 | 1.2 | Co39 90% |
| down | 263 | 0.40 | 1.00 | 1.2 | Co38 91% |
| down | 264 | 0.45 | 1.00 | 1.2 | Co38 90% |
| down | 265 | 1.30 | 1.00 | 1 | Co40 98% |
| down | 266 | 1.36 | 1.00 | 1.2 | Co40 93% |
| down | 267 | 1.61 | 1.00 | 1.2 | Co40 93% |
| down | 268 | 2.05 | 0.70 | 1.9 | Co38 67%, Co42 28% |
| down | 269 | 2.06 | 0.30 | 1.8 | Co42 68%, Co38 28% |

An extra carrier sits on Co42, 7.1 Å away, so this state is a polaron at a distance from the defect, and a nearer ion might bind it more strongly.

Some of these orbitals are only partly filled, so a further distortion or another spin state could lower the energy.

VASP's potentials at the atoms were these, in eV.

```
       1 -96.8524       2 -96.7234       3 -96.8567       4 -96.4916       5 -96.6890
       6 -96.5859       7 -96.6884       8 -96.5184       9 -96.3208      10 -96.8430
      11 -97.4423      12 -97.5269      13 -96.6935      14 -97.2490      15 -96.5880
      16 -96.4775      17 -96.5404      18 -96.6846      19 -96.6389      20 -96.7451
      21 -96.7934      22 -96.4365      23 -96.6965      24 -96.3243      25 -96.3533
      26 -96.4458      27 -96.2737      28 -96.7950      29 -97.4238      30 -97.5282
      31 -96.6117      32 -97.3739      33 -96.5139      34 -96.5086      35 -96.5141
      36 -96.7088      37 -89.9152      38 -89.7972      39 -92.1467      40 -88.5745
      41 -89.9184      42 -90.4255      43 -92.0243      44 -72.4321      45 -73.8793
      46 -72.9417      47 -72.7676      48 -72.8044      49 -72.6275      50 -72.7346
      51 -72.6125      52 -72.3189      53 -73.9021      54 -72.1845      55 -72.9324
      56 -72.7673      57 -72.7978      58 -72.5884      59 -72.6986      60 -72.5521
```

Co38, 3.8 Å away, lies 2.4 V from the far atoms' median, and its moment has gone from 2.73 to 2.30 μB, so it holds a carrier. So the alignment leaves out Cl13. Co42, 7.1 Å away, lies 1.9 V from the far atoms' median. So the alignment leaves out Cl16, Cl18, Cl21, Cl25, Cl31, Cl35 and Co42.

The point-charge model gives +0.154 eV for the images. Beyond 5.00 Å the 32 remaining far atoms' potentials differ from the model's by −0.007 V, with a scatter of 0.058 V. So E_corr = 0.154 − (−1)(−0.007) = +0.146 eV.

E_defect − E_perfect = −535.9994 − (−539.6392) = 3.640 eV.

With the second sampling of k the same atoms gave this.

```
   1 F= -.53594804E+03 E0= -.53594446E+03  d E =-.714669E-02  mag=     1.0000
```

There the difference is −535.9445 − (−539.6419) = 3.697 eV. The error bar is √(0.058² + 0.058² + 0.006²), which is rounded to 0.08 eV.

Against the pure elements, with E_F = 0, E_f = 3.640 + (0.146) + (−11.032) − (−11.253) + (−1)(1.166) = 2.84 ± 0.08 eV. It becomes 2.84 + (0.05) − (−0.64) = 3.53 eV when fixed by the rival phases.

##### Its transition levels

Its lowest states cross where E_F = (−1.62 − (−2.15))/1 = 0.53 eV, from +2 to +1 and E_F = (0.39 − (−1.62))/1 = 2.01 eV, from +1 to 0.

#### The Cl vacancy, on site Cl7

##### Charge +1

VASP printed this energy after each step of the relaxation, in eV, and then these last iterations.

```
   1 F= -.53318434E+03 E0= -.53318434E+03  d E =-.817221E-24  mag=    -0.0015
   2 F= -.53378841E+03 E0= -.53378841E+03  d E =-.533788E+03  mag=    -0.0000
   3 F= -.53394052E+03 E0= -.53394052E+03  d E =-.533941E+03  mag=     0.0000
   4 F= -.53376371E+03 E0= -.53376371E+03  d E =-.533764E+03  mag=     0.0000
   5 F= -.53395761E+03 E0= -.53395761E+03  d E =-.533958E+03  mag=    -0.0000
   6 F= -.53402410E+03 E0= -.53402410E+03  d E =-.534024E+03  mag=    -0.0000
   7 F= -.53404592E+03 E0= -.53404592E+03  d E =-.534046E+03  mag=     0.0000
   8 F= -.53406140E+03 E0= -.53406140E+03  d E =-.534061E+03  mag=    -0.0000
   9 F= -.53407443E+03 E0= -.53407443E+03  d E =-.534074E+03  mag=    -0.0000
  10 F= -.53408361E+03 E0= -.53408361E+03  d E =-.534084E+03  mag=    -0.0000
  11 F= -.53409143E+03 E0= -.53409143E+03  d E =-.534091E+03  mag=    -0.0000
  12 F= -.53409660E+03 E0= -.53409660E+03  d E =-.534097E+03  mag=    -0.0000
  13 F= -.53410250E+03 E0= -.53410250E+03  d E =-.534103E+03  mag=    -0.0000
  14 F= -.53410619E+03 E0= -.53410619E+03  d E =-.534106E+03  mag=    -0.0000
  15 F= -.53410703E+03 E0= -.53410703E+03  d E =-.534107E+03  mag=    -0.0000
  16 F= -.53410936E+03 E0= -.53410936E+03  d E =-.534109E+03  mag=    -0.0000
   1 F= -.53411011E+03 E0= -.53411011E+03  d E =-.644179E-25  mag=    -0.0000

       N       E                     dE             d eps       ncg     rms          rms(c)
DAV:   1    -0.534110159097E+03   -0.53411E+03   -0.44375E-04   760   0.180E-01    0.832E-02
DAV:   2    -0.534110162882E+03   -0.37849E-05   -0.11657E-03   808   0.147E-01    0.771E-02
DAV:   3    -0.534110103838E+03    0.59044E-04   -0.28849E-04   744   0.767E-02    0.170E-02
DAV:   4    -0.534110108616E+03   -0.47778E-05   -0.38242E-05   608   0.143E-02
   1 F= -.53411011E+03 E0= -.53411011E+03  d E =-.644179E-25  mag=    -0.0000

  free  energy   TOTEN  =      -534.11010862 eV
  energy  without entropy=     -534.11010862  energy(sigma->0) =     -534.11010862
```

At this charge every ion could keep its nominal one. It started from the perfect crystal's positions, slightly shaken. In 17 steps F fell by 0.93 eV, E0 ended at −534.1101 eV, and the largest force ended at 0.026 eV/Å. The cell's moment is 0.00 μB, against 0.00 without the defect. The relaxation and the second sampling of k took 51 min of wall time on 16 CPU cores.

Its atoms are Cl 1 to 35, Co 36 to 41 and Ga 42 to 59. These are the relaxed atoms nearest to the defect, and any others that moved far, with the moments that VASP found in their spheres.

| Atom | From the defect (Å) | Offset x, y, z (Å) | Moved (Å) | Moment (μB) |
|---|---|---|---|---|
| Ga44 | 2.69 | 1.21 −2.18 1.03 | 0.41 | 0.00 |
| Co38 | 2.90 | −0.22 −1.23 −2.61 | 0.50 | −2.72 |
| Co37 | 2.92 | 0.34 2.78 0.81 | 0.49 | 2.73 |
| Cl3 | 3.03 | 2.05 1.30 1.80 | 0.33 | 0.03 |
| Cl33 | 3.16 | −1.65 2.64 −0.51 | 0.44 | 0.04 |
| Cl2 | 3.23 | −2.35 −1.59 −1.54 | 0.27 | −0.04 |
| Cl14 | 3.24 | 2.02 −0.52 −2.48 | 0.39 | −0.04 |
| Cl27 | 3.34 | −3.17 0.19 1.06 | 0.28 | 0.00 |
| Cl16 | 3.47 | 1.38 2.85 −1.40 | 0.09 | 0.04 |
| Cl1 | 3.66 | 0.63 −3.28 −1.50 | 0.19 | −0.04 |
| Cl7 | 3.68 | −0.93 0.88 −3.45 | 0.31 | −0.04 |
| Cl35 | 3.88 | −1.02 2.52 2.77 | 0.37 | 0.04 |
| Ga48 | 4.07 | −0.64 3.06 −2.60 | 0.17 | 0.00 |
| Cl11 | 4.17 | −1.46 −1.45 3.62 | 0.23 | 0.00 |
| Cl6 | 4.32 | 3.53 −2.48 −0.07 | 0.60 | 0.00 |
| Cl5 | 5.17 | −1.14 −2.54 −4.36 | 0.32 | −0.04 |
| Cl12 | 5.18 | 1.44 4.79 1.35 | 0.33 | 0.04 |
| Ga51 | 5.36 | −4.95 2.01 −0.35 | 0.50 | 0.00 |

VASP's levels round the last filled one were these, in eV.

```
 spin component 1
 k-point     1 :       0.2300    0.2700    0.2920
  band No.  band energies     occupation
    261       0.6370      1.00000
    262       0.6610      1.00000
    263       0.7440      1.00000
    264       0.7858      1.00000
    265       0.8958      1.00000
    266       1.0663      1.00000
    267       3.4721      0.00000
    268       3.7544      0.00000
    269       3.8196      0.00000
    270       3.9526      0.00000
    271       4.1024      0.00000
    272       4.1489      0.00000
 spin component 2
 k-point     1 :       0.2300    0.2700    0.2920
  band No.  band energies     occupation
    261       0.6454      1.00000
    262       0.6752      1.00000
    263       0.7639      1.00000
    264       0.8244      1.00000
    265       0.9070      1.00000
    266       1.0693      1.00000
    267       3.4344      0.00000
    268       3.5357      0.00000
    269       3.6398      0.00000
    270       3.9730      0.00000
    271       4.0567      0.00000
    272       4.1068      0.00000
```

The mean potential at the atoms differs from the perfect cell's so that +0.126 eV is added to each, and the perfect cell's highest filled level, 1.169 eV, is taken away. The shares are from VASP's projections on the atoms.

| Spin | Band | Level (eV) | Filling | Atoms spanned | Largest shares |
|---|---|---|---|---|---|
| up | 266 | 0.02 | 1.00 | 8.4 | Ga53 26%, Cl23 15%, Cl24 8% |
| up | 267 | 2.43 | 0.00 | 1.1 | Co38 94% |
| down | 266 | 0.03 | 1.00 | 8.1 | Ga53 27%, Cl23 15%, Cl24 9% |
| down | 267 | 2.39 | 0.00 | 1.2 | Co37 92% |

VASP's potentials at the atoms were these, in eV.

```
       1 -96.9341       2 -96.9259       3 -96.9028       4 -96.4997       5 -96.9187
       6 -96.5631       7 -96.6772       8 -96.3517       9 -96.7813      10 -97.3743
      11 -97.5852      12 -96.9082      13 -97.3772      14 -96.8961      15 -96.6803
      16 -96.8628      17 -96.8723      18 -96.6659      19 -96.6965      20 -97.0178
      21 -96.6442      22 -96.6695      23 -96.2760      24 -96.3942      25 -96.4625
      26 -96.3407      27 -96.9156      28 -97.5058      29 -97.5713      30 -96.7849
      31 -97.5553      32 -96.4351      33 -96.9130      34 -96.6744      35 -96.8965
      36 -90.0431      37 -92.5193      38 -92.4234      39 -89.9639      40 -92.3397
      41 -92.0637      42 -72.2730      43 -73.8204      44 -72.5873      45 -73.0295
      46 -72.8273      47 -72.8369      48 -72.7795      49 -72.7367      50 -72.7145
      51 -72.5584      52 -73.9412      53 -72.1600      54 -72.9674      55 -72.7456
      56 -72.9150      57 -72.6312      58 -72.7827      59 -72.5000
```

The point-charge model gives +0.154 eV for the images. Beyond 5.00 Å the 41 far atoms' potentials differ from the model's by +0.139 V, with a scatter of 0.060 V. So E_corr = 0.154 − (+1)(0.139) = +0.014 eV.

E_defect − E_perfect = −534.1101 − (−539.6392) = 5.529 eV.

With the second sampling of k the same atoms gave this.

```
   1 F= -.53407793E+03 E0= -.53407793E+03  d E =-.132382E-13  mag=    -0.0000
```

There the difference is −534.0779 − (−539.6419) = 5.564 eV. The error bar is √(0.035² + 0.060² + 0.001²), which is rounded to 0.07 eV.

Against the pure elements, with E_F = 0, E_f = 5.529 + (0.014) + (−5.949) + (+1)(1.166) = 0.76 ± 0.07 eV. It becomes 0.76 + (−1.57) = −0.81 eV when fixed by the rival phases.

##### Charge 0, from the atoms of charge −1

VASP printed this energy after each step of the relaxation, in eV, and then these last iterations.

```
   1 F= -.53064750E+03 E0= -.53064197E+03  d E =-.110485E-01  mag=     0.0557
   2 F= -.53076786E+03 E0= -.53076222E+03  d E =-.530768E+03  mag=     0.0193
   3 F= -.53077738E+03 E0= -.53077174E+03  d E =-.530777E+03  mag=     0.0301
   4 F= -.53079200E+03 E0= -.53078636E+03  d E =-.530792E+03  mag=    -0.0285
   5 F= -.53078785E+03 E0= -.53078221E+03  d E =-.530788E+03  mag=    -0.0335
   6 F= -.53078891E+03 E0= -.53078336E+03  d E =-.530789E+03  mag=    -0.1382
   7 F= -.53082281E+03 E0= -.53081727E+03  d E =-.530823E+03  mag=    -0.1580
   8 F= -.53083352E+03 E0= -.53082800E+03  d E =-.530834E+03  mag=    -0.1668
   9 F= -.53083592E+03 E0= -.53083039E+03  d E =-.530836E+03  mag=    -0.1570
  10 F= -.53083882E+03 E0= -.53083335E+03  d E =-.530839E+03  mag=    -0.1952
  11 F= -.53081352E+03 E0= -.53080809E+03  d E =-.530814E+03  mag=    -0.2183
  12 F= -.53083789E+03 E0= -.53083262E+03  d E =-.530838E+03  mag=    -0.2888
  13 F= -.53083148E+03 E0= -.53082608E+03  d E =-.530831E+03  mag=    -0.2342
  14 F= -.53085168E+03 E0= -.53084630E+03  d E =-.530852E+03  mag=    -0.2423
  15 F= -.53085233E+03 E0= -.53084700E+03  d E =-.530852E+03  mag=    -0.2633
  16 F= -.53084632E+03 E0= -.53084109E+03  d E =-.530846E+03  mag=    -0.3019
  17 F= -.53085718E+03 E0= -.53085187E+03  d E =-.530857E+03  mag=    -0.2750
  18 F= -.53085865E+03 E0= -.53085342E+03  d E =-.530859E+03  mag=    -0.3032
  19 F= -.53086452E+03 E0= -.53085941E+03  d E =-.530865E+03  mag=    -0.3424
  20 F= -.53082921E+03 E0= -.53082438E+03  d E =-.530829E+03  mag=    -0.4229
  21 F= -.53086414E+03 E0= -.53085940E+03  d E =-.530864E+03  mag=    -0.4460
  22 F= -.53085278E+03 E0= -.53084805E+03  d E =-.530853E+03  mag=    -0.4477
  23 F= -.53087248E+03 E0= -.53086773E+03  d E =-.530872E+03  mag=    -0.4411
  24 F= -.53087148E+03 E0= -.53086680E+03  d E =-.530871E+03  mag=    -0.4590
  25 F= -.53087600E+03 E0= -.53087141E+03  d E =-.530876E+03  mag=    -0.4787
  26 F= -.53085637E+03 E0= -.53085206E+03  d E =-.530856E+03  mag=    -0.5360
  27 F= -.53087497E+03 E0= -.53087114E+03  d E =-.530875E+03  mag=    -0.6217
  28 F= -.53079628E+03 E0= -.53079202E+03  d E =-.530796E+03  mag=    -0.5475
  29 F= -.53088065E+03 E0= -.53087636E+03  d E =-.530881E+03  mag=    -0.5421
  30 F= -.53085172E+03 E0= -.53084769E+03  d E =-.530852E+03  mag=    -0.5876
  31 F= -.53085977E+03 E0= -.53085542E+03  d E =-.530860E+03  mag=    -0.5288
  32 F= -.53085704E+03 E0= -.53085274E+03  d E =-.530857E+03  mag=    -0.5401
   1 F= -.53088934E+03 E0= -.53088590E+03  d E =-.688498E-02  mag=    -0.6890
   1 F= -.53086468E+03 E0= -.53086468E+03  d E =-.385125E-11  mag=    -1.0000
   1 F= -.53089093E+03 E0= -.53089093E+03  d E =-.273934E-05  mag=    -1.0000
   1 F= -.53090412E+03 E0= -.53090412E+03  d E =-.141475E-12  mag=    -1.0000
   1 F= -.53090855E+03 E0= -.53090855E+03  d E =-.507198E-18  mag=    -1.0000

       N       E                     dE             d eps       ncg     rms          rms(c)
DAV:   1    -0.530908540206E+03   -0.53091E+03   -0.25837E-04   608   0.555E-02    0.180E-02
DAV:   2    -0.530908547166E+03   -0.69606E-05   -0.74045E-05   608   0.322E-02    0.170E-02
DAV:   3    -0.530908550244E+03   -0.30780E-05   -0.29941E-05   608   0.192E-02
   1 F= -.53090855E+03 E0= -.53090855E+03  d E =-.507198E-18  mag=    -1.0000

  free  energy   TOTEN  =      -530.90855024 eV
  energy  without entropy=     -530.90855024  energy(sigma->0) =     -530.90855024
```

It has 1 electron more than the nominal charges would give. It started from an earlier relaxed structure of charge −1, whose atoms had ended in other places. In 37 steps F fell by 0.26 eV, E0 ended at −530.9085 eV, and the largest force ended at 0.094 eV/Å. The cell's moment is −1.00 μB, against 0.00 without the defect. The relaxation and the second sampling of k took 223 min of wall time on 16 CPU cores.

Its atoms are Cl 1 to 35, Co 36 to 41 and Ga 42 to 59. These are the relaxed atoms nearest to the defect, and any others that moved far, with the moments that VASP found in their spheres.

| Atom | From the defect (Å) | Offset x, y, z (Å) | Moved (Å) | Moment (μB) |
|---|---|---|---|---|
| Ga44 | 2.44 | 1.07 −2.03 0.84 | 0.59 | 0.00 |
| Co37 | 2.78 | 0.34 2.64 0.81 | 0.35 | 1.96 |
| Co38 | 2.96 | −0.32 −1.11 −2.72 | 0.54 | −2.71 |
| Cl3 | 3.06 | 2.12 1.16 1.87 | 0.23 | 0.01 |
| Cl14 | 3.08 | 1.91 −0.52 −2.36 | 0.49 | −0.03 |
| Cl33 | 3.20 | −1.72 2.64 −0.58 | 0.46 | 0.01 |
| Cl2 | 3.22 | −2.35 −1.51 −1.60 | 0.34 | −0.04 |
| Cl27 | 3.34 | −3.16 0.21 1.07 | 0.26 | 0.00 |
| Cl16 | 3.46 | 1.34 2.84 −1.46 | 0.02 | 0.01 |
| Cl1 | 3.73 | 0.59 −3.35 −1.52 | 0.28 | −0.02 |
| Cl35 | 3.83 | −0.99 2.39 2.82 | 0.24 | 0.01 |
| Cl7 | 3.87 | −0.92 0.96 −3.63 | 0.42 | −0.05 |
| Ga48 | 4.09 | −0.65 3.11 −2.58 | 0.12 | 0.00 |
| Cl11 | 4.16 | −1.42 −1.39 3.66 | 0.26 | 0.00 |
| Cl6 | 4.28 | 3.47 −2.50 −0.06 | 0.63 | 0.00 |
| Cl5 | 5.22 | −1.12 −2.55 −4.42 | 0.36 | −0.04 |
| Ga51 | 5.25 | −4.69 2.32 −0.48 | 0.32 | 0.00 |
| Cl31 | 6.04 | 1.33 −0.81 −5.84 | 0.34 | 0.00 |

VASP's levels round the last filled one were these, in eV.

```
 spin component 1
 k-point     1 :       0.2300    0.2700    0.2920
  band No.  band energies     occupation
    261       1.0228      1.00000
    262       1.3010      1.00000
    263       1.7571      1.00000
    264       1.8933      1.00000
    265       1.9765      1.00000
    266       2.0627      1.00000
    267       3.2842      0.00000
    268       3.6945      0.00000
    269       3.7072      0.00000
    270       3.8416      0.00000
    271       4.0699      0.00000
    272       4.1143      0.00000
 spin component 2
 k-point     1 :       0.2300    0.2700    0.2920
  band No.  band energies     occupation
    262       0.7857      1.00000
    263       0.9035      1.00000
    264       1.0511      1.00000
    265       2.9230      1.00000
    266       3.0099      1.00000
    267       3.0188      1.00000
    268       3.4957      0.00000
    269       3.9442      0.00000
    270       4.0798      0.00000
    271       4.1302      0.00000
    272       4.1851      0.00000
    273       4.2238      0.00000
```

The mean potential at the atoms differs from the perfect cell's so that +0.067 eV is added to each, and the perfect cell's highest filled level, 1.169 eV, is taken away. The shares are from VASP's projections on the atoms.

| Spin | Band | Level (eV) | Filling | Atoms spanned | Largest shares |
|---|---|---|---|---|---|
| up | 262 | 0.20 | 1.00 | 1.5 | Co37 80%, Cl12 8%, Cl3 5% |
| up | 263 | 0.65 | 1.00 | 1.7 | Co37 76%, Cl35 7%, Cl16 7% |
| up | 264 | 0.79 | 1.00 | 1.2 | Co37 93% |
| up | 265 | 0.87 | 1.00 | 1.1 | Co37 94% |
| up | 266 | 0.96 | 1.00 | 1.2 | Co37 90%, Cl33 4% |
| up | 267 | 2.18 | 0.00 | 1.2 | Co38 91% |
| down | 265 | 1.82 | 1.00 | 1.1 | Co37 94% |
| down | 266 | 1.91 | 1.00 | 1.1 | Co37 95% |
| down | 267 | 1.92 | 1.00 | 1.1 | Co37 95% |
| down | 268 | 2.39 | 0.00 | 1.2 | Co40 93% |

E_defect − E_perfect = −530.9085 − (−539.6392) = 8.731 eV.

With the second sampling of k the same atoms gave this.

```
   1 F= -.53089081E+03 E0= -.53089081E+03  d E =-.259921E-19  mag=    -1.0000
```

There the difference is −530.8908 − (−539.6419) = 8.751 eV. The error bar is √(0.020² + 0.019²), which is rounded to 0.03 eV.

Against the pure elements, with E_F = 0, E_f = 8.731 + (−5.949) = 2.78 ± 0.03 eV. It becomes 2.78 + (−1.57) = 1.21 eV when fixed by the rival phases.

##### Charge 0, another start

VASP printed this energy after each step of the relaxation, in eV, and then these last iterations.

```
   1 F= -.52967331E+03 E0= -.52967331E+03  d E =-.337335E-23  mag=    -0.9996
   1 F= -.53050748E+03 E0= -.53050748E+03  d E =-.530507E+03  mag=    -1.0003
   2 F= -.53068431E+03 E0= -.53068431E+03  d E =-.530684E+03  mag=    -1.0002
   3 F= -.53073749E+03 E0= -.53073749E+03  d E =-.530737E+03  mag=    -1.0002
   4 F= -.53075949E+03 E0= -.53075949E+03  d E =-.530759E+03  mag=    -0.9999
   5 F= -.53077524E+03 E0= -.53077524E+03  d E =-.530775E+03  mag=    -0.9999
   6 F= -.53078685E+03 E0= -.53078685E+03  d E =-.530787E+03  mag=    -1.0000
   7 F= -.53079499E+03 E0= -.53079499E+03  d E =-.530795E+03  mag=    -1.0002
   8 F= -.53080162E+03 E0= -.53080162E+03  d E =-.530802E+03  mag=    -1.0000
   9 F= -.53080531E+03 E0= -.53080531E+03  d E =-.530805E+03  mag=    -1.0003
  10 F= -.53080618E+03 E0= -.53080618E+03  d E =-.530806E+03  mag=    -1.0001
  11 F= -.53080970E+03 E0= -.53080970E+03  d E =-.530810E+03  mag=    -1.0000
  12 F= -.53081208E+03 E0= -.53081208E+03  d E =-.530812E+03  mag=    -1.0001
  13 F= -.53081428E+03 E0= -.53081428E+03  d E =-.530814E+03  mag=    -0.9999
  14 F= -.53081930E+03 E0= -.53081930E+03  d E =-.530819E+03  mag=    -1.0000
  15 F= -.53082772E+03 E0= -.53082772E+03  d E =-.530828E+03  mag=    -1.0000
  16 F= -.53082315E+03 E0= -.53082315E+03  d E =-.530823E+03  mag=    -0.9999
  17 F= -.53083492E+03 E0= -.53083492E+03  d E =-.530835E+03  mag=    -1.0000
  18 F= -.53082885E+03 E0= -.53082885E+03  d E =-.530829E+03  mag=    -1.0000
  19 F= -.53084468E+03 E0= -.53084468E+03  d E =-.530845E+03  mag=    -1.0000
  20 F= -.53084469E+03 E0= -.53084469E+03  d E =-.530845E+03  mag=    -1.0000
   1 F= -.53084738E+03 E0= -.53084738E+03  d E =-.669387E-11  mag=    -1.0000
   1 F= -.53076797E+03 E0= -.53076797E+03  d E =-.342357E-25  mag=    -1.0009
   1 F= -.53084532E+03 E0= -.53084532E+03  d E =-.217760E-27  mag=    -1.0000
   1 F= -.53084810E+03 E0= -.53084810E+03  d E =-.579947E-27  mag=    -1.0000
   1 F= -.53085003E+03 E0= -.53085003E+03  d E =-.127508E-25  mag=    -1.0000

       N       E                     dE             d eps       ncg     rms          rms(c)
...
DAV:   9    -0.530851072162E+03   -0.11892E-03   -0.30948E-02  1448   0.460E-01    0.383E-01
DAV:  10    -0.530850625724E+03    0.44644E-03   -0.34826E-03  1728   0.284E-01    0.325E-01
DAV:  11    -0.530850185798E+03    0.43993E-03   -0.21708E-03  1656   0.283E-01    0.154E-01
DAV:  12    -0.530850039348E+03    0.14645E-03   -0.18416E-03  1496   0.212E-01    0.755E-02
DAV:  13    -0.530850085050E+03   -0.45702E-04   -0.20324E-03  1552   0.140E-01    0.995E-02
DAV:  14    -0.530850027443E+03    0.57607E-04   -0.27448E-04   696   0.809E-02
   1 F= -.53085003E+03 E0= -.53085003E+03  d E =-.127508E-25  mag=    -1.0000

  free  energy   TOTEN  =      -530.85002744 eV
  energy  without entropy=     -530.85002744  energy(sigma->0) =     -530.85002744
```

It has 1 electron more than the nominal charges would give. It started from PET-MAD's structure, with the bonds round one or two ions bent to hold the extra charge, slightly shaken. In 26 steps F fell by 1.18 eV, E0 ended at −530.8500 eV, and the largest force ended at 0.031 eV/Å. The cell's moment is −1.00 μB, against 0.00 without the defect. The relaxation and the second sampling of k took 80 min of wall time on 16 CPU cores.

Its atoms are Cl 1 to 35, Co 36 to 41 and Ga 42 to 59. These are the relaxed atoms nearest to the defect, and any others that moved far, with the moments that VASP found in their spheres.

| Atom | From the defect (Å) | Offset x, y, z (Å) | Moved (Å) | Moment (μB) |
|---|---|---|---|---|
| Ga44 | 0.97 | 0.96 −0.12 −0.10 | 2.37 | −0.02 |
| Co37 | 2.52 | 0.44 2.35 0.79 | 0.17 | 1.96 |
| Co38 | 2.87 | −0.39 −1.12 −2.62 | 0.45 | −2.69 |
| Cl3 | 3.20 | 2.26 0.99 2.04 | 0.16 | 0.00 |
| Cl2 | 3.35 | −2.44 −1.74 −1.50 | 0.16 | −0.04 |
| Cl27 | 3.39 | −3.26 0.37 0.88 | 0.17 | 0.00 |
| Cl16 | 3.41 | 1.37 2.75 −1.49 | 0.06 | 0.00 |
| Cl6 | 3.50 | 3.12 −1.57 −0.25 | 0.56 | 0.00 |
| Cl14 | 3.53 | 1.84 −0.38 −2.98 | 0.21 | −0.04 |
| Cl7 | 3.55 | −1.20 1.03 −3.18 | 0.11 | −0.04 |
| Cl33 | 3.60 | −1.67 3.17 −0.37 | 0.17 | 0.01 |
| Cl1 | 3.63 | 0.58 −3.13 −1.74 | 0.40 | −0.04 |
| Cl35 | 3.65 | −0.94 2.16 2.79 | 0.05 | 0.01 |
| Cl11 | 3.95 | −1.50 −1.41 3.37 | 0.08 | 0.00 |
| Cl5 | 5.17 | −1.39 −2.14 −4.50 | 0.38 | −0.04 |

VASP's levels round the last filled one were these, in eV.

```
 spin component 1
 k-point     1 :       0.2300    0.2700    0.2920
  band No.  band energies     occupation
    261       0.8469      1.00000
    262       0.9484      1.00000
    263       1.1245      1.00000
    264       1.2553      1.00000
    265       1.2935      1.00000
    266       1.3629      1.00000
    267       3.4467      0.00000
    268       3.5459      0.00000
    269       3.6786      0.00000
    270       3.9270      0.00000
    271       4.0647      0.00000
    272       4.1269      0.00000
 spin component 2
 k-point     1 :       0.2300    0.2700    0.2920
  band No.  band energies     occupation
    262       0.7764      1.00000
    263       0.8422      1.00000
    264       0.9773      1.00000
    265       2.1525      1.00000
    266       2.2113      1.00000
    267       2.3910      1.00000
    268       3.4720      0.00000
    269       3.9241      0.00000
    270       4.0505      0.00000
    271       4.0806      0.00000
    272       4.1850      0.00000
    273       4.2469      0.00000
```

The mean potential at the atoms differs from the perfect cell's so that +0.092 eV is added to each, and the perfect cell's highest filled level, 1.169 eV, is taken away. The shares are from VASP's projections on the atoms.

| Spin | Band | Level (eV) | Filling | Atoms spanned | Largest shares |
|---|---|---|---|---|---|
| up | 264 | 0.18 | 1.00 | 1.4 | Co37 83%, Cl3 3% |
| up | 265 | 0.22 | 1.00 | 1.5 | Co37 82%, Cl33 5%, Cl16 3% |
| up | 266 | 0.29 | 1.00 | 2 | Co37 71%, Ga44 8%, Cl12 4% |
| up | 267 | 2.37 | 0.00 | 1.2 | Co38 93% |
| down | 265 | 1.08 | 1.00 | 1.1 | Co37 94% |
| down | 266 | 1.13 | 1.00 | 1.2 | Co37 93% |
| down | 267 | 1.31 | 1.00 | 1.3 | Co37 88%, Ga44 5% |
| down | 268 | 2.40 | 0.00 | 1.2 | Co40 93% |

E_defect − E_perfect = −530.8500 − (−539.6392) = 8.789 eV.

With the second sampling of k the same atoms gave this.

```
   1 F= -.53086475E+03 E0= -.53086475E+03  d E =-.418922E-24  mag=    -0.9960
```

There the difference is −530.8647 − (−539.6419) = 8.777 eV. The error bar is √(0.012² + 0.001²), which is rounded to 0.01 eV.

Against the pure elements, with E_F = 0, E_f = 8.789 + (−5.949) = 2.84 ± 0.01 eV. It becomes 2.84 + (−1.57) = 1.27 eV when fixed by the rival phases. The first start shown for this charge has a formation energy lower by 0.059 eV, and that one counts.

##### Charge −1, from the atoms of charge 0

VASP printed this energy after each step of the relaxation, in eV, and then these last iterations.

```
   1 F= -.52748231E+03 E0= -.52747670E+03  d E =-.112168E-01  mag=    -0.6098
   2 F= -.52759142E+03 E0= -.52758686E+03  d E =-.527591E+03  mag=    -0.5128
   3 F= -.52757211E+03 E0= -.52756775E+03  d E =-.527572E+03  mag=    -0.4730
   4 F= -.52761767E+03 E0= -.52761374E+03  d E =-.527618E+03  mag=    -0.3954
   5 F= -.52755791E+03 E0= -.52755453E+03  d E =-.527558E+03  mag=    -0.3113
   6 F= -.52765288E+03 E0= -.52765015E+03  d E =-.527653E+03  mag=    -0.2277
   7 F= -.52770997E+03 E0= -.52770997E+03  d E =-.527710E+03  mag=     0.0000
   8 F= -.52777681E+03 E0= -.52777681E+03  d E =-.527777E+03  mag=     0.0000
   9 F= -.52778415E+03 E0= -.52778415E+03  d E =-.527784E+03  mag=     0.0000
  10 F= -.52783039E+03 E0= -.52783039E+03  d E =-.527830E+03  mag=     0.0000
  11 F= -.52786212E+03 E0= -.52786212E+03  d E =-.527862E+03  mag=     0.0000
  12 F= -.52787215E+03 E0= -.52787215E+03  d E =-.527872E+03  mag=     0.0000
  13 F= -.52787974E+03 E0= -.52787974E+03  d E =-.527880E+03  mag=     0.0000
  14 F= -.52787420E+03 E0= -.52787420E+03  d E =-.527874E+03  mag=     0.0000
  15 F= -.52788973E+03 E0= -.52788973E+03  d E =-.527890E+03  mag=     0.0000
  16 F= -.52787992E+03 E0= -.52787992E+03  d E =-.527880E+03  mag=    -0.0000
  17 F= -.52789332E+03 E0= -.52789332E+03  d E =-.527893E+03  mag=    -0.0000
  18 F= -.52772016E+03 E0= -.52772016E+03  d E =-.527720E+03  mag=     0.0000
  19 F= -.52789037E+03 E0= -.52789037E+03  d E =-.527890E+03  mag=     0.0000
  20 F= -.52789360E+03 E0= -.52789360E+03  d E =-.527894E+03  mag=     0.0000
  21 F= -.52788728E+03 E0= -.52788728E+03  d E =-.527887E+03  mag=     0.0000
  22 F= -.52789633E+03 E0= -.52789633E+03  d E =-.527896E+03  mag=    -0.0000
  23 F= -.52786990E+03 E0= -.52786990E+03  d E =-.527870E+03  mag=     0.0000
  24 F= -.52789781E+03 E0= -.52789781E+03  d E =-.527898E+03  mag=     0.0000
   1 F= -.52790074E+03 E0= -.52790074E+03  d E =-.101163E-25  mag=    -0.0000

       N       E                     dE             d eps       ncg     rms          rms(c)
DAV:   1    -0.527900736690E+03   -0.52790E+03   -0.18939E-04   616   0.439E-02    0.318E-02
DAV:   2    -0.527900739460E+03   -0.27701E-05   -0.39848E-05   608   0.158E-02    0.276E-02
DAV:   3    -0.527900739979E+03   -0.51882E-06   -0.11519E-05   584   0.808E-03
   1 F= -.52790074E+03 E0= -.52790074E+03  d E =-.101163E-25  mag=    -0.0000

  free  energy   TOTEN  =      -527.90073998 eV
  energy  without entropy=     -527.90073998  energy(sigma->0) =     -527.90073998
```

It has 2 electrons more than the nominal charges would give. It started from an earlier relaxed structure of charge 0, whose atoms had ended in other places. In 25 steps F fell by 0.42 eV, E0 ended at −527.9007 eV, and the largest force ended at 0.040 eV/Å. The cell's moment is 0.00 μB, against 0.00 without the defect. The relaxation and the second sampling of k took 145 min of wall time on 16 CPU cores.

Its atoms are Cl 1 to 35, Co 36 to 41 and Ga 42 to 59. These are the relaxed atoms nearest to the defect, and any others that moved far, with the moments that VASP found in their spheres.

| Atom | From the defect (Å) | Offset x, y, z (Å) | Moved (Å) | Moment (μB) |
|---|---|---|---|---|
| Ga44 | 1.01 | 0.90 −0.18 −0.42 | 2.54 | 0.00 |
| Co37 | 2.30 | 0.53 2.13 0.70 | 0.25 | 1.97 |
| Co38 | 2.57 | −0.45 −0.99 −2.33 | 0.19 | −1.96 |
| Cl3 | 3.28 | 2.33 0.93 2.11 | 0.24 | 0.01 |
| Cl27 | 3.41 | −3.27 0.38 0.87 | 0.16 | 0.00 |
| Cl6 | 3.41 | 3.01 −1.60 −0.21 | 0.64 | 0.00 |
| Cl2 | 3.42 | −2.55 −1.73 −1.49 | 0.13 | −0.01 |
| Cl16 | 3.53 | 1.38 2.85 −1.56 | 0.14 | 0.01 |
| Cl33 | 3.54 | −1.65 3.11 −0.40 | 0.12 | 0.01 |
| Cl14 | 3.54 | 1.92 −0.34 −2.96 | 0.21 | 0.00 |
| Cl35 | 3.55 | −0.87 2.04 2.78 | 0.12 | 0.01 |
| Cl7 | 3.66 | −1.12 1.09 −3.31 | 0.13 | −0.01 |
| Cl1 | 3.67 | 0.58 −3.18 −1.74 | 0.40 | −0.01 |
| Cl11 | 3.92 | −1.48 −1.39 3.35 | 0.11 | 0.00 |
| Ga51 | 5.42 | −4.63 2.79 −0.34 | 0.43 | 0.00 |

VASP's levels round the last filled one were these, in eV.

```
 spin component 1
 k-point     1 :       0.2300    0.2700    0.2920
  band No.  band energies     occupation
    262       1.1257      1.00000
    263       1.1833      1.00000
    264       1.2339      1.00000
    265       2.0603      1.00000
    266       2.2119      1.00000
    267       2.4127      1.00000
    268       3.5736      0.00000
    269       3.9563      0.00000
    270       4.0179      0.00000
    271       4.1869      0.00000
    272       4.2287      0.00000
    273       4.2863      0.00000
 spin component 2
 k-point     1 :       0.2300    0.2700    0.2920
  band No.  band energies     occupation
    262       1.2252      1.00000
    263       1.3308      1.00000
    264       1.4734      1.00000
    265       2.1047      1.00000
    266       2.1876      1.00000
    267       2.4214      1.00000
    268       3.3643      0.00000
    269       3.9098      0.00000
    270       4.0228      0.00000
    271       4.1124      0.00000
    272       4.1423      0.00000
    273       4.2078      0.00000
```

The mean potential at the atoms differs from the perfect cell's so that +0.043 eV is added to each, and the perfect cell's highest filled level, 1.169 eV, is taken away. The shares are from VASP's projections on the atoms.

| Spin | Band | Level (eV) | Filling | Atoms spanned | Largest shares |
|---|---|---|---|---|---|
| up | 264 | 0.11 | 1.00 | 1.3 | Co37 86% |
| up | 265 | 0.93 | 1.00 | 1.2 | Co38 93% |
| up | 266 | 1.09 | 1.00 | 1.2 | Co38 91% |
| up | 267 | 1.29 | 1.00 | 1.6 | Co38 79%, Co37 7%, Ga44 5% |
| up | 268 | 2.45 | 0.00 | 1.2 | Co41 93% |
| down | 263 | 0.21 | 1.00 | 1.4 | Co38 85%, Cl7 5%, Cl2 3% |
| down | 264 | 0.35 | 1.00 | 2.7 | Co38 59%, Cl2 8%, Cl7 7% |
| down | 265 | 0.98 | 1.00 | 1.1 | Co37 95% |
| down | 266 | 1.06 | 1.00 | 1.1 | Co37 93% |
| down | 267 | 1.30 | 1.00 | 1.5 | Co37 82%, Co38 7%, Ga44 5% |
| down | 268 | 2.24 | 0.00 | 1.2 | Co40 92% |

VASP's potentials at the atoms were these, in eV.

```
       1 -96.6550       2 -96.6291       3 -96.9407       4 -96.6459       5 -96.5368
       6 -96.6888       7 -96.4798       8 -96.3601       9 -96.9558      10 -97.5670
      11 -97.6798      12 -96.6781      13 -97.4261      14 -96.7750      15 -96.7699
      16 -96.7015      17 -96.9385      18 -96.8125      19 -96.8936      20 -97.0222
      21 -96.4903      22 -96.8677      23 -96.4517      24 -96.6280      25 -96.5809
      26 -96.4349      27 -96.9375      28 -97.5274      29 -97.5953      30 -96.8522
      31 -97.5053      32 -96.6300      33 -96.6455      34 -96.8218      35 -96.6899
      36 -90.0693      37 -89.0142      38 -89.0828      39 -90.0234      40 -92.4418
      41 -92.2150      42 -72.5749      43 -74.0057      44 -72.5587      45 -73.1157
      46 -72.7410      47 -72.9280      48 -72.7071      49 -72.7765      50 -72.7235
      51 -72.4124      52 -74.0431      53 -72.3534      54 -73.0310      55 -72.8903
      56 -72.9534      57 -72.7653      58 -72.8874      59 -72.6725
```

Co38, 2.6 Å away, lies 2.8 V from the far atoms' median, and its moment has gone from −2.73 to −1.96 μB, so it holds a carrier. So the alignment leaves out Cl5.

The point-charge model gives +0.154 eV for the images. Beyond 5.00 Å the 39 remaining far atoms' potentials differ from the model's by +0.099 V, with a scatter of 0.065 V. So E_corr = 0.154 − (−1)(0.099) = +0.253 eV.

E_defect − E_perfect = −527.9007 − (−539.6392) = 11.738 eV.

With the second sampling of k the same atoms gave this.

```
   1 F= -.52794703E+03 E0= -.52794703E+03  d E =-.923585E-12  mag=    -0.0000
```

There the difference is −527.9470 − (−539.6419) = 11.695 eV. The error bar is √(0.044² + 0.065² + 0.001²), which is rounded to 0.08 eV.

Against the pure elements, with E_F = 0, E_f = 11.738 + (0.253) + (−5.949) + (−1)(1.166) = 4.88 ± 0.08 eV. It becomes 4.88 + (−1.57) = 3.31 eV when fixed by the rival phases.

##### Charge −1, another start

VASP printed this energy after each step of the relaxation, in eV, and then these last iterations.

```
   1 F= -.52687085E+03 E0= -.52687085E+03  d E =-.260201E-10  mag=    -0.0000
   1 F= -.52749948E+03 E0= -.52749948E+03  d E =-.527499E+03  mag=     0.0000
   2 F= -.52759910E+03 E0= -.52759910E+03  d E =-.527599E+03  mag=     0.0000
   3 F= -.52764827E+03 E0= -.52764827E+03  d E =-.527648E+03  mag=    -0.0000
   4 F= -.52765150E+03 E0= -.52765150E+03  d E =-.527652E+03  mag=    -0.0000
   5 F= -.52766814E+03 E0= -.52766814E+03  d E =-.527668E+03  mag=     0.0000
   6 F= -.52772981E+03 E0= -.52772981E+03  d E =-.527730E+03  mag=    -0.0000
   7 F= -.52771831E+03 E0= -.52771831E+03  d E =-.527718E+03  mag=    -0.0000
   8 F= -.52777492E+03 E0= -.52777492E+03  d E =-.527775E+03  mag=    -0.0000
   9 F= -.52777725E+03 E0= -.52777725E+03  d E =-.527777E+03  mag=     0.0000
  10 F= -.52777260E+03 E0= -.52777260E+03  d E =-.527773E+03  mag=     0.0000
  11 F= -.52779756E+03 E0= -.52779756E+03  d E =-.527798E+03  mag=     0.0000
  12 F= -.52774189E+03 E0= -.52774189E+03  d E =-.527742E+03  mag=    -0.0000
  13 F= -.52780804E+03 E0= -.52780804E+03  d E =-.527808E+03  mag=    -0.0000
  14 F= -.52781446E+03 E0= -.52781446E+03  d E =-.527814E+03  mag=     0.0000
  15 F= -.52781590E+03 E0= -.52781590E+03  d E =-.527816E+03  mag=     0.0000
  16 F= -.52781484E+03 E0= -.52781484E+03  d E =-.527815E+03  mag=     0.0000
  17 F= -.52781959E+03 E0= -.52781959E+03  d E =-.527820E+03  mag=    -0.0000
  18 F= -.52782127E+03 E0= -.52782127E+03  d E =-.527821E+03  mag=    -0.0000
  19 F= -.52782331E+03 E0= -.52782331E+03  d E =-.527823E+03  mag=    -0.0000
  20 F= -.52782770E+03 E0= -.52782770E+03  d E =-.527828E+03  mag=    -0.0000
  21 F= -.52782912E+03 E0= -.52782912E+03  d E =-.527829E+03  mag=    -0.0000
  22 F= -.52783010E+03 E0= -.52783010E+03  d E =-.527830E+03  mag=    -0.0000
  23 F= -.52782758E+03 E0= -.52782758E+03  d E =-.527828E+03  mag=    -0.0000
  24 F= -.52782951E+03 E0= -.52782951E+03  d E =-.527830E+03  mag=    -0.0000
  25 F= -.52783373E+03 E0= -.52783373E+03  d E =-.527834E+03  mag=    -0.0000
  26 F= -.52783147E+03 E0= -.52783147E+03  d E =-.527831E+03  mag=    -0.0000
  27 F= -.52783179E+03 E0= -.52783179E+03  d E =-.527832E+03  mag=    -0.0000
   1 F= -.52783400E+03 E0= -.52783400E+03  d E =-.123890E-17  mag=    -0.0000

       N       E                     dE             d eps       ncg     rms          rms(c)
DAV:   1    -0.527833991857E+03   -0.52783E+03   -0.34679E-04   568   0.526E-02    0.285E-02
DAV:   2    -0.527833998761E+03   -0.69038E-05   -0.80892E-05   560   0.265E-02    0.316E-02
DAV:   3    -0.527834000028E+03   -0.12671E-05   -0.25830E-05   560   0.126E-02
   1 F= -.52783400E+03 E0= -.52783400E+03  d E =-.123890E-17  mag=    -0.0000

  free  energy   TOTEN  =      -527.83400003 eV
  energy  without entropy=     -527.83400003  energy(sigma->0) =     -527.83400003
```

It has 2 electrons more than the nominal charges would give. It started from the perfect crystal's positions, with the bonds round one or two ions bent to hold the extra charge, slightly shaken. In 29 steps F fell by 0.96 eV, E0 ended at −527.8340 eV, and the largest force ended at 0.079 eV/Å. The cell's moment is 0.00 μB, against 0.00 without the defect. The relaxation and the second sampling of k took 137 min of wall time on 16 CPU cores.

Its atoms are Cl 1 to 35, Co 36 to 41 and Ga 42 to 59. These are the relaxed atoms nearest to the defect, and any others that moved far, with the moments that VASP found in their spheres.

| Atom | From the defect (Å) | Offset x, y, z (Å) | Moved (Å) | Moment (μB) |
|---|---|---|---|---|
| Ga44 | 1.93 | 0.81 −1.72 0.34 | 1.17 | 0.01 |
| Co37 | 2.79 | 0.35 2.64 0.83 | 0.36 | 1.95 |
| Co38 | 2.81 | −0.23 −1.16 −2.55 | 0.41 | −1.96 |
| Cl3 | 3.08 | 2.14 1.13 1.90 | 0.21 | 0.01 |
| Cl14 | 3.22 | 2.01 −0.49 −2.46 | 0.38 | −0.01 |
| Cl33 | 3.28 | −1.72 2.74 −0.55 | 0.36 | 0.01 |
| Cl2 | 3.30 | −2.41 −1.59 −1.60 | 0.28 | −0.01 |
| Cl27 | 3.33 | −3.17 0.19 1.02 | 0.24 | 0.00 |
| Cl16 | 3.49 | 1.34 2.88 −1.46 | 0.05 | 0.01 |
| Cl7 | 3.78 | −0.93 0.98 −3.53 | 0.33 | −0.01 |
| Cl35 | 3.83 | −1.00 2.36 2.85 | 0.22 | 0.01 |
| Cl1 | 3.86 | 0.64 −3.43 −1.64 | 0.41 | −0.01 |
| Cl6 | 4.08 | 3.34 −2.35 −0.04 | 0.54 | 0.00 |
| Ga48 | 4.09 | −0.66 3.07 −2.62 | 0.17 | 0.00 |
| Ga42 | 4.54 | 3.96 2.21 −0.20 | 0.39 | 0.00 |
| Ga51 | 5.21 | −4.59 2.41 −0.47 | 0.35 | 0.00 |

VASP's levels round the last filled one were these, in eV.

```
 spin component 1
 k-point     1 :       0.2300    0.2700    0.2920
  band No.  band energies     occupation
    262       1.8197      1.00000
    263       1.8893      1.00000
    264       1.9656      1.00000
    265       2.5911      1.00000
    266       2.6532      1.00000
    267       2.8141      1.00000
    268       3.5710      0.00000
    269       4.0348      0.00000
    270       4.0735      0.00000
    271       4.1932      0.00000
    272       4.2758      0.00000
    273       4.3251      0.00000
 spin component 2
 k-point     1 :       0.2300    0.2700    0.2920
  band No.  band energies     occupation
    262       1.5791      1.00000
    263       1.7189      1.00000
    264       1.8725      1.00000
    265       2.8204      1.00000
    266       2.8994      1.00000
    267       2.9159      1.00000
    268       3.4103      0.00000
    269       3.9046      0.00000
    270       4.0337      0.00000
    271       4.1227      0.00000
    272       4.1478      0.00000
    273       4.2352      0.00000
```

The mean potential at the atoms differs from the perfect cell's so that +0.015 eV is added to each, and the perfect cell's highest filled level, 1.169 eV, is taken away. The shares are from VASP's projections on the atoms.

| Spin | Band | Level (eV) | Filling | Atoms spanned | Largest shares |
|---|---|---|---|---|---|
| up | 262 | 0.67 | 1.00 | 1.2 | Co37 93% |
| up | 263 | 0.74 | 1.00 | 1.1 | Co37 95% |
| up | 264 | 0.81 | 1.00 | 1.2 | Co37 90%, Cl33 4% |
| up | 265 | 1.44 | 1.00 | 1.2 | Co38 93% |
| up | 266 | 1.50 | 1.00 | 1.1 | Co38 96% |
| up | 267 | 1.66 | 1.00 | 1.2 | Co38 92% |
| up | 268 | 2.42 | 0.00 | 1.2 | Co41 93% |
| down | 262 | 0.43 | 1.00 | 1.2 | Co38 92% |
| down | 263 | 0.57 | 1.00 | 1.2 | Co38 92% |
| down | 264 | 0.72 | 1.00 | 1.6 | Co38 79%, Cl14 6%, Cl7 4% |
| down | 265 | 1.67 | 1.00 | 1.1 | Co37 94% |
| down | 266 | 1.75 | 1.00 | 1.1 | Co37 95% |
| down | 267 | 1.76 | 1.00 | 1.1 | Co37 96% |
| down | 268 | 2.26 | 0.00 | 1.1 | Co40 94% |

VASP's potentials at the atoms were these, in eV.

```
       1 -96.9482       2 -96.6017       3 -96.9266       4 -96.6213       5 -96.5582
       6 -96.5429       7 -96.3324       8 -96.3404       9 -96.9586      10 -97.5121
      11 -97.6630      12 -96.6813      13 -97.3934      14 -96.7908      15 -96.7265
      16 -96.6075      17 -96.9932      18 -96.7707      19 -96.8922      20 -96.9793
      21 -96.5271      22 -96.8305      23 -96.4446      24 -96.5941      25 -96.5901
      26 -96.5489      27 -96.9308      28 -97.5389      29 -97.6038      30 -96.8840
      31 -97.6310      32 -96.6047      33 -96.6760      34 -96.7905      35 -96.6702
      36 -90.0572      37 -88.2674      38 -88.5317      39 -90.0004      40 -92.4529
      41 -92.2219      42 -72.4371      43 -73.9732      44 -72.5414      45 -73.1248
      46 -72.7104      47 -72.9350      48 -72.6495      49 -72.7317      50 -72.7429
      51 -72.4605      52 -74.0425      53 -72.3841      54 -72.9884      55 -72.8988
      56 -72.9451      57 -72.7481      58 -72.9301      59 -72.6691
```

Co37, 2.8 Å away, lies 3.9 V from the far atoms' median, and its moment has gone from 2.73 to 1.95 μB, so it holds a carrier. So the alignment leaves out Cl12. Co38, 2.8 Å away, lies 3.4 V from the far atoms' median, and its moment has gone from −2.73 to −1.96 μB, so it holds a carrier. So the alignment leaves out Cl5.

The point-charge model gives +0.154 eV for the images. Beyond 5.00 Å the 39 remaining far atoms' potentials differ from the model's by +0.098 V, with a scatter of 0.085 V. So E_corr = 0.154 − (−1)(0.098) = +0.251 eV.

E_defect − E_perfect = −527.8340 − (−539.6392) = 11.805 eV.

With the second sampling of k the same atoms gave this.

```
   1 F= -.52782521E+03 E0= -.52782521E+03  d E =-.399593E-19  mag=    -0.0000
```

There the difference is −527.8252 − (−539.6419) = 11.817 eV. The error bar is √(0.012² + 0.085² + 0.006²), which is rounded to 0.09 eV.

Against the pure elements, with E_F = 0, E_f = 11.805 + (0.251) + (−5.949) + (−1)(1.166) = 4.94 ± 0.09 eV. It becomes 4.94 + (−1.57) = 3.37 eV when fixed by the rival phases. The first start shown for this charge has a formation energy lower by 0.065 eV, and that one counts.

##### Its transition levels

Its lowest states cross where E_F = (2.78 − (0.76))/1 = 2.02 eV, from +1 to 0 and E_F = (4.88 − (2.78))/1 = 2.09 eV, from 0 to −1.

#### The Cl interstitial, from void 6

##### Charge +1

VASP printed this energy after each step of the relaxation, in eV, and then these last iterations.

```
   1 F= -.54446834E+03 E0= -.54446834E+03  d E =-.140550E-20  mag=    -0.0021
   1 F= -.54745613E+03 E0= -.54745613E+03  d E =-.786037E-17  mag=    -0.0000
   1 F= -.54882959E+03 E0= -.54882959E+03  d E =-.580142E-18  mag=    -0.0000
   1 F= -.54931937E+03 E0= -.54931937E+03  d E =-.890598E-12  mag=     0.0015
   1 F= -.54951350E+03 E0= -.54951350E+03  d E =-.182454E-22  mag=     0.0009
   1 F= -.54940598E+03 E0= -.54940598E+03  d E =-.471684E-16  mag=     0.0005
   1 F= -.54939493E+03 E0= -.54939493E+03  d E =-.160968E-21  mag=     0.0000
   1 F= -.54945532E+03 E0= -.54945532E+03  d E =-.427739E-27  mag=    -0.0002
   1 F= -.54954000E+03 E0= -.54954000E+03  d E =-.193866E-25  mag=    -0.0000
   1 F= -.54957411E+03 E0= -.54957411E+03  d E =-.390729E-25  mag=    -0.0000
   1 F= -.54960458E+03 E0= -.54960458E+03  d E =-.100635E-19  mag=     0.0004
   1 F= -.54963994E+03 E0= -.54963994E+03  d E =-.191811E-20  mag=     0.0000
   1 F= -.54982546E+03 E0= -.54982546E+03  d E =-.306080E-19  mag=     0.0000
   1 F= -.54983756E+03 E0= -.54983756E+03  d E =-.100634E-19  mag=     0.0000
   1 F= -.54984675E+03 E0= -.54984675E+03  d E =-.163912E-19  mag=     0.0000

       N       E                     dE             d eps       ncg     rms          rms(c)
...
DAV:  11    -0.549847409700E+03   -0.93693E-03   -0.12463E-02  1384   0.311E-01    0.404E-01
DAV:  12    -0.549847370127E+03    0.39573E-04   -0.13460E-03  1400   0.139E-01    0.378E-01
DAV:  13    -0.549846916218E+03    0.45391E-03   -0.14879E-03  1376   0.382E-01    0.246E-01
DAV:  14    -0.549846692302E+03    0.22392E-03   -0.21913E-03  1456   0.350E-01    0.223E-01
DAV:  15    -0.549846711040E+03   -0.18738E-04   -0.24565E-03  1384   0.136E-01    0.893E-02
DAV:  16    -0.549846751315E+03   -0.40275E-04   -0.25994E-04   680   0.791E-02
   1 F= -.54984675E+03 E0= -.54984675E+03  d E =-.163912E-19  mag=     0.0000

  free  energy   TOTEN  =      -549.84675132 eV
  energy  without entropy=     -549.84675132  energy(sigma->0) =     -549.84675132
```

It has 2 holes more than the nominal charges would give. It started from PET-MAD's structure, with the bonds round one or two ions bent to hold the extra charge, slightly shaken. In 15 steps F fell by 5.38 eV, E0 ended at −549.8468 eV, and the largest force ended at 0.078 eV/Å. The cell's moment is 0.00 μB, against 0.00 without the defect. The relaxation and the second sampling of k took 132 min of wall time on 16 CPU cores.

Its atoms are Cl 1 to 37, Co 38 to 43 and Ga 44 to 61. These are the relaxed atoms nearest to the defect, and any others that moved far, with the moments that VASP found in their spheres.

| Atom | From the defect (Å) | Offset x, y, z (Å) | Moved (Å) | Moment (μB) |
|---|---|---|---|---|
| Cl37 (the defect's) | 0.00 | 0.00 0.00 0.00 |  | 0.00 |
| Ga46 | 2.10 | −0.04 0.17 −2.10 | 0.84 | 0.00 |
| Cl12 | 3.22 | −3.02 0.46 1.01 | 0.24 | 0.00 |
| Cl14 | 3.28 | 3.18 −0.49 0.63 | 0.17 | 0.00 |
| Cl22 | 3.35 | −0.57 −3.26 −0.47 | 0.23 | 0.00 |
| Cl23 | 3.35 | 0.83 −1.99 2.57 | 0.35 | −0.03 |
| Cl3 | 3.47 | 1.01 3.23 −0.80 | 0.25 | 0.03 |
| Cl6 | 3.52 | 2.07 0.16 −2.84 | 0.23 | 0.00 |
| Cl7 | 3.54 | −1.33 1.92 −2.66 | 0.09 | −0.01 |
| Cl26 | 3.81 | 0.64 1.51 3.44 | 0.06 | −0.03 |
| Cl1 | 3.89 | −0.88 −1.26 −3.57 | 0.44 | −0.02 |
| Ga57 | 4.15 | −1.29 −2.21 3.27 | 0.19 | 0.00 |
| Ga47 | 4.37 | −3.86 −1.81 0.94 | 0.13 | 0.00 |
| Ga45 | 4.59 | 4.35 1.40 0.43 | 0.10 | 0.00 |
| Co39 | 4.90 | −0.85 4.47 −1.83 | 0.34 | 2.74 |
| Ga52 | 5.46 | 1.73 −0.49 −5.15 | 0.35 | 0.00 |
| Ga53 | 5.52 | −1.18 −4.64 −2.75 | 0.48 | 0.00 |
| Cl5 | 7.11 | −2.39 −0.65 −6.66 | 0.33 | −0.04 |

VASP's levels round the last filled one were these, in eV.

```
 spin component 1
 k-point     1 :       0.2300    0.2700    0.2920
  band No.  band energies     occupation
    268       0.8448      1.00000
    269       0.9320      1.00000
    270       0.9674      1.00000
    271       1.0868      1.00000
    272       1.1740      1.00000
    273       1.4133      1.00000
    274       3.6351      0.00000
    275       3.9930      0.00000
    276       4.0960      0.00000
    277       4.2149      0.00000
    278       4.3512      0.00000
    279       4.4027      0.00000
 spin component 2
 k-point     1 :       0.2300    0.2700    0.2920
  band No.  band energies     occupation
    268       0.8781      1.00000
    269       0.9482      1.00000
    270       0.9792      1.00000
    271       1.1241      1.00000
    272       1.1829      1.00000
    273       1.4242      1.00000
    274       3.6820      0.00000
    275       3.7412      0.00000
    276       4.0329      0.00000
    277       4.1455      0.00000
    278       4.2674      0.00000
    279       4.3486      0.00000
```

The mean potential at the atoms differs from the perfect cell's so that −0.052 eV is added to each, and the perfect cell's highest filled level, 1.169 eV, is taken away. The shares are from VASP's projections on the atoms.

| Spin | Band | Level (eV) | Filling | Atoms spanned | Largest shares |
|---|---|---|---|---|---|
| up | 273 | 0.19 | 1.00 | 6.3 | Ga55 33%, Cl24 15%, Cl25 10% |
| up | 274 | 2.41 | 0.00 | 1.1 | Co40 94% |
| down | 273 | 0.20 | 1.00 | 6.4 | Ga55 33%, Cl24 16%, Cl25 10% |
| down | 274 | 2.46 | 0.00 | 1.2 | Co39 93% |

VASP's potentials at the atoms were these, in eV.

```
       1 -97.2265       2 -96.6502       3 -96.6053       4 -96.1765       5 -96.6941
       6 -97.4290       7 -97.3360       8 -96.4905       9 -95.9896      10 -96.4919
      11 -97.0828      12 -97.3566      13 -96.5454      14 -97.1597      15 -96.9618
      16 -96.4765      17 -96.5945      18 -96.6449      19 -96.3828      20 -96.5497
      21 -96.8324      22 -96.2235      23 -96.5305      24 -95.9403      25 -96.1670
      26 -96.2068      27 -96.1004      28 -96.7416      29 -97.3241      30 -97.2232
      31 -96.6905      32 -97.1551      33 -96.1688      34 -96.6211      35 -96.4347
      36 -96.5462      37 -96.3758      38 -89.9660      39 -92.2208      40 -92.1833
      41 -89.6648      42 -92.1270      43 -91.8251      44 -71.9843      45 -73.5468
      46 -73.6515      47 -72.8891      48 -72.5419      49 -72.4994      50 -72.5815
      51 -72.3934      52 -72.9432      53 -72.1333      54 -73.6764      55 -71.7975
      56 -72.6508      57 -72.6440      58 -72.6754      59 -72.3726      60 -72.5933
      61 -72.2140
```

The point-charge model gives +0.154 eV for the images. Beyond 5.00 Å the 39 far atoms' potentials differ from the model's by −0.059 V, with a scatter of 0.185 V. So E_corr = 0.154 − (+1)(−0.059) = +0.213 eV.

E_defect − E_perfect = −549.8468 − (−539.6392) = −10.208 eV.

With the second sampling of k the same atoms gave this.

```
   1 F= -.54984425E+03 E0= -.54984425E+03  d E =-.519292E-21  mag=    -0.0000
```

There the difference is −549.8442 − (−539.6419) = −10.202 eV. The error bar is √(0.005² + 0.185² + 0.003²), which is rounded to 0.19 eV.

Against the pure elements, with E_F = 0, E_f = −10.208 + (0.213) − (−5.949) + (+1)(1.166) = −2.88 ± 0.19 eV. It becomes −2.88 − (−1.57) = −1.31 eV when fixed by the rival phases.

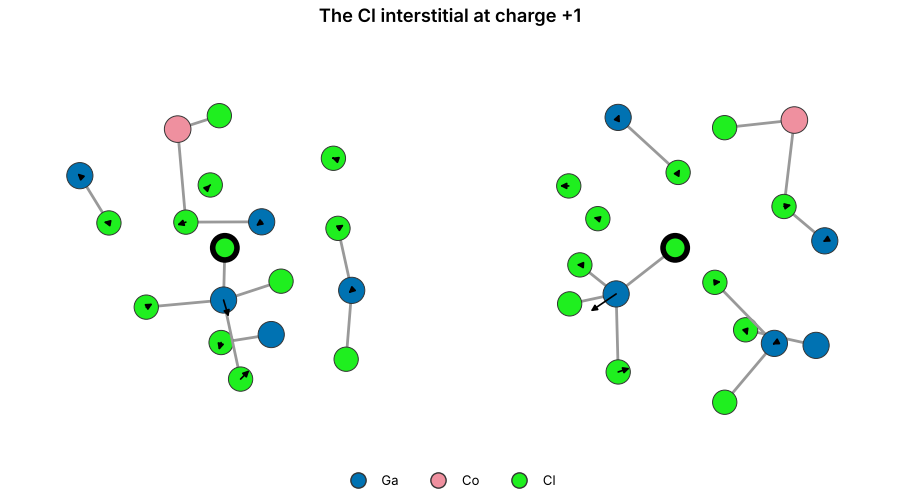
The relaxed atoms within 4.8 Å of the Cl interstitial at charge +1, in two views. The defect's own atom has a thick black ring. An arrow starts at an atom's new place and shows the move that brought it there, at true scale, where that is over 0.1 Å.

##### Charge +1, another start, started with one Ga oxidised by two

VASP printed this energy after each step of the relaxation, in eV, and then these last iterations.

```
   1 F= -.53825263E+03 E0= -.53825263E+03  d E =-.615438E-17  mag=    -0.0000
   2 F= -.54416207E+03 E0= -.54416207E+03  d E =-.544162E+03  mag=     0.0000
   3 F= -.54638693E+03 E0= -.54638693E+03  d E =-.546387E+03  mag=     0.0000
   4 F= -.54775021E+03 E0= -.54775021E+03  d E =-.547750E+03  mag=     0.0000
   5 F= -.54858693E+03 E0= -.54858693E+03  d E =-.548587E+03  mag=     0.0000
   6 F= -.54884879E+03 E0= -.54884879E+03  d E =-.548849E+03  mag=    -0.0000
   7 F= -.54896993E+03 E0= -.54896993E+03  d E =-.548970E+03  mag=    -0.0000
   8 F= -.54904133E+03 E0= -.54904133E+03  d E =-.549041E+03  mag=     0.0000
   9 F= -.54907727E+03 E0= -.54907727E+03  d E =-.549077E+03  mag=     0.0000
  10 F= -.54917950E+03 E0= -.54917950E+03  d E =-.549179E+03  mag=    -0.0000
  11 F= -.54923625E+03 E0= -.54923625E+03  d E =-.549236E+03  mag=     0.0000
  12 F= -.54931179E+03 E0= -.54931179E+03  d E =-.549312E+03  mag=    -0.0000
  13 F= -.54935468E+03 E0= -.54935468E+03  d E =-.549355E+03  mag=    -0.0000
  14 F= -.54941135E+03 E0= -.54941135E+03  d E =-.549411E+03  mag=    -0.0000
  15 F= -.54934698E+03 E0= -.54934698E+03  d E =-.549347E+03  mag=     0.0000
  16 F= -.54946520E+03 E0= -.54946520E+03  d E =-.549465E+03  mag=     0.0000
  17 F= -.54945744E+03 E0= -.54945744E+03  d E =-.549457E+03  mag=    -0.0000
  18 F= -.54939793E+03 E0= -.54939793E+03  d E =-.549398E+03  mag=     0.0000
  19 F= -.54948881E+03 E0= -.54948881E+03  d E =-.549489E+03  mag=     0.0000
  20 F= -.54949435E+03 E0= -.54949435E+03  d E =-.549494E+03  mag=     0.0000
  21 F= -.54953375E+03 E0= -.54953375E+03  d E =-.549534E+03  mag=     0.0000
  22 F= -.54954747E+03 E0= -.54954747E+03  d E =-.549547E+03  mag=     0.0000
  23 F= -.54955575E+03 E0= -.54955575E+03  d E =-.549556E+03  mag=     0.0000
  24 F= -.54956201E+03 E0= -.54956201E+03  d E =-.549562E+03  mag=     0.0000
  25 F= -.54956903E+03 E0= -.54956903E+03  d E =-.549569E+03  mag=    -0.0000
  26 F= -.54957263E+03 E0= -.54957263E+03  d E =-.549573E+03  mag=    -0.0000
  27 F= -.54957604E+03 E0= -.54957604E+03  d E =-.549576E+03  mag=    -0.0000
  28 F= -.54957627E+03 E0= -.54957627E+03  d E =-.549576E+03  mag=    -0.0000
  29 F= -.54957863E+03 E0= -.54957863E+03  d E =-.549579E+03  mag=    -0.0000
  30 F= -.54957168E+03 E0= -.54957168E+03  d E =-.549572E+03  mag=    -0.0000
  31 F= -.54957943E+03 E0= -.54957943E+03  d E =-.549579E+03  mag=    -0.0000
  32 F= -.54957701E+03 E0= -.54957701E+03  d E =-.549577E+03  mag=    -0.0000
  33 F= -.54957997E+03 E0= -.54957997E+03  d E =-.549580E+03  mag=    -0.0000
  34 F= -.54957160E+03 E0= -.54957160E+03  d E =-.549572E+03  mag=    -0.0000
   1 F= -.54957306E+03 E0= -.54957306E+03  d E =-.790366E-24  mag=    -0.0000

       N       E                     dE             d eps       ncg     rms          rms(c)
DAV:   1    -0.549573054215E+03   -0.54957E+03   -0.50708E-04   600   0.106E-01    0.620E-02
DAV:   2    -0.549573067681E+03   -0.13467E-04   -0.22159E-04   576   0.404E-02    0.718E-02
DAV:   3    -0.549573063827E+03    0.38541E-05   -0.49133E-05   576   0.175E-02
   1 F= -.54957306E+03 E0= -.54957306E+03  d E =-.790366E-24  mag=    -0.0000

  free  energy   TOTEN  =      -549.57306383 eV
  energy  without entropy=     -549.57306383  energy(sigma->0) =     -549.57306383
```

It has 2 holes more than the nominal charges would give. It started from the atoms of charge 0, with that cation's neighbours drawn in. In 35 steps F fell by 11.32 eV, E0 ended at −549.5731 eV, and the largest force ended at 0.277 eV/Å. The cell's moment is 0.00 μB, against 0.00 without the defect. The relaxation and the second sampling of k took 101 min of wall time on 16 CPU cores.

Its atoms are Cl 1 to 37, Co 38 to 43 and Ga 44 to 61. These are the relaxed atoms nearest to the defect, and any others that moved far, with the moments that VASP found in their spheres.

| Atom | From the defect (Å) | Offset x, y, z (Å) | Moved (Å) | Moment (μB) |
|---|---|---|---|---|
| Cl37 (the defect's) | 0.00 | 0.00 0.00 0.00 |  | 0.00 |
| Ga46 | 2.10 | 0.20 0.85 −1.91 | 1.18 | 0.00 |
| Cl22 | 3.23 | −0.70 −3.14 −0.31 | 0.05 | 0.00 |
| Cl12 | 3.26 | −3.12 0.47 0.79 | 0.21 | 0.00 |
| Cl14 | 3.29 | 3.17 −0.62 0.65 | 0.25 | 0.00 |
| Cl23 | 3.32 | 0.68 −1.97 2.59 | 0.23 | −0.03 |
| Cl3 | 3.39 | 0.93 3.11 −0.97 | 0.38 | 0.03 |
| Cl6 | 3.64 | 2.14 0.49 −2.90 | 0.60 | 0.00 |
| Cl7 | 3.65 | −1.56 1.98 −2.64 | 0.23 | −0.01 |
| Cl26 | 3.77 | 0.59 1.37 3.47 | 0.11 | −0.03 |
| Cl1 | 3.83 | −0.61 −1.03 −3.63 | 0.45 | −0.02 |
| Ga57 | 4.25 | −1.46 −2.19 3.34 | 0.08 | 0.00 |
| Ga47 | 4.49 | −4.00 −1.79 0.97 | 0.11 | 0.00 |
| Ga45 | 4.58 | 4.37 1.26 0.50 | 0.22 | 0.00 |
| Co39 | 4.95 | −1.00 4.48 −1.85 | 0.40 | 2.73 |
| Cl13 | 5.91 | 5.40 −2.10 −1.17 | 0.35 | 0.03 |
| Ga44 | 6.08 | 3.07 4.27 −3.04 | 0.34 | 0.00 |
| Cl30 | 6.44 | 6.32 0.43 1.17 | 0.32 | 0.00 |
| Cl27 | 7.04 | −0.68 −4.04 −5.72 | 0.35 | 0.00 |

VASP's levels round the last filled one were these, in eV.

```
 spin component 1
 k-point     1 :       0.2300    0.2700    0.2920
  band No.  band energies     occupation
    268       0.8627      1.00000
    269       0.9249      1.00000
    270       0.9708      1.00000
    271       1.0073      1.00000
    272       1.1879      1.00000
    273       1.3049      1.00000
    274       3.6676      0.00000
    275       4.0048      0.00000
    276       4.1972      0.00000
    277       4.2972      0.00000
    278       4.3244      0.00000
    279       4.3873      0.00000
 spin component 2
 k-point     1 :       0.2300    0.2700    0.2920
  band No.  band energies     occupation
    268       0.8621      1.00000
    269       0.9450      1.00000
    270       0.9750      1.00000
    271       1.0402      1.00000
    272       1.2055      1.00000
    273       1.3399      1.00000
    274       3.5762      0.00000
    275       3.7716      0.00000
    276       4.0775      0.00000
    277       4.2112      0.00000
    278       4.2526      0.00000
    279       4.3165      0.00000
```

The mean potential at the atoms differs from the perfect cell's so that −0.053 eV is added to each, and the perfect cell's highest filled level, 1.169 eV, is taken away. The shares are from VASP's projections on the atoms.

| Spin | Band | Level (eV) | Filling | Atoms spanned | Largest shares |
|---|---|---|---|---|---|
| up | 273 | 0.08 | 1.00 | 5.8 | Ga55 35%, Cl24 16%, Cl25 11% |
| up | 274 | 2.45 | 0.00 | 1.2 | Co40 92% |
| down | 273 | 0.12 | 1.00 | 6.5 | Ga55 32%, Cl24 16%, Cl25 12% |
| down | 274 | 2.35 | 0.00 | 1.2 | Co39 93% |

VASP's potentials at the atoms were these, in eV.

```
       1 -96.8951       2 -96.7018       3 -96.9544       4 -96.2708       5 -96.6836
       6 -97.3128       7 -97.5146       8 -96.4685       9 -96.2031      10 -96.4363
      11 -97.2063      12 -97.2659      13 -96.6019      14 -97.1819      15 -96.7107
      16 -96.5436      17 -96.6002      18 -96.6234      19 -96.4278      20 -96.4979
      21 -96.7111      22 -96.1739      23 -96.4123      24 -95.9767      25 -96.1536
      26 -96.2249      27 -96.0392      28 -96.6427      29 -97.2287      30 -97.2936
      31 -96.5703      32 -97.1112      33 -96.1707      34 -96.6772      35 -96.4713
      36 -96.7112      37 -96.3132      38 -89.8260      39 -92.3054      40 -92.1298
      41 -89.7599      42 -92.0931      43 -91.7906      44 -72.1285      45 -73.5790
      46 -73.7295      47 -72.7733      48 -72.6257      49 -72.6834      50 -72.5707
      51 -72.5596      52 -72.6859      53 -72.0307      54 -73.6219      55 -71.8818
      56 -72.7218      57 -72.5179      58 -72.5929      59 -72.3953      60 -72.5152
      61 -72.3038
```

The point-charge model gives +0.154 eV for the images. Beyond 5.00 Å the 38 far atoms' potentials differ from the model's by −0.068 V, with a scatter of 0.131 V. So E_corr = 0.154 − (+1)(−0.068) = +0.221 eV.

E_defect − E_perfect = −549.5731 − (−539.6392) = −9.934 eV.

With the second sampling of k the same atoms gave this.

```
   1 F= -.54954424E+03 E0= -.54954424E+03  d E =-.217366E-11  mag=    -0.0000
```

There the difference is −549.5442 − (−539.6419) = −9.902 eV. The error bar is √(0.032² + 0.131² + 0.013²), which is rounded to 0.14 eV.

Against the pure elements, with E_F = 0, E_f = −9.934 + (0.221) − (−5.949) + (+1)(1.166) = −2.60 ± 0.14 eV. It becomes −2.60 − (−1.57) = −1.03 eV when fixed by the rival phases. The first start shown for this charge has a formation energy lower by 0.282 eV, and that one counts.

##### Charge 0

VASP printed this energy after each step of the relaxation, in eV, and then these last iterations.

```
   1 F= -.54193935E+03 E0= -.54193935E+03  d E =-.152229E-26  mag=    -1.0000
   1 F= -.54438223E+03 E0= -.54438223E+03  d E =-.544382E+03  mag=    -1.0000
   2 F= -.54531138E+03 E0= -.54531138E+03  d E =-.545311E+03  mag=    -1.0000
   3 F= -.54579644E+03 E0= -.54579644E+03  d E =-.545796E+03  mag=    -1.0000
   4 F= -.54600337E+03 E0= -.54600337E+03  d E =-.546003E+03  mag=    -1.0000
   5 F= -.54612003E+03 E0= -.54612003E+03  d E =-.546120E+03  mag=    -1.0000
   6 F= -.54616669E+03 E0= -.54616669E+03  d E =-.546167E+03  mag=    -1.0000
   7 F= -.54623972E+03 E0= -.54623972E+03  d E =-.546240E+03  mag=    -1.0000
   8 F= -.54626832E+03 E0= -.54626832E+03  d E =-.546268E+03  mag=    -1.0000
   9 F= -.54630050E+03 E0= -.54630050E+03  d E =-.546300E+03  mag=    -1.0000
  10 F= -.54630400E+03 E0= -.54630400E+03  d E =-.546304E+03  mag=    -1.0000
  11 F= -.54631561E+03 E0= -.54631561E+03  d E =-.546316E+03  mag=    -1.0000
  12 F= -.54632637E+03 E0= -.54632637E+03  d E =-.546326E+03  mag=    -1.0000
  13 F= -.54633444E+03 E0= -.54633444E+03  d E =-.546334E+03  mag=    -1.0000
  14 F= -.54633793E+03 E0= -.54633793E+03  d E =-.546338E+03  mag=    -1.0000
  15 F= -.54634234E+03 E0= -.54634234E+03  d E =-.546342E+03  mag=    -1.0000
  16 F= -.54634314E+03 E0= -.54634314E+03  d E =-.546343E+03  mag=    -1.0000
  17 F= -.54634295E+03 E0= -.54634295E+03  d E =-.546343E+03  mag=    -1.0000
  18 F= -.54634172E+03 E0= -.54634172E+03  d E =-.546342E+03  mag=    -1.0000
  19 F= -.54634534E+03 E0= -.54634534E+03  d E =-.546345E+03  mag=    -1.0000
  20 F= -.54634296E+03 E0= -.54634296E+03  d E =-.546343E+03  mag=    -1.0000
  21 F= -.54634775E+03 E0= -.54634775E+03  d E =-.546348E+03  mag=    -1.0000
  22 F= -.54634877E+03 E0= -.54634877E+03  d E =-.546349E+03  mag=    -1.0000
  23 F= -.54634504E+03 E0= -.54634504E+03  d E =-.546345E+03  mag=    -1.0000
   1 F= -.54634701E+03 E0= -.54634701E+03  d E =-.433946E-13  mag=    -1.0000

       N       E                     dE             d eps       ncg     rms          rms(c)
DAV:   1    -0.546346999442E+03   -0.54635E+03   -0.80626E-04   632   0.112E-01    0.649E-02
DAV:   2    -0.546347008725E+03   -0.92824E-05   -0.12706E-04   600   0.333E-02    0.594E-02
DAV:   3    -0.546347011744E+03   -0.30190E-05   -0.41291E-05   600   0.172E-02
   1 F= -.54634701E+03 E0= -.54634701E+03  d E =-.433946E-13  mag=    -1.0000

  free  energy   TOTEN  =      -546.34701174 eV
  energy  without entropy=     -546.34701174  energy(sigma->0) =     -546.34701174
```

It has 1 hole more than the nominal charges would give. It started from PET-MAD's structure, with the bonds round one or two ions bent to hold the extra charge, slightly shaken. In 25 steps F fell by 4.41 eV, E0 ended at −546.3470 eV, and the largest force ended at 0.202 eV/Å. The cell's moment is −1.00 μB, against 0.00 without the defect. The relaxation and the second sampling of k took 179 min of wall time on 16 CPU cores.

Its atoms are Cl 1 to 37, Co 38 to 43 and Ga 44 to 61. These are the relaxed atoms nearest to the defect, and any others that moved far, with the moments that VASP found in their spheres.

| Atom | From the defect (Å) | Offset x, y, z (Å) | Moved (Å) | Moment (μB) |
|---|---|---|---|---|
| Cl37 (the defect's) | 0.00 | 0.00 0.00 0.00 |  | 0.00 |
| Ga46 | 2.10 | −0.02 0.25 −2.09 | 0.88 | 0.00 |
| Cl12 | 3.20 | −2.99 0.53 1.03 | 0.21 | 0.00 |
| Cl14 | 3.29 | 3.20 −0.50 0.63 | 0.19 | 0.00 |
| Cl22 | 3.30 | −0.53 −3.23 −0.37 | 0.21 | 0.00 |
| Cl23 | 3.34 | 0.81 −1.95 2.59 | 0.32 | −0.03 |
| Cl3 | 3.43 | 1.10 3.17 −0.71 | 0.19 | 0.01 |
| Cl6 | 3.54 | 2.10 0.25 −2.84 | 0.28 | 0.00 |
| Cl7 | 3.55 | −1.30 1.99 −2.64 | 0.13 | −0.02 |
| Cl26 | 3.83 | 0.66 1.48 3.47 | 0.10 | −0.03 |
| Cl1 | 3.84 | −0.86 −1.20 −3.54 | 0.42 | −0.02 |
| Ga57 | 4.23 | −1.28 −2.24 3.35 | 0.21 | 0.00 |
| Ga47 | 4.31 | −3.81 −1.76 0.97 | 0.16 | 0.00 |
| Cl31 | 4.58 | −3.84 −2.15 −1.27 | 0.11 | 0.02 |
| Co39 | 4.88 | −0.82 4.46 −1.81 | 0.32 | 1.96 |
| Ga52 | 5.44 | 1.74 −0.42 −5.14 | 0.39 | 0.00 |
| Cl13 | 5.95 | 5.49 −1.96 −1.17 | 0.38 | 0.01 |
| Cl27 | 6.99 | −0.61 −3.91 −5.76 | 0.37 | 0.00 |

VASP's levels round the last filled one were these, in eV.

```
 spin component 1
 k-point     1 :       0.2300    0.2700    0.2920
  band No.  band energies     occupation
    268       1.3141      1.00000
    269       1.7251      1.00000
    270       2.0172      1.00000
    271       2.2144      1.00000
    272       2.2810      1.00000
    273       2.3016      1.00000
    274       3.5532      0.00000
    275       3.9053      0.00000
    276       4.0599      0.00000
    277       4.1926      0.00000
    278       4.3456      0.00000
    279       4.4163      0.00000
 spin component 2
 k-point     1 :       0.2300    0.2700    0.2920
  band No.  band energies     occupation
    269       1.1109      1.00000
    270       1.1465      1.00000
    271       1.3500      1.00000
    272       3.2141      1.00000
    273       3.2955      1.00000
    274       3.3373      1.00000
    275       3.6678      0.00000
    276       4.0918      0.00000
    277       4.2087      0.00000
    278       4.3237      0.00000
    279       4.4677      0.00000
    280       4.5401      0.00000
```

The mean potential at the atoms differs from the perfect cell's so that −0.117 eV is added to each, and the perfect cell's highest filled level, 1.169 eV, is taken away. The shares are from VASP's projections on the atoms.

| Spin | Band | Level (eV) | Filling | Atoms spanned | Largest shares |
|---|---|---|---|---|---|
| up | 269 | 0.44 | 1.00 | 1.6 | Co39 79%, Cl13 6%, Cl3 5% |
| up | 270 | 0.73 | 1.00 | 1.8 | Co39 75%, Cl36 7%, Cl17 7% |
| up | 271 | 0.93 | 1.00 | 1.1 | Co39 94% |
| up | 272 | 0.99 | 1.00 | 1.1 | Co39 94% |
| up | 273 | 1.02 | 1.00 | 1.1 | Co39 94% |
| up | 274 | 2.27 | 0.00 | 1.1 | Co40 94% |
| down | 272 | 1.93 | 1.00 | 1.1 | Co39 96% |
| down | 273 | 2.01 | 1.00 | 1.1 | Co39 96% |
| down | 274 | 2.05 | 1.00 | 1.1 | Co39 93% |
| down | 275 | 2.38 | 0.00 | 1.2 | Co42 93% |

But the nominal charges don't describe this state. The highest filled orbital is led by Co39, where an electron's potential energy has changed by +4.3 eV, so that ion has been reduced.

E_defect − E_perfect = −546.3470 − (−539.6392) = −6.708 eV.

With the second sampling of k the same atoms gave this.

```
   1 F= -.54636285E+03 E0= -.54636285E+03  d E =-.321577E-16  mag=    -1.0000
```

There the difference is −546.3628 − (−539.6419) = −6.721 eV. The error bar is √(0.013² + 0.008²), which is rounded to 0.02 eV.

Against the pure elements, with E_F = 0, E_f = −6.708 − (−5.949) = −0.76 ± 0.02 eV. It becomes −0.76 − (−1.57) = 0.81 eV when fixed by the rival phases.

##### Charge −1

VASP printed this energy after each step of the relaxation, in eV, and then these last iterations.

```
   1 F= -.54223189E+03 E0= -.54222769E+03  d E =-.841516E-02  mag=    -0.3638
   1 F= -.54267752E+03 E0= -.54267456E+03  d E =-.542678E+03  mag=    -0.2565
   2 F= -.54256427E+03 E0= -.54256042E+03  d E =-.542564E+03  mag=    -0.3724
   3 F= -.54270487E+03 E0= -.54270251E+03  d E =-.542705E+03  mag=    -0.1873
   4 F= -.54264818E+03 E0= -.54264566E+03  d E =-.542648E+03  mag=    -0.1924
   5 F= -.54273352E+03 E0= -.54273179E+03  d E =-.542734E+03  mag=    -0.1239
   6 F= -.54272385E+03 E0= -.54272310E+03  d E =-.542724E+03  mag=    -0.0443
   7 F= -.54271132E+03 E0= -.54271131E+03  d E =-.542711E+03  mag=    -0.0000
   8 F= -.54283239E+03 E0= -.54283239E+03  d E =-.542832E+03  mag=    -0.0000
   9 F= -.54286879E+03 E0= -.54286878E+03  d E =-.542869E+03  mag=    -0.0001
  10 F= -.54291424E+03 E0= -.54291424E+03  d E =-.542914E+03  mag=    -0.0000
  11 F= -.54293364E+03 E0= -.54293364E+03  d E =-.542934E+03  mag=    -0.0000
  12 F= -.54294493E+03 E0= -.54294493E+03  d E =-.542945E+03  mag=    -0.0000
  13 F= -.54295105E+03 E0= -.54295105E+03  d E =-.542951E+03  mag=    -0.0000
  14 F= -.54296331E+03 E0= -.54296331E+03  d E =-.542963E+03  mag=    -0.0000
  15 F= -.54292871E+03 E0= -.54292871E+03  d E =-.542929E+03  mag=     0.0000
  16 F= -.54297155E+03 E0= -.54297155E+03  d E =-.542972E+03  mag=    -0.0000
  17 F= -.54297418E+03 E0= -.54297418E+03  d E =-.542974E+03  mag=    -0.0000
  18 F= -.54297491E+03 E0= -.54297491E+03  d E =-.542975E+03  mag=    -0.0000
  19 F= -.54297274E+03 E0= -.54297274E+03  d E =-.542973E+03  mag=    -0.0000
  20 F= -.54297512E+03 E0= -.54297512E+03  d E =-.542975E+03  mag=    -0.0000
  21 F= -.54296974E+03 E0= -.54296974E+03  d E =-.542970E+03  mag=    -0.0000
  22 F= -.54297694E+03 E0= -.54297694E+03  d E =-.542977E+03  mag=    -0.0000
  23 F= -.54297407E+03 E0= -.54297407E+03  d E =-.542974E+03  mag=    -0.0000
   1 F= -.54297541E+03 E0= -.54297541E+03  d E =-.211805E-11  mag=    -0.0000

       N       E                     dE             d eps       ncg     rms          rms(c)
DAV:   1    -0.542975416777E+03   -0.54298E+03   -0.34660E-04   648   0.702E-02    0.559E-02
DAV:   2    -0.542975417582E+03   -0.80567E-06   -0.57191E-05   624   0.207E-02    0.506E-02
DAV:   3    -0.542975414682E+03    0.29003E-05   -0.17277E-05   600   0.107E-02
   1 F= -.54297541E+03 E0= -.54297541E+03  d E =-.211805E-11  mag=    -0.0000

  free  energy   TOTEN  =      -542.97541468 eV
  energy  without entropy=     -542.97541468  energy(sigma->0) =     -542.97541468
```

At this charge every ion could keep its nominal one. It started from PET-MAD's structure, slightly shaken. In 25 steps F fell by 0.74 eV, E0 ended at −542.9754 eV, and the largest force ended at 0.078 eV/Å. The cell's moment is 0.00 μB, against 0.00 without the defect. The relaxation and the second sampling of k took 192 min of wall time on 16 CPU cores.

Its atoms are Cl 1 to 37, Co 38 to 43 and Ga 44 to 61. These are the relaxed atoms nearest to the defect, and any others that moved far, with the moments that VASP found in their spheres.

| Atom | From the defect (Å) | Offset x, y, z (Å) | Moved (Å) | Moment (μB) |
|---|---|---|---|---|
| Cl37 (the defect's) | 0.00 | 0.00 0.00 0.00 |  | 0.00 |
| Ga46 | 2.12 | −0.08 0.30 −2.10 | 0.92 | 0.00 |
| Cl12 | 3.21 | −3.00 0.54 0.99 | 0.19 | 0.00 |
| Cl22 | 3.26 | −0.54 −3.20 −0.32 | 0.16 | 0.00 |
| Cl14 | 3.30 | 3.18 −0.59 0.66 | 0.24 | 0.00 |
| Cl3 | 3.40 | 1.06 3.16 −0.69 | 0.17 | 0.01 |
| Cl23 | 3.41 | 0.79 −2.01 2.64 | 0.36 | −0.03 |
| Cl6 | 3.50 | 2.06 0.26 −2.82 | 0.32 | 0.00 |
| Cl7 | 3.57 | −1.36 2.02 −2.61 | 0.14 | 0.00 |
| Cl1 | 3.83 | −0.85 −1.21 −3.53 | 0.42 | −0.01 |
| Cl26 | 3.83 | 0.64 1.44 3.49 | 0.13 | −0.04 |
| Ga57 | 4.27 | −1.35 −2.24 3.37 | 0.16 | 0.00 |
| Ga47 | 4.37 | −3.88 −1.74 0.98 | 0.11 | 0.00 |
| Ga45 | 4.56 | 4.34 1.29 0.50 | 0.17 | 0.00 |
| Co39 | 4.85 | −0.83 4.42 −1.81 | 0.31 | 1.96 |
| Co40 | 5.28 | −1.85 0.97 −4.85 | 0.22 | −1.95 |
| Ga52 | 5.42 | 1.63 −0.40 −5.16 | 0.39 | 0.00 |
| Cl2 | 5.74 | −4.03 0.34 −4.07 | 0.31 | −0.01 |
| Cl13 | 5.95 | 5.50 −1.97 −1.14 | 0.40 | 0.01 |
| Cl30 | 6.46 | 6.32 0.55 1.19 | 0.31 | 0.00 |
| Cl27 | 7.02 | −0.67 −3.92 −5.78 | 0.39 | 0.00 |

VASP's levels round the last filled one were these, in eV.

```
 spin component 1
 k-point     1 :       0.2300    0.2700    0.2920
  band No.  band energies     occupation
    269       2.1513      1.00000
    270       2.2245      1.00000
    271       2.2376      1.00000
    272       3.2557      1.00000
    273       3.3011      1.00000
    274       3.3266      1.00000
    275       3.8297      0.00000
    276       4.1556      0.00000
    277       4.3570      0.00000
    278       4.4166      0.00000
    279       4.5184      0.00000
    280       4.5511      0.00000
 spin component 2
 k-point     1 :       0.2300    0.2700    0.2920
  band No.  band energies     occupation
    269       2.2395      1.00000
    270       2.3019      1.00000
    271       2.3189      1.00000
    272       3.1594      1.00000
    273       3.2434      1.00000
    274       3.2800      1.00000
    275       3.5421      0.00000
    276       4.1250      0.00000
    277       4.2022      0.00000
    278       4.2775      0.00000
    279       4.4187      0.00000
    280       4.4644      0.00000
```

The mean potential at the atoms differs from the perfect cell's so that −0.180 eV is added to each, and the perfect cell's highest filled level, 1.169 eV, is taken away. The shares are from VASP's projections on the atoms.

| Spin | Band | Level (eV) | Filling | Atoms spanned | Largest shares |
|---|---|---|---|---|---|
| up | 269 | 0.80 | 1.00 | 1.1 | Co39 94% |
| up | 270 | 0.88 | 1.00 | 1.1 | Co39 94% |
| up | 271 | 0.89 | 1.00 | 1.1 | Co39 95% |
| up | 272 | 1.91 | 1.00 | 1.1 | Co40 95% |
| up | 273 | 1.95 | 1.00 | 1.1 | Co40 94% |
| up | 274 | 1.98 | 1.00 | 1.1 | Co40 95% |
| up | 275 | 2.48 | 0.00 | 1.2 | Co43 92% |
| down | 269 | 0.89 | 1.00 | 1.2 | Co40 92%, Cl5 3% |
| down | 270 | 0.95 | 1.00 | 1.2 | Co40 91% |
| down | 271 | 0.97 | 1.00 | 1.2 | Co40 91%, Cl2 3% |
| down | 272 | 1.81 | 1.00 | 1.1 | Co39 96% |
| down | 273 | 1.89 | 1.00 | 1.1 | Co39 95% |
| down | 274 | 1.93 | 1.00 | 1.1 | Co39 94% |
| down | 275 | 2.19 | 0.00 | 1.2 | Co42 93% |

But the nominal charges don't describe this state. The highest filled orbital is led by Co40, where an electron's potential energy has changed by +4.0 eV, so that ion has been reduced.

VASP's potentials at the atoms were these, in eV.

```
       1 -97.0303       2 -96.2233       3 -96.5960       4 -96.3229       5 -96.2428
       6 -97.2942       7 -96.9613       8 -96.1436       9 -95.9738      10 -96.6816
      11 -97.2858      12 -97.4518      13 -96.3846      14 -97.2545      15 -96.6374
      16 -96.5420      17 -96.2949      18 -96.7627      19 -96.4777      20 -96.6879
      21 -96.9060      22 -96.3417      23 -96.6862      24 -96.1073      25 -96.3075
      26 -96.3712      27 -96.2864      28 -96.8232      29 -97.4262      30 -97.3026
      31 -96.7742      32 -97.2499      33 -96.3684      34 -96.3050      35 -96.5967
      36 -96.3121      37 -96.3365      38 -89.9398      39 -87.9054      40 -87.8225
      41 -89.6923      42 -92.2546      43 -91.9727      44 -72.1791      45 -73.7409
      46 -73.5121      47 -72.9378      48 -72.3764      49 -72.6122      50 -72.4109
      51 -72.3848      52 -72.8603      53 -72.1901      54 -73.8100      55 -72.0089
      56 -72.7125      57 -72.7561      58 -72.7815      59 -72.5017      60 -72.7037
      61 -72.3874
```

Co39, 4.8 Å away, lies 4.1 V from the far atoms' median, and its moment has gone from 2.73 to 1.96 μB, so it holds a carrier. So the alignment leaves out Cl13 and Cl17. Co40, 5.3 Å away, lies 4.0 V from the far atoms' median, and its moment has gone from −2.73 to −1.95 μB, so it holds a carrier. So the alignment leaves out Cl2, Cl5, Cl8, Cl15 and Co40.

The point-charge model gives +0.154 eV for the images. Beyond 5.00 Å the 31 remaining far atoms' potentials differ from the model's by −0.133 V, with a scatter of 0.152 V. So E_corr = 0.154 − (−1)(−0.133) = +0.020 eV.

E_defect − E_perfect = −542.9754 − (−539.6392) = −3.336 eV.

With the second sampling of k the same atoms gave this.

```
   1 F= -.54298192E+03 E0= -.54298192E+03  d E =-.158035E-13  mag=     0.0000
```

There the difference is −542.9819 − (−539.6419) = −3.340 eV. The error bar is √(0.004² + 0.152² + 0.007²), which is rounded to 0.15 eV.

Against the pure elements, with E_F = 0, E_f = −3.336 + (0.020) − (−5.949) + (−1)(1.166) = 1.47 ± 0.15 eV. It becomes 1.47 − (−1.57) = 3.03 eV when fixed by the rival phases.

##### Its transition levels

Its lowest states cross where E_F = (−0.76 − (−2.88))/1 = 2.12 eV, from +1 to 0 and E_F = (1.47 − (−0.76))/1 = 2.23 eV, from 0 to −1.

### Self-trapping

A carrier can trap itself in the perfect crystal, if the ions' relaxation pays for its confinement. To test that, it's added to the perfect supercell and started on one ion of the kind that makes up its band's edge, which needn't be the best site.

#### An added hole

VASP printed this energy after each step of the relaxation, in eV, and then these last iterations.

```
   1 F= -.54067246E+03 E0= -.54067246E+03  d E =-.690013E-24  mag=    -1.0008
   1 F= -.54151534E+03 E0= -.54151534E+03  d E =-.541515E+03  mag=    -0.9985
   2 F= -.54160400E+03 E0= -.54160400E+03  d E =-.541604E+03  mag=    -0.9996
   3 F= -.54161572E+03 E0= -.54161572E+03  d E =-.541616E+03  mag=    -1.0006
   4 F= -.54162134E+03 E0= -.54162134E+03  d E =-.541621E+03  mag=    -1.0003
   5 F= -.54162610E+03 E0= -.54162610E+03  d E =-.541626E+03  mag=    -1.0000
   6 F= -.54162868E+03 E0= -.54162868E+03  d E =-.541629E+03  mag=    -1.0000
   7 F= -.54163058E+03 E0= -.54163058E+03  d E =-.541631E+03  mag=    -1.0001
   8 F= -.54163139E+03 E0= -.54163139E+03  d E =-.541631E+03  mag=    -0.9996
   9 F= -.54163332E+03 E0= -.54163332E+03  d E =-.541633E+03  mag=    -1.0000
   1 F= -.54163381E+03 E0= -.54163381E+03  d E =-.974044E-20  mag=    -1.0000
   1 F= -.54153187E+03 E0= -.54153187E+03  d E =-.125502E-22  mag=    -1.0000
   1 F= -.54163296E+03 E0= -.54163296E+03  d E =-.494630E-19  mag=    -1.0000

       N       E                     dE             d eps       ncg     rms          rms(c)
...
DAV:  12    -0.541633870912E+03    0.32083E-03   -0.18320E-02  1696   0.526E-01    0.247E-01
DAV:  13    -0.541633793176E+03    0.77736E-04   -0.70139E-03  1552   0.308E-01    0.239E-01
DAV:  14    -0.541633781764E+03    0.11411E-04   -0.14580E-03  1248   0.138E-01    0.188E-01
DAV:  15    -0.541633130511E+03    0.65125E-03   -0.13519E-03  1240   0.380E-01    0.175E-01
DAV:  16    -0.541632954552E+03    0.17596E-03   -0.19319E-03  1488   0.247E-01    0.959E-02
DAV:  17    -0.541632961236E+03   -0.66848E-05   -0.10373E-03  1208   0.105E-01
   1 F= -.54163296E+03 E0= -.54163296E+03  d E =-.494630E-19  mag=    -1.0000

  free  energy   TOTEN  =      -541.63296124 eV
  energy  without entropy=     -541.63296124  energy(sigma->0) =     -541.63296124
```

It started from the perfect crystal's positions, with the bonds round one or two ions bent to hold the extra charge, slightly shaken. In 13 steps F fell by 0.96 eV, E0 ended at −541.6330 eV, and the largest force ended at 0.065 eV/Å. The cell's moment is −1.00 μB, against 0.00 without the defect. The relaxation and the second sampling of k took 35 min of wall time on 16 CPU cores.

Its atoms are Cl 1 to 36, Co 37 to 42 and Ga 43 to 60. These are the relaxed atoms nearest to the carrier, which is placed at the centre of the change in the moments, and any others that moved far, with the moments that VASP found in their spheres.

| Atom | From the carrier (Å) | Offset x, y, z (Å) | Moved (Å) | Moment (μB) |
|---|---|---|---|---|
| Co40 | 0.00 | 0.00 0.00 0.00 | 0.09 | −1.25 |
| Ga50 | 2.27 | −1.86 −1.21 −0.48 | 0.13 | 0.04 |
| Ga47 | 2.29 | 1.97 0.95 0.68 | 0.07 | 0.03 |
| Ga55 | 2.35 | −0.68 1.31 −1.82 | 0.15 | 0.01 |
| Ga48 | 2.37 | 1.29 −0.96 −1.75 | 0.08 | 0.02 |
| Ga58 | 2.38 | 0.45 −1.82 1.47 | 0.08 | 0.03 |
| Ga60 | 2.40 | −1.22 1.10 1.75 | 0.18 | 0.03 |
| Cl33 | 3.90 | −2.05 3.14 1.09 | 0.01 | −0.03 |
| Cl30 | 3.98 | 0.44 3.51 −1.82 | 0.08 | 0.00 |
| Cl26 | 3.99 | 0.07 −3.93 0.66 | 0.06 | −0.03 |
| Cl11 | 4.03 | 2.98 −2.57 −0.88 | 0.05 | 0.00 |
| Cl16 | 4.05 | −0.54 −1.89 3.54 | 0.05 | 0.03 |
| Cl35 | 4.07 | 2.52 −2.05 2.45 | 0.10 | 0.04 |
| Cl36 | 4.07 | −2.92 −1.34 −2.50 | 0.12 | 0.04 |

VASP's levels round the last filled one were these, in eV.

```
 spin component 1
 k-point     1 :       0.2300    0.2700    0.2920
  band No.  band energies     occupation
    264       0.7642      1.00000
    265       0.8080      1.00000
    266       0.9339      1.00000
    267       0.9652      1.00000
    268       1.0324      1.00000
    269       1.2472      1.00000
    270       3.1086      0.00000
    271       3.7422      0.00000
    272       3.8680      0.00000
    273       3.8937      0.00000
    274       4.1960      0.00000
    275       4.2936      0.00000
 spin component 2
 k-point     1 :       0.2300    0.2700    0.2920
  band No.  band energies     occupation
    265       0.8033      1.00000
    266       0.8256      1.00000
    267       0.9205      1.00000
    268       0.9893      1.00000
    269       1.0582      1.00000
    270       1.2787      1.00000
    271       3.5296      0.00000
    272       3.5873      0.00000
    273       3.7053      0.00000
    274       3.8152      0.00000
    275       4.0990      0.00000
    276       4.1307      0.00000
```

The mean potential at the atoms differs from the perfect cell's so that +0.039 eV is added to each, and the perfect cell's highest filled level, 1.169 eV, is taken away. The shares are from VASP's projections on the atoms.

| Spin | Band | Level (eV) | Filling | Atoms spanned | Largest shares |
|---|---|---|---|---|---|
| up | 269 | 0.12 | 1.00 | 6.2 | Ga45 33%, Cl6 17%, Cl7 9% |
| up | 270 | 1.98 | 0.00 | 1.6 | Co40 78%, Ga55 3% |
| down | 270 | 0.15 | 1.00 | 6.6 | Ga45 32%, Cl6 17%, Cl7 9% |
| down | 271 | 2.40 | 0.00 | 4.1 | Co38 38%, Co41 30%, Co40 6% |

VASP's potentials at the atoms were these, in eV.

```
       1 -96.4890       2 -96.6955       3 -96.9404       4 -96.5697       5 -96.6861
       6 -96.0907       7 -96.3244       8 -96.3249       9 -96.4203      10 -96.8022
      11 -97.5422      12 -97.3641      13 -96.9330      14 -97.5817      15 -96.2624
      16 -96.7901      17 -96.5810      18 -96.6733      19 -96.7211      20 -96.6018
      21 -96.8178      22 -96.3384      23 -96.5488      24 -96.3447      25 -96.4292
      26 -96.6306      27 -96.1273      28 -96.6711      29 -97.2577      30 -97.6654
      31 -96.6284      32 -97.2522      33 -96.5761      34 -96.5642      35 -96.7573
      36 -96.9041      37 -89.7726      38 -92.2808      39 -91.9104      40 -90.9901
      41 -92.3011      42 -92.0235      43 -72.4326      44 -73.9586      45 -71.9617
      46 -72.7854      47 -72.9099      48 -73.0862      49 -72.4753      50 -73.0033
      51 -72.3063      52 -72.1965      53 -73.7026      54 -72.2501      55 -73.2863
      56 -72.5651      57 -72.6248      58 -72.9665      59 -72.5461      60 -72.7610
```

The point-charge model gives +0.154 eV for the images. Beyond 5.00 Å the 37 far atoms' potentials differ from the model's by −0.005 V, with a scatter of 0.043 V. So E_corr = 0.154 − (+1)(−0.005) = +0.158 eV.

E_defect − E_perfect = −541.6330 − (−539.6392) = −1.994 eV.

With the second sampling of k the same atoms gave this.

```
   1 F= -.54163530E+03 E0= -.54163530E+03  d E =-.531569E-20  mag=    -0.9973
```

There the difference is −541.6353 − (−539.6419) = −1.993 eV. The error bar is √(0.000² + 0.043² + 0.002²), which is rounded to 0.05 eV.

Against a free hole at the band's edge its energy is −1.994 + 0.158 + (+1)(1.166) = −0.67 ± 0.05 eV. A negative value means that it traps itself.

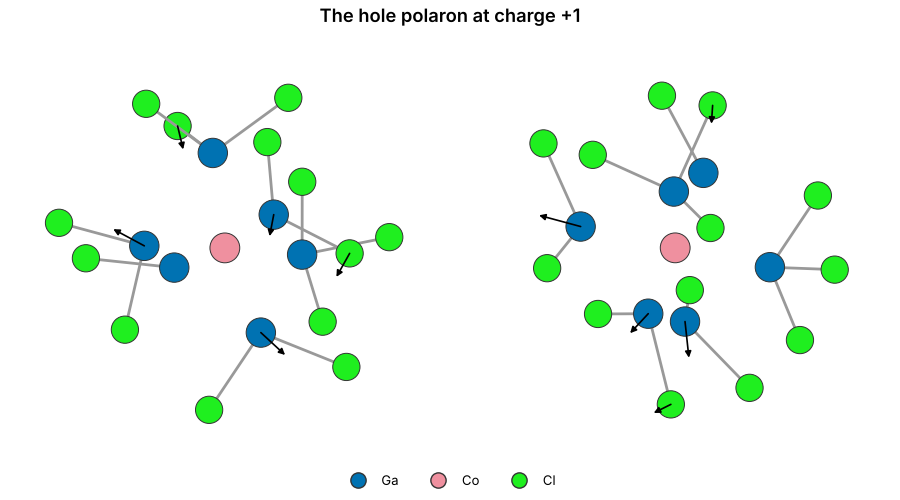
The relaxed atoms within 4.2 Å of the hole polaron at charge +1, in two views. An arrow starts at an atom's new place and shows the move that brought it there, 6 times enlarged, where that is over 0.1 Å.

#### An added electron

VASP printed this energy after each step of the relaxation, in eV, and then these last iterations.

```
   1 F= -.53604083E+03 E0= -.53603789E+03  d E =-.587275E-02  mag=    -1.0000
   1 F= -.53616470E+03 E0= -.53616163E+03  d E =-.536165E+03  mag=    -1.0000
   2 F= -.53616469E+03 E0= -.53616123E+03  d E =-.536165E+03  mag=    -1.0000
   3 F= -.53613769E+03 E0= -.53613440E+03  d E =-.536138E+03  mag=    -1.0000
   4 F= -.53616979E+03 E0= -.53616661E+03  d E =-.536170E+03  mag=    -1.0000
   5 F= -.53615728E+03 E0= -.53615448E+03  d E =-.536157E+03  mag=    -1.0000
   6 F= -.53612573E+03 E0= -.53612382E+03  d E =-.536126E+03  mag=    -1.0000
   7 F= -.53617585E+03 E0= -.53617338E+03  d E =-.536176E+03  mag=    -1.0000
   8 F= -.53618167E+03 E0= -.53617948E+03  d E =-.536182E+03  mag=    -1.0000
   9 F= -.53618169E+03 E0= -.53618004E+03  d E =-.536182E+03  mag=    -1.0000
  10 F= -.53608316E+03 E0= -.53608316E+03  d E =-.536083E+03  mag=    -1.0000
  11 F= -.53618888E+03 E0= -.53618888E+03  d E =-.536189E+03  mag=    -1.0000
  12 F= -.53619818E+03 E0= -.53619818E+03  d E =-.536198E+03  mag=    -1.0000
  13 F= -.53620414E+03 E0= -.53620414E+03  d E =-.536204E+03  mag=    -1.0000
  14 F= -.53620728E+03 E0= -.53620728E+03  d E =-.536207E+03  mag=    -1.0000
  15 F= -.53620926E+03 E0= -.53620926E+03  d E =-.536209E+03  mag=    -1.0000
  16 F= -.53621170E+03 E0= -.53621170E+03  d E =-.536212E+03  mag=    -1.0000
  17 F= -.53621424E+03 E0= -.53621424E+03  d E =-.536214E+03  mag=    -1.0000
  18 F= -.53621524E+03 E0= -.53621524E+03  d E =-.536215E+03  mag=    -1.0000
  19 F= -.53621927E+03 E0= -.53621927E+03  d E =-.536219E+03  mag=    -1.0000
  20 F= -.53622382E+03 E0= -.53622382E+03  d E =-.536224E+03  mag=    -1.0000
  21 F= -.53622645E+03 E0= -.53622645E+03  d E =-.536226E+03  mag=    -1.0000
  22 F= -.53622459E+03 E0= -.53622459E+03  d E =-.536225E+03  mag=    -1.0000
  23 F= -.53622507E+03 E0= -.53622507E+03  d E =-.536225E+03  mag=    -1.0000
  24 F= -.53622364E+03 E0= -.53622364E+03  d E =-.536224E+03  mag=    -1.0000
  25 F= -.53622766E+03 E0= -.53622766E+03  d E =-.536228E+03  mag=    -1.0000
  26 F= -.53622834E+03 E0= -.53622834E+03  d E =-.536228E+03  mag=    -1.0000
  27 F= -.53623081E+03 E0= -.53623081E+03  d E =-.536231E+03  mag=    -1.0000
  28 F= -.53622970E+03 E0= -.53622970E+03  d E =-.536230E+03  mag=    -1.0000
   1 F= -.53623101E+03 E0= -.53623101E+03  d E =-.560260E-23  mag=    -1.0000

       N       E                     dE             d eps       ncg     rms          rms(c)
DAV:   1    -0.536230996832E+03   -0.53623E+03   -0.29448E-04   580   0.110E-01    0.507E-02
DAV:   2    -0.536231006048E+03   -0.92160E-05   -0.11778E-04   580   0.315E-02    0.424E-02
DAV:   3    -0.536231007951E+03   -0.19032E-05   -0.30282E-05   580   0.150E-02
   1 F= -.53623101E+03 E0= -.53623101E+03  d E =-.560260E-23  mag=    -1.0000

  free  energy   TOTEN  =      -536.23100795 eV
  energy  without entropy=     -536.23100795  energy(sigma->0) =     -536.23100795
```

It started from the perfect crystal's positions, with the bonds round one or two ions bent to hold the extra charge, slightly shaken. In 30 steps F fell by 0.19 eV, E0 ended at −536.2310 eV, and the largest force ended at 0.177 eV/Å. The cell's moment is −1.00 μB, against 0.00 without the defect. The relaxation and the second sampling of k took 138 min of wall time on 16 CPU cores.

Its atoms are Cl 1 to 36, Co 37 to 42 and Ga 43 to 60. These are the relaxed atoms nearest to the carrier, which is placed at the centre of the change in the moments, and any others that moved far, with the moments that VASP found in their spheres.

| Atom | From the carrier (Å) | Offset x, y, z (Å) | Moved (Å) | Moment (μB) |
|---|---|---|---|---|
| Co41 | 0.01 | 0.00 0.00 0.01 | 0.09 | 1.95 |
| Cl25 | 2.48 | −0.40 −2.33 −0.75 | 0.05 | −0.04 |
| Cl31 | 2.49 | 0.95 2.22 0.62 | 0.05 | 0.01 |
| Cl18 | 2.50 | −1.34 −0.13 2.11 | 0.04 | 0.01 |
| Cl35 | 2.52 | 0.89 0.60 −2.28 | 0.11 | 0.01 |
| Cl16 | 2.60 | −2.19 0.77 −1.15 | 0.07 | 0.01 |
| Cl21 | 2.63 | 1.93 −1.22 1.30 | 0.13 | 0.01 |
| Ga58 | 3.54 | −1.18 0.90 −3.22 | 0.07 | 0.00 |
| Ga52 | 3.70 | 3.58 0.12 −0.90 | 0.27 | 0.00 |
| Ga46 | 3.93 | 0.93 2.54 2.85 | 0.07 | 0.00 |
| Ga57 | 3.99 | 2.74 0.24 2.89 | 0.07 | 0.00 |
| Ga59 | 4.12 | −0.29 0.02 4.11 | 0.04 | 0.00 |
| Cl10 | 4.22 | −3.74 −1.94 0.22 | 0.04 | 0.00 |
| Ga54 | 4.30 | 0.98 −4.15 0.55 | 0.10 | 0.00 |

VASP's levels round the last filled one were these, in eV.

```
 spin component 1
 k-point     1 :       0.2300    0.2700    0.2920
  band No.  band energies     occupation
    265       1.1779      1.00000
    266       1.6764      1.00000
    267       1.9162      1.00000
    268       2.0736      1.00000
    269       2.1767      1.00000
    270       2.2241      1.00000
    271       3.6829      0.00000
    272       3.8034      0.00000
    273       4.1773      0.00000
    274       4.2035      0.00000
    275       4.3500      0.00000
    276       4.3996      0.00000
 spin component 2
 k-point     1 :       0.2300    0.2700    0.2920
  band No.  band energies     occupation
    266       0.9507      1.00000
    267       1.0713      1.00000
    268       1.1870      1.00000
    269       3.0954      1.00000
    270       3.1910      1.00000
    271       3.2178      1.00000
    272       3.5084      0.00000
    273       4.0156      0.00000
    274       4.1341      0.00000
    275       4.2195      0.00000
    276       4.2809      0.00000
    277       4.3968      0.00000
```

The mean potential at the atoms differs from the perfect cell's so that −0.064 eV is added to each, and the perfect cell's highest filled level, 1.169 eV, is taken away. The shares are from VASP's projections on the atoms.

| Spin | Band | Level (eV) | Filling | Atoms spanned | Largest shares |
|---|---|---|---|---|---|
| up | 266 | 0.44 | 1.00 | 1.7 | Co41 76%, Cl16 8%, Cl21 5% |
| up | 267 | 0.68 | 1.00 | 1.8 | Co41 74%, Cl35 6%, Cl31 5% |
| up | 268 | 0.84 | 1.00 | 1.1 | Co41 94% |
| up | 269 | 0.94 | 1.00 | 1.1 | Co41 93% |
| up | 270 | 0.99 | 1.00 | 1.1 | Co41 94% |
| up | 271 | 2.45 | 0.00 | 1.2 | Co39 90% |
| down | 269 | 1.86 | 1.00 | 1.1 | Co41 96% |
| down | 270 | 1.96 | 1.00 | 1.1 | Co41 94% |
| down | 271 | 1.98 | 1.00 | 1.1 | Co41 95% |
| down | 272 | 2.27 | 0.00 | 1.1 | Co38 94% |

VASP's potentials at the atoms were these, in eV.

```
       1 -96.6588       2 -96.7311       3 -96.8930       4 -96.4475       5 -96.7123
       6 -96.3309       7 -96.5188       8 -96.4732       9 -96.3933      10 -96.8219
      11 -97.4465      12 -97.4623      13 -96.7997      14 -97.3867      15 -96.5264
      16 -96.4136      17 -96.6727      18 -96.4512      19 -96.6235      20 -96.6826
      21 -96.7559      22 -96.4686      23 -96.6329      24 -96.2775      25 -96.1787
      26 -96.4295      27 -96.1848      28 -96.7784      29 -97.4004      30 -97.5852
      31 -96.5250      32 -97.2669      33 -96.4817      34 -96.6602      35 -96.4062
      36 -96.8564      37 -89.9076      38 -92.3393      39 -92.0723      40 -89.9092
      41 -87.9645      42 -91.9337      43 -72.3189      44 -73.9149      45 -72.2421
      46 -72.8801      47 -72.7575      48 -72.7961      49 -72.6445      50 -72.7822
      51 -72.5455      52 -72.3765      53 -73.8528      54 -72.0607      55 -72.9866
      56 -72.7254      57 -72.7719      58 -72.5408      59 -72.6116      60 -72.5327
```

The point-charge model gives +0.154 eV for the images. Beyond 5.00 Å the 38 far atoms' potentials differ from the model's by −0.010 V, with a scatter of 0.052 V. So E_corr = 0.154 − (−1)(−0.010) = +0.144 eV.

E_defect − E_perfect = −536.2310 − (−539.6392) = 3.408 eV.

With the second sampling of k the same atoms gave this.

```
   1 F= -.53624870E+03 E0= -.53624870E+03  d E =-.828454E-12  mag=    -1.0000
```

There the difference is −536.2487 − (−539.6419) = 3.393 eV. The error bar is √(0.015² + 0.052² + 0.006²), which is rounded to 0.06 eV.

Against a free electron at the band's edge its energy is 3.408 + 0.144 + (−1)(3.572) = −0.02 ± 0.06 eV. A negative value means that it traps itself.

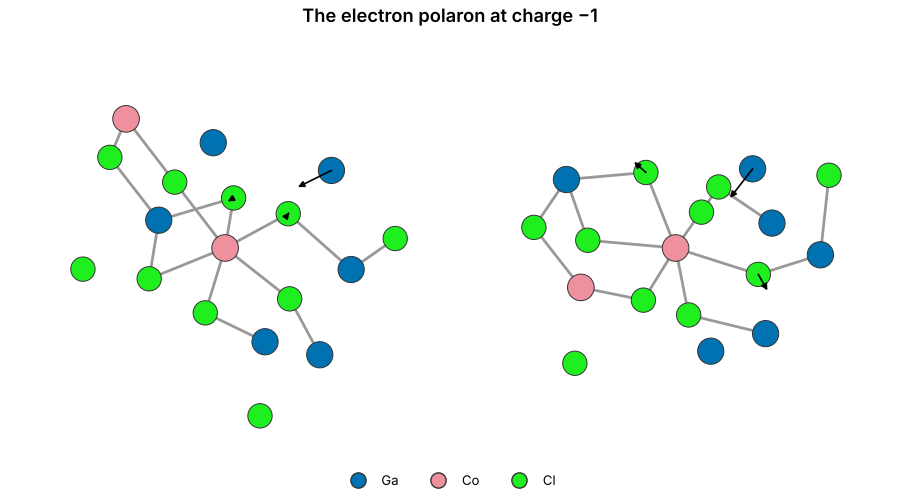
The relaxed atoms within 4.8 Å of the electron polaron at charge −1, in two views. An arrow starts at an atom's new place and shows the move that brought it there, 4 times enlarged, where that is over 0.1 Å.

### All the formation energies

| Defect | Charge | fixed by the rival phases (eV) | Error bar (eV) |
|---|---|---|---|
| Ga vacancy | +1 | −1.02 | 0.41 |
| Ga vacancy | 0 | 0.89 | 0.10 |
| Ga vacancy | −1 | 1.74 | 0.07 |
| Ga interstitial | +1 | −1.08 | 0.04 |
| Ga interstitial | 0 | 1.12 | 0.05 |
| Ga interstitial | −1 | 3.47 | 0.09 |
| Ga-on-Co antisite | +1 | −1.20 | 0.06 |
| Ga-on-Co antisite | 0 | 0.82 | 0.01 |
| Ga-on-Co antisite | −1 | 3.21 | 0.07 |
| Ga-on-Co antisite | −2 | 5.09 | 0.16 |
| Co vacancy | +1 | 0.72 | 0.41 |
| Co vacancy | 0 | 1.54 | 0.06 |
| Co vacancy | −1 | 2.44 | 0.25 |
| Co vacancy | −2 | 3.65 | 0.17 |
| Co vacancy | −3 | 6.46 | 0.37 |
| Co interstitial | +3 | −2.30 | 0.72 |
| Co interstitial | +2 | −1.63 | 0.23 |
| Co interstitial | +1 | −0.57 | 0.07 |
| Co interstitial | 0 | 1.41 | 0.04 |
| Co interstitial | −1 | 3.70 | 0.09 |
| Co-on-Ga antisite | +2 | −1.46 | 0.62 |
| Co-on-Ga antisite | +1 | −0.93 | 0.23 |
| Co-on-Ga antisite | 0 | 1.08 | 0.01 |
| Co-on-Ga antisite | −1 | 3.53 | 0.08 |
| Cl vacancy | +1 | −0.81 | 0.07 |
| Cl vacancy | 0 | 1.21 | 0.03 |
| Cl vacancy | −1 | 3.31 | 0.08 |
| Cl interstitial | +1 | −1.31 | 0.19 |
| Cl interstitial | 0 | 0.81 | 0.02 |
| Cl interstitial | −1 | 3.03 | 0.15 |

These are for a Fermi level at the valence band's top, and each grows by its charge times the Fermi level.

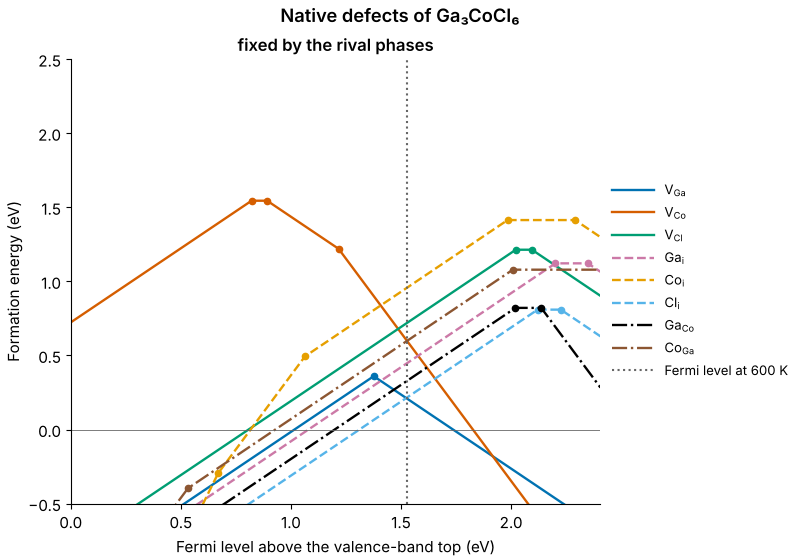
Each defect's formation energy against the Fermi level, in the lowest of the charge states that gave an energy, at the chemical potentials that the rival phases calculated here fix. A line's slope is the charge, and a dot is a transition level. Vacancies (V) are solid, interstitials (i) dashed and antisites dash-dotted. The dotted line is the Fermi level at which the undoped crystal is neutral at 600 K. Lines above 2.5 eV or below −0.5 eV are cut off.

| Defect | Transition levels (eV above the valence band's top) |
|---|---|
| Ga vacancy | (+1/−1) at 1.38 ± 0.21 |
| Ga interstitial | (+1/0) at 2.20 ± 0.06; (0/−1) at 2.35 ± 0.10 (doubtful: partly filled orbitals at 0) (at 0 the electron is on a host Co 5.8 Å away) (at −1 an electron is on a host Co 4.4 Å away) |
| Ga-on-Co antisite | (+1/0) at 2.02 ± 0.06; (0/−2) at 2.14 ± 0.08 (doubtful: partly filled orbitals at 0) (at 0 an electron is on a host Co 6.8 Å away) (at −2 an electron is on a host Co 7.2 Å away) |
| Co vacancy | (+1/0) at 0.82 ± 0.41; (0/−1) at 0.89 ± 0.25; (−1/−2) at 1.22 ± 0.30 (at +1 a hole has its largest share, 48%, on a host Ga 4.1 Å away) (at 0 a hole is on a host Ga 3.7 Å away) |
| Co interstitial | (+3/+2) at 0.67 ± 0.75; (+2/+1) at 1.06 ± 0.24; (+1/0) at 1.98 ± 0.07; (0/−1) at 2.29 ± 0.09 |
| Co-on-Ga antisite | (+2/+1) at 0.53 ± 0.65; (+1/0) at 2.01 ± 0.23 (at +2 a hole is on a host Ga 9.1 Å away) |
| Cl vacancy | (+1/0) at 2.02 ± 0.06; (0/−1) at 2.09 ± 0.09 |
| Cl interstitial | (+1/0) at 2.12 ± 0.19; (0/−1) at 2.23 ± 0.15 (at 0 an electron is on a host Co 4.9 Å away) (at −1 an electron is on a host Co 5.3 Å away) |

The conduction bottom is a level of single Co ions, on which electrons trap themselves by 0.02 eV. So where a host Co holds a defect's carrier, a transition level no more than 0.1 eV deeper than that is that of the host's own electrons, which the defect hardly binds. Each charge's carriers may have ended on other ions, so such a level that skips a charge is no sign of a negative U.

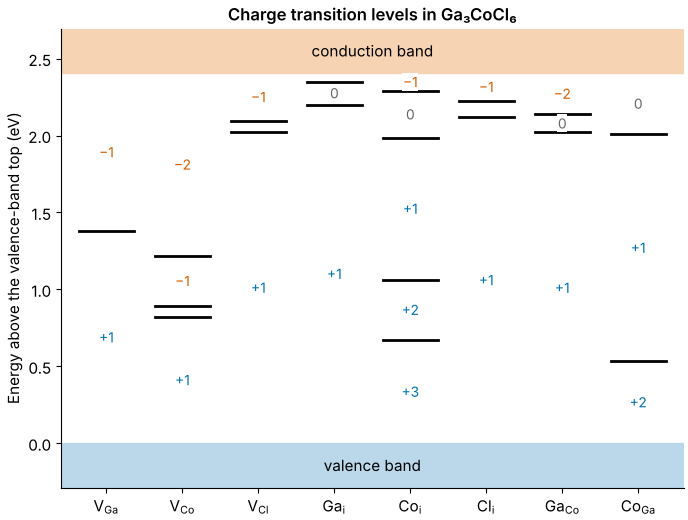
Each defect's transition levels in the gap, as black bars, with the charge that it takes for a Fermi level between them. Only some charges were tried, so a level can be missing, most of all for a dear defect. A defect without a bar keeps one of those charges across the gap, and a range too narrow for a label has none.

### Disorder that keeps the composition

A set of defects that changes neither the composition nor the charge has an energy that depends on no chemical potential or band edge. Its members are far apart, and take the cheapest of their calculated charges that cancel, one for each kind. Where a charge gave no energy, that can force unlikely ones, and the sum is only an upper bound. In its error bar their changes with k add with their signs.

| Set | Defects | Their E_f against the pure elements (eV) | Sum (eV) | For each defect (eV) |
|---|---|---|---|---|
| Ga Frenkel pair | Ga vacancy at −1, Ga interstitial at +1 | (1.69) + (−1.03) | 0.66 ± 0.08 | 0.33 |
| Schottky set | 6 × Cl vacancy at +1, Co vacancy at −3, 3 × Ga vacancy at −1 | 6 × (0.76) + (7.10) + 3 × (1.69), with 10 atoms returned to the crystal at −0.990 each | 6.82 ± 0.59 | 0.68 |
| Co Frenkel pair | Co vacancy at −1, Co interstitial at +1 | (3.07) + (−1.21) | 1.87 ± 0.26 | 0.93 |
| Ga–Co exchange | Ga-on-Co antisite at 0, Co-on-Ga antisite at 0 | (1.51) + (0.39) | 1.90 ± 0.01 | 0.95 |
| Cl Frenkel pair | Cl vacancy at −1, Cl interstitial at +1 | (4.88) + (−2.88) | 2.00 ± 0.20 | 1.00 |

### A larger supercell

The error bars leave out the supercell's size, so the leading defects were relaxed again in 120 atoms, a cell with edges of 13.72, 15.94 and 16.17 Å. Only the directions in which it grew are tested. Each started from the smaller cell's displacements, with the k-point (0.230, 0.270, −0.250).

The perfect supercell's runs took 13 min of wall time on 60 CPU cores. VASP's last iterations for it, and its energy in eV, were these.

```
       N       E                     dE             d eps       ncg     rms          rms(c)
DAV:   1    -0.107931153422E+04   -0.10793E+04   -0.13587E-03  2220   0.224E-01    0.281E-01
DAV:   2    -0.107931151853E+04    0.15697E-04   -0.43758E-03  2415   0.320E-01    0.281E-01
DAV:   3    -0.107931063154E+04    0.88699E-03   -0.10994E-03  1965   0.163E-01    0.249E-02
DAV:   4    -0.107931065953E+04   -0.27989E-04   -0.87387E-05  1530   0.171E-02
   1 F= -.10793107E+04 E0= -.10793107E+04  d E =-.450763E-26  mag=    -0.0000

  free  energy   TOTEN  =     -1079.31065953 eV
  energy  without entropy=    -1079.31065953  energy(sigma->0) =    -1079.31065953
```

It printed this electrostatic potential at each atom, as an electron's energy in eV. Its atoms are Cl 1 to 72, Co 73 to 84 and Ga 85 to 120.

```
       1 -96.6110       2 -96.6540       3 -96.8521       4 -96.4401       5 -96.6121
       6 -96.2325       7 -96.4266       8 -96.4313       9 -96.2514      10 -96.7464
      11 -97.3905      12 -97.5070      13 -96.7520      14 -97.3524      15 -96.4136
      16 -96.6528      17 -96.6324      18 -96.7692      19 -96.6103      20 -96.6536
      21 -96.8518      22 -96.4400      23 -96.6115      24 -96.2318      25 -96.4266
      26 -96.4315      27 -96.2523      28 -96.7467      29 -97.3902      30 -97.5080
      31 -96.7518      32 -97.3525      33 -96.4127      34 -96.6539      35 -96.6327
      36 -96.7687      37 -96.6102      38 -96.6537      39 -96.8521      40 -96.4399
      41 -96.6117      42 -96.2316      43 -96.4268      44 -96.4320      45 -96.2517
      46 -96.7465      47 -97.3904      48 -97.5073      49 -96.7521      50 -97.3530
      51 -96.4126      52 -96.6531      53 -96.6332      54 -96.7684      55 -96.6106
      56 -96.6546      57 -96.8525      58 -96.4406      59 -96.6125      60 -96.2318
      61 -96.4265      62 -96.4311      63 -96.2514      64 -96.7465      65 -97.3911
      66 -97.5071      67 -96.7523      68 -97.3522      69 -96.4127      70 -96.6531
      71 -96.6322      72 -96.7687      73 -89.8952      74 -92.2797      75 -91.9745
      76 -89.8960      77 -92.2796      78 -91.9742      79 -89.8987      80 -92.2799
      81 -91.9744      82 -89.8950      83 -92.2797      84 -91.9745      85 -72.3337
      86 -73.8403      87 -72.1290      88 -72.9330      89 -72.6734      90 -72.7524
      91 -72.6037      92 -72.6886      93 -72.4620      94 -72.3338      95 -73.8404
      96 -72.1289      97 -72.9354      98 -72.6725      99 -72.7516     100 -72.6043
     101 -72.6910     102 -72.4594     103 -72.3338     104 -73.8406     105 -72.1287
     106 -72.9337     107 -72.6728     108 -72.7517     109 -72.6063     110 -72.6891
     111 -72.4594     112 -72.3338     113 -73.8404     114 -72.1287     115 -72.9331
     116 -72.6751     117 -72.7540     118 -72.6035     119 -72.6886     120 -72.4598
```

#### The Ga vacancy at −1

VASP's energies, step by step, were these.

```
   1 F= -.10654394E+04 E0= -.10654394E+04  d E =-.119489E-29  mag=    -0.0001
   2 F= -.10655920E+04 E0= -.10655920E+04  d E =-.106559E+04  mag=    -0.0000
   3 F= -.10656165E+04 E0= -.10656165E+04  d E =-.106562E+04  mag=    -0.0000
   4 F= -.10656225E+04 E0= -.10656225E+04  d E =-.106562E+04  mag=    -0.0000
   5 F= -.10656256E+04 E0= -.10656256E+04  d E =-.106563E+04  mag=    -0.0000
   1 F= -.10656269E+04 E0= -.10656269E+04  d E =-.114790E-23  mag=    -0.0000
   1 F= -.10656295E+04 E0= -.10656295E+04  d E =-.141067E-20  mag=    -0.0000
   1 F= -.10654175E+04 E0= -.10654175E+04  d E =-.699928E-13  mag=     0.0023
   1 F= -.10656216E+04 E0= -.10656216E+04  d E =-.100663E-23  mag=     6.0080

  free  energy   TOTEN  =     -1065.62155020 eV
  energy  without entropy=    -1065.62155020  energy(sigma->0) =    -1065.62155020
```

Its potentials at the atoms were these. Its atoms are Cl 1 to 72, Co 73 to 84 and Ga 85 to 119.

```
       1 -96.6994       2 -96.7563       3 -96.9482       4 -96.5602       5 -96.7412
       6 -96.3501       7 -96.5159       8 -96.4993       9 -96.4120      10 -96.8747
      11 -97.5161      12 -97.5632      13 -96.8524      14 -97.4658      15 -96.5111
      16 -96.6933      17 -96.6659      18 -96.8109      19 -96.6042      20 -96.7467
      21 -96.9317      22 -96.5692      23 -96.7097      24 -96.2690      25 -96.4386
      26 -96.5616      27 -96.3498      28 -96.8847      29 -97.4785      30 -97.5974
      31 -96.8101      32 -97.4887      33 -96.4528      34 -96.7495      35 -96.7603
      36 -96.8086      37 -96.7564      38 -96.7749      39 -96.9693      40 -96.5572
      41 -96.7378      42 -96.3853      43 -96.5536      44 -96.5344      45 -96.3665
      46 -96.8620      47 -97.4928      48 -97.6092      49 -96.8621      50 -97.3806
      51 -96.5400      52 -96.7751      53 -96.7425      54 -96.8899      55 -96.6896
      56 -96.7508      57 -96.6813      58 -95.9018      59 -96.7374      60 -96.3224
      61 -96.5277      62 -96.5268      63 -96.0510      64 -96.3486      65 -97.2946
      66 -97.6141      67 -96.7749      68 -97.3971      69 -96.4976      70 -96.5716
      71 -96.5920      72 -96.8600      73 -89.9524      74 -92.3303      75 -92.0827
      76 -90.0109      77 -92.3796      78 -92.0391      79 -89.9536      80 -92.3996
      81 -92.1062      82 -90.0043      83 -92.3398      84 -92.1279      85 -72.4655
      86 -73.9686      87 -72.2354      88 -73.0385      89 -72.8034      90 -72.8772
      91 -72.6517      92 -72.8228      93 -72.5477      94 -72.4651      95 -73.9640
      96 -72.1623      97 -73.0113      98 -72.7886      99 -72.8679     100 -72.7377
     101 -72.7701     102 -72.4960     103 -72.4659     104 -73.9385     105 -72.2786
     106 -73.0600     107 -72.7792     108 -72.8536     109 -72.7078     110 -72.8130
     111 -72.5969     112 -73.7471     113 -72.2731     114 -73.0347     115 -72.7827
     116 -72.6383     117 -72.6911     118 -72.6816     119 -72.5695
```

The difference from the perfect cell is −1065.6216 − (−1079.3107) = 13.689 eV, and E_corr = 0.131 − (−1)(0.074) = +0.205 eV. So the formation energy changes by (13.894) − (13.884) = +0.01 eV. The relaxation took 29 min of wall time on 60 CPU cores.

#### The Cl interstitial at +1

VASP's energies, step by step, were these.

```
   1 F= -.10881583E+04 E0= -.10881583E+04  d E =-.449168E-15  mag=    -0.0002
   2 F= -.10891116E+04 E0= -.10891116E+04  d E =-.108911E+04  mag=    -0.0000
   3 F= -.10892710E+04 E0= -.10892710E+04  d E =-.108927E+04  mag=    -0.0000
   4 F= -.10893241E+04 E0= -.10893241E+04  d E =-.108932E+04  mag=    -0.0000
   5 F= -.10893495E+04 E0= -.10893495E+04  d E =-.108935E+04  mag=    -0.0000
   6 F= -.10893633E+04 E0= -.10893633E+04  d E =-.108936E+04  mag=    -0.0000
   7 F= -.10893703E+04 E0= -.10893703E+04  d E =-.108937E+04  mag=    -0.0000
   8 F= -.10893718E+04 E0= -.10893718E+04  d E =-.108937E+04  mag=    -0.0000
   9 F= -.10893714E+04 E0= -.10893714E+04  d E =-.108937E+04  mag=    -0.0000
  10 F= -.10893752E+04 E0= -.10893752E+04  d E =-.108938E+04  mag=    -0.0000
  11 F= -.10893739E+04 E0= -.10893739E+04  d E =-.108937E+04  mag=    -0.0000
  12 F= -.10893773E+04 E0= -.10893773E+04  d E =-.108938E+04  mag=    -0.0000
  13 F= -.10893772E+04 E0= -.10893772E+04  d E =-.108938E+04  mag=    -0.0000
  14 F= -.10893799E+04 E0= -.10893799E+04  d E =-.108938E+04  mag=    -0.0000
   1 F= -.10893800E+04 E0= -.10893800E+04  d E =-.309817E-12  mag=    -0.0000

  free  energy   TOTEN  =     -1089.37998204 eV
  energy  without entropy=    -1089.37998204  energy(sigma->0) =    -1089.37998204
```

Its potentials at the atoms were these. Its atoms are Cl 1 to 73, Co 74 to 85 and Ga 86 to 121.

```
       1 -96.5043       2 -96.6450       3 -96.8143       4 -96.3429       5 -96.6618
       6 -96.0950       7 -96.3038       8 -96.3261       9 -96.1882      10 -96.6163
      11 -97.3722      12 -97.3632      13 -96.7432      14 -97.1263      15 -96.2926
      16 -96.7233      17 -96.5726      18 -96.6879      19 -96.4923      20 -96.5452
      21 -96.7101      22 -96.3195      23 -96.5218      24 -96.1100      25 -96.2994
      26 -96.3889      27 -96.1300      28 -96.6765      29 -97.2858      30 -97.4164
      31 -96.6001      32 -97.3021      33 -96.2951      34 -96.5472      35 -96.5218
      36 -96.6610      37 -96.5066      38 -96.5094      39 -96.8166      40 -96.2549
      41 -96.4424      42 -96.1276      43 -96.2671      44 -96.3144      45 -96.1585
      46 -96.7893      47 -97.2707      48 -97.4681      49 -96.6219      50 -97.2921
      51 -96.2927      52 -96.5250      53 -96.5135      54 -96.6450      55 -97.3972
      56 -96.7998      57 -96.8113      58 -96.3034      59 -96.8163      60 -97.5188
      61 -97.4659      62 -96.5607      63 -96.1778      64 -96.6384      65 -97.2583
      66 -97.3354      67 -96.7587      68 -97.2961      69 -97.0427      70 -96.6163
      71 -96.6953      72 -96.7304      73 -96.4850      74 -89.7883      75 -92.1998
      76 -91.9247      77 -90.0102      78 -92.1760      79 -91.8646      80 -89.8092
      81 -92.1946      82 -91.8646      83 -89.8060      84 -92.3582      85 -92.3019
      86 -72.2505      87 -73.6603      88 -71.9874      89 -72.7907      90 -72.7331
      91 -72.7483      92 -72.5206      93 -72.5701      94 -72.3434      95 -72.1889
      96 -73.7589      97 -71.9841      98 -72.8490      99 -72.5578     100 -72.6295
     101 -72.5605     102 -72.5580     103 -72.3292     104 -72.1477     105 -73.7588
     106 -71.9595     107 -72.9538     108 -72.5427     109 -72.6159     110 -72.4971
     111 -72.6645     112 -72.3647     113 -72.1875     114 -73.7181     115 -73.7728
     116 -72.7979     117 -72.7055     118 -72.6660     119 -72.5986     120 -72.5783
     121 -73.0135
```

The difference from the perfect cell is −1089.3800 − (−1079.3107) = −10.069 eV, and E_corr = 0.131 − (+1)(−0.029) = +0.160 eV. So the formation energy changes by (−9.909) − (−9.994) = +0.09 eV. The relaxation took 41 min of wall time on 60 CPU cores.

The tables and diagrams keep the smaller cell's energies, so that all the defects are treated alike.

### Equilibrium

A charge state's concentration is its sites per cm³ times exp(−E_f/kT), held below the number of sites, which a defect's charges share, and the Fermi level is where all charges cancel. Different defects don't compete for a site. Only the chosen site and its equivalents are counted. The entropy of vibrations and of spins is left out, as are clusters of defects. Free carriers follow Boltzmann's statistics in one parabolic valley, whose mass comes from the curvatures along x, y and z at the band's very edge. Those are taken from the calculation that relaxed the crystal with no Hubbard term and parallel spins. In a band this undercounts the states, and so the carriers, if there are several valleys, other bands near the edge, or a heavy direction between the axes. For holes the inverse masses along x, y and z are 0.084, 0.157 and 0.115, so the mass is (1² × 11.90 × 6.37 × 8.70)^(1/3) = 8.70, where the first factor is the edge's degeneracy. For electrons the inverse masses along x, y and z are 0.010, 0.042 and 0.094, of which any under 0.02 in size counts as that, so the mass is (1² × 50.00 × 23.81 × 10.64)^(1/3) = 23.31, where the first factor is the edge's degeneracy. A band then offers 2(2πmkT/h²)^(3/2) states, but a level of single ions no more than one for each ion on its site and the equivalent ones. At 600 K that is 1.8×10²¹ cm⁻³ for holes and 1.4×10²¹ cm⁻³ for electrons. Self-trapped carriers count towards the neutrality too, with one site on each ion of the kind that holds them, within that same limit. The temperatures are chosen to show the trend, and aren't a recipe for growth. The crystal may not survive the higher ones.

#### fixed by the rival phases

|  | 450 K | 600 K | 750 K | 900 K | E_f at 600 K (eV) |
|---|---|---|---|---|---|
| Fermi level (eV) | 1.52 | 1.53 | 1.53 | 1.53 |  |
| Ga vacancy at −1 (cm⁻³) | 5.9×10¹⁸ | 2.4×10¹⁹ | 5.5×10¹⁹ | 9.6×10¹⁹ | 0.21 |
| Cl interstitial at +1 (cm⁻³) | 5.6×10¹⁸ | 2.1×10¹⁹ | 4.5×10¹⁹ | 7.3×10¹⁹ | 0.22 |
| Ga-on-Co antisite at +1 (cm⁻³) | 3.1×10¹⁷ | 2.4×10¹⁸ | 8.2×10¹⁸ | 1.8×10¹⁹ | 0.33 |
| Ga interstitial at +1 (cm⁻³) | 1.4×10¹⁶ | 2.4×10¹⁷ | 1.3×10¹⁸ | 3.9×10¹⁸ | 0.45 |
| Ga vacancy at +1 (cm⁻³) | 2.8×10¹⁵ | 7.0×10¹⁶ | 4.7×10¹⁷ | 1.6×10¹⁸ | 0.51 |
| Co-on-Ga antisite at +1 (cm⁻³) | 2.9×10¹⁴ | 1.3×10¹⁶ | 1.3×10¹⁷ | 5.6×10¹⁷ | 0.60 |
| Co vacancy at −2 (cm⁻³) | 2.4×10¹⁴ | 1.3×10¹⁶ | 1.4×10¹⁷ | 7.5×10¹⁷ | 0.60 |
| Cl vacancy at +1 (cm⁻³) | 1.3×10¹³ | 1.3×10¹⁵ | 1.9×10¹⁶ | 1.2×10¹⁷ | 0.72 |
| Cl interstitial at 0 (cm⁻³) | 1.2×10¹² | 2.2×10¹⁴ | 4.9×10¹⁵ | 3.9×10¹⁶ | 0.81 |
| Ga-on-Co antisite at 0 (cm⁻³) | 8.8×10¹¹ | 1.8×10¹⁴ | 4.2×10¹⁵ | 3.4×10¹⁶ | 0.82 |
| Ga vacancy at 0 (cm⁻³) | 1.6×10¹¹ | 4.8×10¹³ | 1.4×10¹⁵ | 1.4×10¹⁶ | 0.89 |
| Co vacancy at −1 (cm⁻³) | 8.5×10¹⁰ | 3.2×10¹³ | 1.1×10¹⁵ | 1.2×10¹⁶ | 0.91 |
| Co interstitial at +1 (cm⁻³) | 2.8×10¹⁰ | 1.3×10¹³ | 4.9×10¹⁴ | 5.5×10¹⁵ | 0.96 |
| Co-on-Ga antisite at 0 (cm⁻³) | 1.1×10⁹ | 1.2×10¹² | 7.8×10¹³ | 1.3×10¹⁵ | 1.08 |
| Free holes (cm⁻³) | 9.9×10³ | 2.7×10⁸ | 1.3×10¹¹ | 8.5×10¹² |  |
| Free electrons (cm⁻³) | 1.9×10¹¹ | 5.7×10¹³ | 1.8×10¹⁵ | 1.8×10¹⁶ |  |
| Fermi level after cooling to 300 K (eV) | 1.48 | 1.45 | 1.44 | 1.43 |  |
| Free holes after cooling (cm⁻³) | under 1 | under 1 | under 1 | under 1 |  |
| Free electrons after cooling (cm⁻³) | 3.2×10⁵ | 1.3×10⁵ | 7.5×10⁴ | 5.4×10⁴ |  |
| Self-trapped holes (cm⁻³) | 1.1×10¹² | 2.6×10¹⁴ | 6.8×10¹⁵ | 5.9×10¹⁶ |  |
| Self-trapped holes after cooling (cm⁻³) | 1.2×10⁸ | 3.0×10⁸ | 5.1×10⁸ | 7.2×10⁸ |  |
| Self-trapped electrons (cm⁻³) | 3.1×10¹¹ | 8.4×10¹³ | 2.5×10¹⁵ | 2.4×10¹⁶ |  |
| Self-trapped electrons after cooling (cm⁻³) | 6.9×10⁵ | 2.8×10⁵ | 1.6×10⁵ | 1.2×10⁵ |  |

For example, the Ga vacancy at −1 has 1.4×10²¹ sites per cm³, and at 600 K it costs 0.209 eV, where kT is 0.0517 eV. That gives 2.4×10¹⁹ cm⁻³.

The neutrality was solved again 300 times, with each formation and trapping energy drawn independently from its error bar. The middle 68% of those put the Fermi level at 600 K at 1.49 to 1.66 eV and the Ga vacancy at −1 at 1.2×10¹⁹ to 2.3×10²⁰ cm⁻³, and after cooling gave under 1 free holes and 1.2×10⁴ to 3.4×10⁹ free electrons per cm³, with 7.8×10³ to 2.6×10⁹ self-trapped holes, with 7.8×10³ to 1.8×10¹⁰ self-trapped electrons.

In cooling, each kind of defect keeps the number that it had when hot, and only its charge changes.

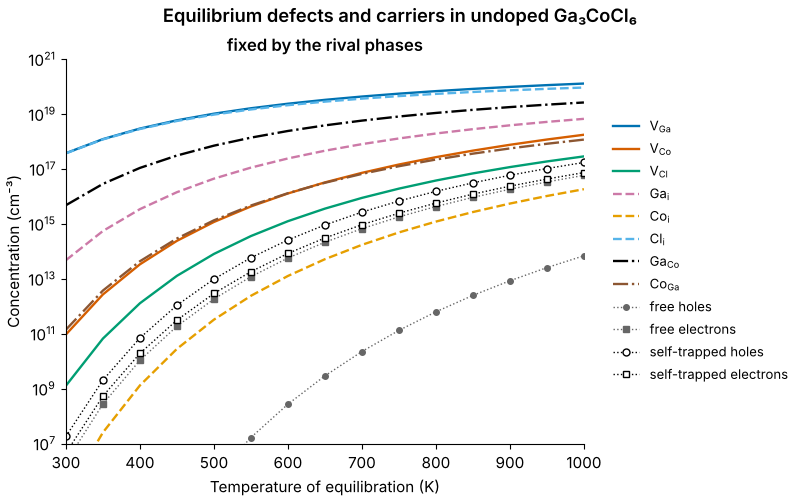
The concentrations of defects, summed over their charge states, and of carriers, if the crystal reaches equilibrium at each temperature. The formation energies and chemical potentials are those at 0 K. Two defects that compensate each other have nearly the same curve, so one can hide the other. What stays below the axis is left out.

### Limits on doping

Doping moves the Fermi level towards a band, which makes the defects of opposite sign cheaper, and it stops where one of them costs nothing. Each limit is taken at the point of the chemical potentials' region that favours it most, which a linear programme finds, and which can lie between corners. For p-type doping that is Δμ = 0.05 eV for Ga, −0.64 eV for Co and −1.57 eV for Cl. For n-type doping that is Δμ = 0.05 eV for Ga, −0.64 eV for Co and −1.57 eV for Cl. Even under the best conditions for p-type doping, the Cl interstitial at +1 costs nothing once the Fermi level falls to 1.31 eV, which is 1.31 eV short of the valence band. Even under the best conditions for n-type doping, the Ga vacancy at −1 costs nothing once the Fermi level rises to 1.74 eV, which is 0.67 eV short of the conduction band. This says nothing of whether a suitable dopant exists.

### Limits

The supercell has 60 atoms. In 120 atoms the energy changed by +0.01 eV for the Ga vacancy at −1 and +0.09 eV for the Cl interstitial at +1. Each kind was calculated on one site, from one start for each charge, except for the few that were started again, where the lowest corrected formation energy counts. Clusters and impurities are left out, so the commonest defect is only that among defects of single atoms. In 6 of the states that count the energy had nearly stopped falling, but a force of over 0.1 eV/Å was left. The error bars cover the k-points, the charge correction and the unfinished relaxation, and leave out the cell's size, the functional and any lower minimum that no start found. The gap of 2.41 eV is that of r²SCAN+rVV10+U, against 3.24 eV in HSE06, and the free carriers and doping limits depend on it. Charges beyond those listed weren't tried. Semilocal DFT tends to bind holes on anions too weakly. The filling of the shells with U wasn't controlled, so part of an energy's change with k may be a change of filling. Spin–orbit coupling is left out. The balance between an ion's charges, and so the levels and chemical potentials, depends on U. The ions' moments start with 1 Co up and 1 Co down in the cell of 30 atoms, an order taken from the study of its magnetism. A Hubbard term is added, with U − J = 2.4 eV on the d shell of Co (fitted so that the shell has HSE06's moment in polymorph F2), in the crystal and in every phase that holds that element.

## Dopants and hydrogen in polymorph S48 of Ga₃CoCl₆

### The set-up

A dopant is useful if it takes a site as an ion of another charge, and leaves its spare electron or hole in a band. For each of the crystal's ions, the ion of one charge more or less that is nearest to it in tabulated radius, from a list of common dopants, was tried where one was near enough. The table has no radius for Ga at +1, so the mean over that element's other charges stood in, and its dopants may fit poorly. Hydrogen, which gets into most crystals, was put between the sites.

The supercell of 60 atoms, the settings of VASP's r²SCAN+rVV10+U, the formation energy and the crystal's chemical potentials are those of the native point defects. There the perfect cell's energy was −539.6392 eV, and the band edges gave E_v = 1.166 eV and a gap of 2.41 eV.

The conduction bottom is a level of single Co ions, on which electrons trap themselves by 0.02 eV. So where a host Co holds a defect's carrier, a transition level no more than 0.1 eV deeper than that is that of the host's own electrons, which the defect hardly binds. Each charge's carriers may have ended on other ions, so such a level that skips a charge is no sign of a negative U.

### The dopants' chemical potentials

Each dopant is as rich as it can be without forming its pure element, or one of a few of its binaries with the crystal's elements. Unlike the crystal's own competing phases, these keep their calculated energies. Its other compounds weren't calculated, and any that form first would raise its formation energy, so these values favour dissolving it. The transition levels don't depend on that. A substitute was tried ionised and neutral, and with one more carrier if the neutral one kept its first, since two carriers together can be cheaper than one.

VASP's last line for each pure dopant is this, with the cell that it's for.

```
Ti3     1 F= -.38150348E+02 E0= -.38145159E+02  d E =-.103782E-01
S32     1 F= -.25202777E+03 E0= -.25202777E+03  d E =-.457657E-12
Mg2     1 F= -.80571146E+01 E0= -.80553713E+01  d E =-.348669E-02
H2      1 F= -.67942095E+01 E0= -.67942095E+01  d E =-.125739E-33
```

So for each atom they have −12.7151 eV for Ti, −7.8759 eV for S, −4.0277 eV for Mg and −3.3971 eV for H.

For the binaries it printed these.

```
Ti4Cl16     1 F= -.17988937E+03 E0= -.17988937E+03  d E =-.130623E-40
Ti2Cl6      1 F= -.75273815E+02 E0= -.75273815E+02  d E =-.548338E-31
Ga4S4       1 F= -.81721142E+02 E0= -.81721142E+02  d E =-.357081E-21
Ga4S6       1 F= -.99396472E+02 E0= -.99396472E+02  d E =-.236565E-22
Co4S6       1 F= -.97264504E+02 E0= -.97264504E+02  d E =-.429543E-09
Co6S8       1 F= -.13863525E+03 E0= -.13863364E+03  d E =-.323230E-02  mag=     5.9718
Co4S8       1 F= -.11477171E+03 E0= -.11476251E+03  d E =-.184011E-01  mag=     3.9998
Mg1Cl2      1 F= -.22166382E+02 E0= -.22166382E+02  d E =-.103048E-20
H2Cl2       1 F= -.20805412E+02 E0= -.20805412E+02  d E =-.170802E-24
```

A binary D_m X_n with a formation energy ΔH from the pure elements allows at most Δμ(D) = (ΔH − n Δμ(X))/m.

| Binary | ΔH (eV for its formula) | Most Δμ of the dopant, fixed by the rival phases (eV) |
|---|---|---|
| TiCl₄ | −8.46 | −2.19 |
| TiCl₃ | −7.08 | −2.37 |
| GaS | −1.52 | −1.57 |
| Ga₂S₃ | −4.01 | −1.37 |
| Co₂S₃ | −2.50 | −0.41 |
| Co₃S₄ | −4.05 | −0.54 |
| CoS₂ | −1.69 | −0.52 |
| MgCl₂ | −6.24 | −3.10 |
| HCl | −1.06 | 0.51 |

The lowest limit counts, and the pure element's is 0.

| Dopant | Δμ, fixed by the rival phases (eV) |
|---|---|
| Ti | −2.37, by TiCl₃ |
| S | −1.57, by GaS |
| Mg | −3.10, by MgCl₂ |
| H | 0.00, by H |

### Choosing each dopant's site

Each was first relaxed on every distinct site, neutral, in the potential PET-MAD, which returned these energies in eV. A star marks a relaxation that hadn't ended. An element's distinct sites are numbered, and so are the voids between the atoms, the widest first.

| Dopant | Sites |
|---|---|
| Ti-on-Co substitute | Co1 −230.641; Co2 −236.234; Co3 −236.285 |
| S-on-Cl substitute | Cl1 −235.191; Cl2 −234.808; Cl3 −235.346; Cl4 −234.607; Cl5 −234.860; Cl6 −234.265; Cl7 −234.943; Cl8 −234.631; Cl9 −234.487; Cl10 −234.575; Cl11 −235.266; Cl12 −235.392; Cl13 −234.828*; Cl14 −235.281; Cl15 −234.490; Cl16 −235.024; Cl17 −234.935; Cl18 −234.831 |
| Mg-on-Ga substitute | Ga1 −233.841; Ga2 −234.428; Ga3 −233.804; Ga4 −233.076; Ga5 −232.514; Ga6 −232.950; Ga7 −232.936; Ga8 −232.635; Ga9 −232.730 |
| Mg-on-Co substitute | Co1 −224.258; Co2 −232.062; Co3 −231.880 |
| H interstitial | void 1 −236.341; void 2 −234.082*; void 3 −236.888; void 4 −236.589*; void 5 −236.332; void 6 −236.883; void 7 −236.273*; void 8 −234.072* |

Together these 41 relaxations took 2 min of wall time on 60 CPU cores.

### The dopants, one by one

Each cell's orbitals, correction and error bar are found as for the native defects.

#### The Ti-on-Co substitute, on site Co3

##### Charge +1

VASP printed this energy after each step of the relaxation, in eV, and then these last iterations.

```
   1 F= -.54523207E+03 E0= -.54523207E+03  d E =-.261426E-46  mag=     1.9989
   2 F= -.54543909E+03 E0= -.54543909E+03  d E =-.545439E+03  mag=     2.0000
   3 F= -.54546505E+03 E0= -.54546505E+03  d E =-.545465E+03  mag=     2.0000
   4 F= -.54547286E+03 E0= -.54547286E+03  d E =-.545473E+03  mag=     2.0000
   5 F= -.54547552E+03 E0= -.54547552E+03  d E =-.545476E+03  mag=     2.0000
   6 F= -.54547588E+03 E0= -.54547588E+03  d E =-.545476E+03  mag=     2.0000
   7 F= -.54547709E+03 E0= -.54547709E+03  d E =-.545477E+03  mag=     2.0000
   8 F= -.54547815E+03 E0= -.54547815E+03  d E =-.545478E+03  mag=     2.0000
   9 F= -.54547925E+03 E0= -.54547925E+03  d E =-.545479E+03  mag=     2.0000
  10 F= -.54548038E+03 E0= -.54548038E+03  d E =-.545480E+03  mag=     2.0000
   1 F= -.54548117E+03 E0= -.54548117E+03  d E =-.367967E-14  mag=     2.0000

       N       E                     dE             d eps       ncg     rms          rms(c)
DAV:   1    -0.545481158213E+03   -0.54548E+03   -0.13778E-04  1040   0.138E-01    0.593E-02
DAV:   2    -0.545481179777E+03   -0.21564E-04   -0.25148E-04   936   0.967E-02    0.576E-02
DAV:   3    -0.545481159892E+03    0.19885E-04   -0.79300E-05   776   0.470E-02    0.229E-02
DAV:   4    -0.545481166959E+03   -0.70669E-05   -0.17687E-05   704   0.112E-02
   1 F= -.54548117E+03 E0= -.54548117E+03  d E =-.367967E-14  mag=     2.0000

  free  energy   TOTEN  =      -545.48116696 eV
  energy  without entropy=     -545.48116696  energy(sigma->0) =     -545.48116696
```

At this charge every ion could keep its nominal one. It started from the perfect crystal's positions, slightly shaken. In 11 steps F fell by 0.25 eV, E0 ended at −545.4812 eV, and the largest force ended at 0.049 eV/Å. The cell's moment is 2.00 μB, against 0.00 without the defect. The relaxation and the second sampling of k took 25 min of wall time on 16 CPU cores.

Its atoms are Cl 1 to 36, Ti 37, Co 38 to 42 and Ga 43 to 60. These are the relaxed atoms nearest to the defect, and any others that moved far, with the moments that VASP found in their spheres.

| Atom | From the defect (Å) | Offset x, y, z (Å) | Moved (Å) | Moment (μB) |
|---|---|---|---|---|
| Ti37 (the defect's) | 0.00 | 0.00 0.00 0.00 | 0.05 | −0.89 |
| Cl15 | 2.39 | 2.21 0.54 −0.72 | 0.07 | 0.01 |
| Cl8 | 2.40 | −0.80 2.01 −1.04 | 0.09 | 0.01 |
| Cl7 | 2.41 | 0.29 1.00 2.17 | 0.07 | 0.03 |
| Cl2 | 2.41 | −2.15 −0.76 0.79 | 0.04 | 0.01 |
| Cl1 | 2.47 | 1.02 −2.12 0.76 | 0.03 | 0.00 |
| Cl5 | 2.51 | −0.81 −1.20 −2.05 | 0.05 | 0.00 |
| Ga47 | 3.57 | −2.91 −1.68 −1.18 | 0.04 | 0.00 |
| Ga51 | 3.62 | 3.27 −1.55 −0.18 | 0.07 | 0.00 |
| Ga45 | 4.14 | 1.86 −0.95 3.57 | 0.16 | 0.00 |
| Cl17 | 4.23 | 1.71 3.80 0.68 | 0.04 | 0.03 |
| Ga49 | 4.30 | −0.34 4.27 −0.31 | 0.09 | 0.00 |
| Cl32 | 4.31 | 1.62 0.02 −3.99 | 0.04 | 0.00 |
| Cl6 | 4.38 | 3.87 −0.81 1.87 | 0.09 | 0.00 |

VASP's levels round the last filled one were these, in eV.

```
 spin component 1
 k-point     1 :       0.2300    0.2700    0.2920
  band No.  band energies     occupation
    266       0.7477      1.00000
    267       0.7855      1.00000
    268       0.8586      1.00000
    269       0.9321      1.00000
    270       1.0019      1.00000
    271       1.2062      1.00000
    272       3.5756      0.00000
    273       3.6213      0.00000
    274       3.9276      0.00000
    275       4.1305      0.00000
    276       4.2406      0.00000
    277       4.3916      0.00000
 spin component 2
 k-point     1 :       0.2300    0.2700    0.2920
  band No.  band energies     occupation
    264       0.7855      1.00000
    265       0.8558      1.00000
    266       0.9529      1.00000
    267       1.0351      1.00000
    268       1.2313      1.00000
    269       2.2190      1.00000
    270       3.0042      0.00000
    271       3.0438      0.00000
    272       3.6151      0.00000
    273       3.6554      0.00000
    274       4.0654      0.00000
    275       4.1209      0.00000
```

The mean potential at the atoms differs from the perfect cell's so that +0.010 eV is added to each, and the perfect cell's highest filled level, 1.169 eV, is taken away. The shares are from VASP's projections on the atoms.

| Spin | Band | Level (eV) | Filling | Atoms spanned | Largest shares |
|---|---|---|---|---|---|
| up | 271 | 0.05 | 1.00 | 6.6 | Ga54 32%, Cl24 16%, Cl25 9% |
| up | 272 | 2.42 | 0.00 | 1.5 | Ti37 81%, Co38 3% |
| down | 269 | 1.06 | 1.00 | 1.3 | Ti37 87% |
| down | 270 | 1.84 | 0.00 | 1.4 | Ti37 86% |
| down | 271 | 1.88 | 0.00 | 1.3 | Ti37 87% |

VASP's potentials at the atoms were these, in eV.

```
       1 -96.9245       2 -97.1510       3 -96.8066       4 -96.3338       5 -96.9848
       6 -96.4043       7 -96.7803       8 -96.8211       9 -96.1872      10 -96.6173
      11 -97.2576      12 -97.5260      13 -96.6583      14 -97.2619      15 -96.9835
      16 -96.5918      17 -96.6799      18 -96.7313      19 -96.5348      20 -96.5744
      21 -96.8576      22 -96.4627      23 -96.5837      24 -96.1237      25 -96.3014
      26 -96.3726      27 -96.1636      28 -96.8338      29 -97.4305      30 -97.3685
      31 -96.7076      32 -97.3519      33 -96.2744      34 -96.6883      35 -96.5576
      36 -96.7279      37 -60.3067      38 -89.9581      39 -92.2624      40 -89.8455
      41 -92.2128      42 -91.8664      43 -72.1706      44 -73.6880      45 -72.3734
      46 -72.9307      47 -72.8374      48 -72.6585      49 -72.6840      50 -72.6140
      51 -72.6712      52 -72.3045      53 -73.8531      54 -71.9941      55 -72.8153
      56 -72.6413      57 -72.7687      58 -72.5122      59 -72.6481      60 -72.3472
```

The point-charge model gives +0.154 eV for the images. Beyond 5.00 Å the 42 far atoms' potentials differ from the model's by −0.016 V, with a scatter of 0.039 V. So E_corr = 0.154 − (+1)(−0.016) = +0.170 eV.

E_defect − E_perfect = −545.4812 − (−539.6392) = −5.842 eV.

With the second sampling of k the same atoms gave this.

```
   1 F= -.54548573E+03 E0= -.54548573E+03  d E =-.161274E-24  mag=     2.0000
```

There the difference is −545.4857 − (−539.6419) = −5.844 eV. The error bar is √(0.002² + 0.039² + 0.001²), which is rounded to 0.04 eV.

Against the pure elements, with E_F = 0, E_f = −5.842 + (0.170) + (−11.253) − (−12.715) + (+1)(1.166) = −3.04 ± 0.04 eV. It becomes −3.04 + (−0.64) − (−2.37) = −1.31 eV when fixed by the rival phases.

##### Charge 0

VASP printed this energy after each step of the relaxation, in eV, and then these last iterations.

```
   1 F= -.54181552E+03 E0= -.54181552E+03  d E =-.383914E-09  mag=     5.0000
   2 F= -.54220121E+03 E0= -.54219970E+03  d E =-.542201E+03  mag=     4.8964
   3 F= -.54225429E+03 E0= -.54225305E+03  d E =-.542254E+03  mag=     4.9180
   4 F= -.54225949E+03 E0= -.54225883E+03  d E =-.542259E+03  mag=     4.9615
   5 F= -.54226998E+03 E0= -.54226944E+03  d E =-.542270E+03  mag=     4.9694
   6 F= -.54227086E+03 E0= -.54227052E+03  d E =-.542271E+03  mag=     4.9822
   7 F= -.54227849E+03 E0= -.54227816E+03  d E =-.542278E+03  mag=     4.9828
   8 F= -.54227970E+03 E0= -.54227945E+03  d E =-.542280E+03  mag=     4.9875
   9 F= -.54228161E+03 E0= -.54228139E+03  d E =-.542282E+03  mag=     4.9892
  10 F= -.54228411E+03 E0= -.54228372E+03  d E =-.542284E+03  mag=     4.9789
  11 F= -.54228617E+03 E0= -.54228599E+03  d E =-.542286E+03  mag=     4.9912
  12 F= -.54228865E+03 E0= -.54228849E+03  d E =-.542289E+03  mag=     4.9925
  13 F= -.54228602E+03 E0= -.54228599E+03  d E =-.542286E+03  mag=     4.9985
  14 F= -.54229114E+03 E0= -.54229111E+03  d E =-.542291E+03  mag=     4.9990
  15 F= -.54227219E+03 E0= -.54227214E+03  d E =-.542272E+03  mag=     4.9976
  16 F= -.54229375E+03 E0= -.54229369E+03  d E =-.542294E+03  mag=     4.9976
  17 F= -.54229406E+03 E0= -.54229404E+03  d E =-.542294E+03  mag=     4.9989
  18 F= -.54229491E+03 E0= -.54229489E+03  d E =-.542295E+03  mag=     4.9993
  19 F= -.54229598E+03 E0= -.54229597E+03  d E =-.542296E+03  mag=     4.9997
   1 F= -.54229702E+03 E0= -.54229701E+03  d E =-.953752E-05  mag=     4.9998

       N       E                     dE             d eps       ncg     rms          rms(c)
DAV:   1    -0.542297039720E+03   -0.54230E+03   -0.45427E-04   720   0.736E-02    0.917E-02
DAV:   2    -0.542297028148E+03    0.11572E-04   -0.39527E-05   704   0.153E-02    0.835E-02
DAV:   3    -0.542297016562E+03    0.11586E-04   -0.83853E-06   704   0.693E-03
   1 F= -.54229702E+03 E0= -.54229701E+03  d E =-.953752E-05  mag=     4.9998

  free  energy   TOTEN  =      -542.29701656 eV
  energy  without entropy=     -542.29700702  energy(sigma->0) =     -542.29701179
```

It has 1 electron more than the nominal charges would give. It started from PET-MAD's structure, with the bonds round one or two ions bent to hold the extra charge, slightly shaken. In 20 steps F fell by 0.48 eV, E0 ended at −542.2970 eV, and the largest force ended at 0.033 eV/Å. The cell's moment is 5.00 μB, against 0.00 without the defect. The relaxation and the second sampling of k took 159 min of wall time on 16 CPU cores.

Its atoms are Cl 1 to 36, Ti 37, Co 38 to 42 and Ga 43 to 60. These are the relaxed atoms nearest to the defect, and any others that moved far, with the moments that VASP found in their spheres.

| Atom | From the defect (Å) | Offset x, y, z (Å) | Moved (Å) | Moment (μB) |
|---|---|---|---|---|
| Ti37 (the defect's) | 0.00 | 0.00 0.00 0.00 | 0.06 | 1.57 |
| Cl8 | 2.46 | −0.77 2.03 −1.15 | 0.12 | −0.01 |
| Cl2 | 2.48 | −2.29 −0.59 0.74 | 0.20 | −0.01 |
| Cl7 | 2.53 | 0.33 1.01 2.29 | 0.07 | 0.03 |
| Cl15 | 2.54 | 2.41 0.62 −0.50 | 0.23 | 0.00 |
| Cl1 | 2.54 | 1.03 −2.16 0.84 | 0.06 | 0.00 |
| Cl5 | 2.57 | −0.82 −1.43 −1.97 | 0.21 | −0.01 |
| Ga51 | 3.56 | 3.23 −1.51 −0.09 | 0.08 | 0.00 |
| Ga47 | 3.58 | −2.94 −1.70 −1.12 | 0.05 | 0.01 |
| Cl32 | 4.10 | 1.53 0.09 −3.80 | 0.11 | 0.00 |
| Ga45 | 4.16 | 1.81 −0.93 3.63 | 0.14 | 0.00 |
| Ga49 | 4.25 | −0.39 4.22 −0.31 | 0.03 | 0.01 |
| Cl17 | 4.26 | 1.66 3.85 0.77 | 0.01 | 0.03 |
| Co39 | 4.48 | 0.64 3.31 2.96 | 0.01 | 2.74 |

VASP's levels round the last filled one were these, in eV.

```
 spin component 1
 k-point     1 :       0.2300    0.2700    0.2920
  band No.  band energies     occupation
    268       0.8646      1.00000
    269       0.9366      1.00000
    270       1.0449      1.00000
    271       1.1069      1.00000
    272       3.4259      1.00000
    273       3.4664      0.99992
    274       3.8185      0.00000
    275       4.1181      0.00000
    276       4.1749      0.00000
    277       4.3290      0.00000
    278       4.4071      0.00000
    279       4.5010      0.00000
 spin component 2
 k-point     1 :       0.2300    0.2700    0.2920
  band No.  band energies     occupation
    263       0.7836      1.00000
    264       0.8252      1.00000
    265       0.9108      1.00000
    266       0.9460      1.00000
    267       1.0772      1.00000
    268       1.1359      1.00000
    269       3.5728      0.00008
    270       3.5925      0.00000
    271       4.0626      0.00000
    272       4.0968      0.00000
    273       4.2048      0.00000
    274       4.2381      0.00000
```

The mean potential at the atoms differs from the perfect cell's so that −0.005 eV is added to each, and the perfect cell's highest filled level, 1.169 eV, is taken away. The shares are from VASP's projections on the atoms.

| Spin | Band | Level (eV) | Filling | Atoms spanned | Largest shares |
|---|---|---|---|---|---|
| up | 272 | 2.25 | 1.00 | 1.4 | Ti37 86%, Co40 3% |
| up | 273 | 2.29 | 1.00 | 1.3 | Ti37 86%, Co38 3% |
| up | 274 | 2.64 | 0.00 | 1.2 | Co42 92% |
| down | 268 | −0.04 | 1.00 | 8.6 | Ga54 27%, Cl24 15%, Cl25 9% |
| down | 269 | 2.40 | 0.00 | 1.6 | Co39 78%, Co41 16% |

E_defect − E_perfect = −542.2970 − (−539.6392) = −2.658 eV.

With the second sampling of k the same atoms gave this.

```
   1 F= -.54230878E+03 E0= -.54230878E+03  d E =-.796595E-16  mag=     5.0000
```

There the difference is −542.3088 − (−539.6419) = −2.667 eV. The error bar is √(0.009² + 0.002²), which is rounded to 0.01 eV.

Against the pure elements, with E_F = 0, E_f = −2.658 + (−11.253) − (−12.715) = −1.20 ± 0.01 eV. It becomes −1.20 + (−0.64) − (−2.37) = 0.54 eV when fixed by the rival phases.

##### Charge −1

VASP printed this energy after each step of the relaxation, in eV, and then these last iterations.

```
   1 F= -.53879451E+03 E0= -.53878944E+03  d E =-.101235E-01  mag=     3.9972
   2 F= -.53889024E+03 E0= -.53888390E+03  d E =-.538890E+03  mag=     3.8321
   3 F= -.53858696E+03 E0= -.53857952E+03  d E =-.538587E+03  mag=     3.2456
   4 F= -.53890090E+03 E0= -.53889358E+03  d E =-.538901E+03  mag=     3.4853
   5 F= -.53891037E+03 E0= -.53890306E+03  d E =-.538910E+03  mag=     3.4821
   6 F= -.53891729E+03 E0= -.53891009E+03  d E =-.538917E+03  mag=     3.5330
   7 F= -.53891934E+03 E0= -.53891219E+03  d E =-.538919E+03  mag=     3.5587
   8 F= -.53892219E+03 E0= -.53891506E+03  d E =-.538922E+03  mag=     3.5606
   9 F= -.53891966E+03 E0= -.53891252E+03  d E =-.538920E+03  mag=     3.5532
  10 F= -.53892454E+03 E0= -.53891740E+03  d E =-.538925E+03  mag=     3.5526
  11 F= -.53892249E+03 E0= -.53891538E+03  d E =-.538922E+03  mag=     3.5698
  12 F= -.53892397E+03 E0= -.53891689E+03  d E =-.538924E+03  mag=     3.5829
  13 F= -.53891749E+03 E0= -.53891040E+03  d E =-.538917E+03  mag=     3.5835
  14 F= -.53892257E+03 E0= -.53891543E+03  d E =-.538923E+03  mag=     3.5632
   1 F= -.53892381E+03 E0= -.53891668E+03  d E =-.142775E-01  mag=     3.5668

       N       E                     dE             d eps       ncg     rms          rms(c)
DAV:   1    -0.538923947652E+03   -0.53892E+03   -0.11719E-03   816   0.122E-01    0.829E-01
DAV:   2    -0.538923677328E+03    0.27032E-03   -0.13222E-03   680   0.588E-02    0.402E-01
DAV:   3    -0.538923813851E+03   -0.13652E-03   -0.61221E-04   704   0.583E-02
   1 F= -.53892381E+03 E0= -.53891668E+03  d E =-.142775E-01  mag=     3.5668

  free  energy   TOTEN  =      -538.92381385 eV
  energy  without entropy=     -538.90953633  energy(sigma->0) =     -538.91667509
```

It has 2 electrons more than the nominal charges would give. It started from the neutral state's atoms. In 15 steps F fell by 0.13 eV, E0 ended at −538.9167 eV, and the largest force ended at 0.060 eV/Å. The cell's moment is 3.49 μB, against 0.00 without the defect. The relaxation and the second sampling of k took 213 min of wall time on 16 CPU cores.

Its atoms are Cl 1 to 36, Ti 37, Co 38 to 42 and Ga 43 to 60. These are the relaxed atoms nearest to the defect, and any others that moved far, with the moments that VASP found in their spheres.

| Atom | From the defect (Å) | Offset x, y, z (Å) | Moved (Å) | Moment (μB) |
|---|---|---|---|---|
| Ti37 (the defect's) | 0.00 | 0.00 0.00 0.00 | 0.05 | 1.44 |
| Cl8 | 2.45 | −0.74 2.02 −1.17 | 0.14 | −0.01 |
| Cl2 | 2.47 | −2.30 −0.56 0.72 | 0.23 | −0.01 |
| Cl7 | 2.48 | 0.35 0.97 2.25 | 0.08 | 0.01 |
| Cl1 | 2.52 | 1.02 −2.15 0.82 | 0.06 | −0.01 |
| Cl15 | 2.53 | 2.40 0.60 −0.53 | 0.19 | 0.00 |
| Cl5 | 2.56 | −0.81 −1.41 −1.97 | 0.18 | −0.01 |
| Ga47 | 3.59 | −2.95 −1.69 −1.13 | 0.07 | 0.01 |
| Ga51 | 3.59 | 3.25 −1.53 −0.10 | 0.08 | 0.00 |
| Ga45 | 4.11 | 1.77 −0.86 3.61 | 0.12 | 0.00 |
| Cl32 | 4.12 | 1.55 0.12 −3.81 | 0.11 | 0.00 |
| Ga49 | 4.26 | −0.39 4.23 −0.30 | 0.02 | 0.00 |
| Cl17 | 4.29 | 1.66 3.89 0.71 | 0.06 | 0.01 |
| Co39 | 4.50 | 0.67 3.33 2.96 | 0.02 | 2.19 |
| Co41 | 6.82 | −3.26 −5.21 2.95 | 0.04 | 2.34 |

VASP's levels round the last filled one were these, in eV.

```
 spin component 1
 k-point     1 :       0.2300    0.2700    0.2920
  band No.  band energies     occupation
    268       0.9986      1.00000
    269       1.0680      1.00000
    270       1.1182      1.00000
    271       1.1701      1.00000
    272       3.1646      1.00000
    273       3.3072      0.74495
    274       3.7667      0.00000
    275       4.1075      0.00000
    276       4.2071      0.00000
    277       4.2680      0.00000
    278       4.3638      0.00000
    279       4.4101      0.00000
 spin component 2
 k-point     1 :       0.2300    0.2700    0.2920
  band No.  band energies     occupation
    264       1.0789      1.00000
    265       1.5950      1.00000
    266       1.6431      1.00000
    267       2.0400      1.00000
    268       2.0952      1.00000
    269       3.3053      0.78681
    270       3.3176      0.46824
    271       4.1950      0.00000
    272       4.2236      0.00000
    273       4.3640      0.00000
    274       4.3791      0.00000
    275       4.7051      0.00000
```

The mean potential at the atoms differs from the perfect cell's so that −0.087 eV is added to each, and the perfect cell's highest filled level, 1.169 eV, is taken away. The shares are from VASP's projections on the atoms.

| Spin | Band | Level (eV) | Filling | Atoms spanned | Largest shares |
|---|---|---|---|---|---|
| up | 272 | 1.91 | 1.00 | 1.3 | Ti37 88% |
| up | 273 | 2.05 | 0.74 | 1.3 | Ti37 88% |
| up | 274 | 2.51 | 0.00 | 1.2 | Co42 92% |
| down | 265 | 0.34 | 1.00 | 1.3 | Co41 87% |
| down | 266 | 0.39 | 1.00 | 1.3 | Co41 88% |
| down | 267 | 0.78 | 1.00 | 1.1 | Co39 94% |
| down | 268 | 0.84 | 1.00 | 1.2 | Co39 93% |
| down | 269 | 2.05 | 0.79 | 1.7 | Co39 75%, Co41 20% |
| down | 270 | 2.06 | 0.47 | 1.6 | Co41 76%, Co39 21% |

An extra carrier sits on Co41, 6.8 Å away, so this state is a polaron at a distance from the defect, and a nearer ion might bind it more strongly.

Some of these orbitals are only partly filled, so a further distortion or another spin state could lower the energy.

VASP's potentials at the atoms were these, in eV.

```
       1 -96.7093       2 -96.8473       3 -96.7658       4 -96.4375       5 -96.8005
       6 -96.3015       7 -96.3506       8 -96.6122       9 -96.2643      10 -96.7729
      11 -97.3813      12 -97.5399      13 -96.5885      14 -97.3297      15 -96.5171
      16 -96.4916      17 -96.4688      18 -96.6553      19 -96.6332      20 -96.7383
      21 -96.8004      22 -96.4903      23 -96.7119      24 -96.2584      25 -96.3013
      26 -96.4808      27 -96.2911      28 -96.8179      29 -97.4388      30 -97.4777
      31 -96.6239      32 -97.3630      33 -96.4200      34 -96.4529      35 -96.4903
      36 -96.6092      37 -58.3278      38 -89.9035      39 -89.2722      40 -89.8793
      41 -89.8603      42 -92.0090      43 -72.3627      44 -73.8511      45 -72.2403
      46 -72.9199      47 -72.7691      48 -72.7603      49 -72.5944      50 -72.6498
      51 -72.5596      52 -72.4247      53 -73.9001      54 -72.1713      55 -72.8826
      56 -72.7565      57 -72.7915      58 -72.5794      59 -72.7001      60 -72.4949
```

Co39, 4.5 Å away, lies 2.9 V from the far atoms' median, and its moment has gone from 2.73 to 2.19 μB, so it holds a carrier. So the alignment leaves out Cl3, Cl13 and Cl36. Co41, 6.8 Å away, lies 2.4 V from the far atoms' median, and its moment has gone from 2.73 to 2.34 μB, so it holds a carrier. So the alignment leaves out Cl16, Cl18, Cl21, Cl25, Cl31, Cl35 and Co41.

The point-charge model gives +0.154 eV for the images. Beyond 5.00 Å the 32 remaining far atoms' potentials differ from the model's by −0.042 V, with a scatter of 0.080 V. So E_corr = 0.154 − (−1)(−0.042) = +0.111 eV.

E_defect − E_perfect = −538.9167 − (−539.6392) = 0.723 eV.

With the second sampling of k the same atoms gave this.

```
   1 F= -.53889017E+03 E0= -.53888439E+03  d E =-.115654E-01  mag=     3.0000
```

There the difference is −538.8844 − (−539.6419) = 0.758 eV. The error bar is √(0.035² + 0.080² + 0.007²), which is rounded to 0.09 eV.

Against the pure elements, with E_F = 0, E_f = 0.723 + (0.111) + (−11.253) − (−12.715) + (−1)(1.166) = 1.13 ± 0.09 eV. It becomes 1.13 + (−0.64) − (−2.37) = 2.86 eV when fixed by the rival phases.

##### Its transition levels

Its lowest states cross where E_F = (−1.20 − (−3.04))/1 = 1.85 eV, from +1 to 0 and E_F = (1.13 − (−1.20))/1 = 2.33 eV, from 0 to −1.

#### The S-on-Cl substitute, on site Cl12

##### Charge +1, started with one Ga oxidised by two

VASP printed this energy after each step of the relaxation, in eV, and then these last iterations.

```
   1 F= -.53233776E+03 E0= -.53233776E+03  d E =-.438133E-11  mag=    -0.0000
   2 F= -.53628638E+03 E0= -.53628638E+03  d E =-.536286E+03  mag=    -0.0000
   3 F= -.53802412E+03 E0= -.53802412E+03  d E =-.538024E+03  mag=     0.0000
   4 F= -.53909400E+03 E0= -.53909400E+03  d E =-.539094E+03  mag=     0.0000
   5 F= -.53977478E+03 E0= -.53977478E+03  d E =-.539775E+03  mag=     0.0000
   6 F= -.54011137E+03 E0= -.54011137E+03  d E =-.540111E+03  mag=     0.0000
   7 F= -.54033735E+03 E0= -.54033735E+03  d E =-.540337E+03  mag=     0.0000
   8 F= -.54055364E+03 E0= -.54055364E+03  d E =-.540554E+03  mag=     0.0000
   9 F= -.54067129E+03 E0= -.54067129E+03  d E =-.540671E+03  mag=     0.0000
  10 F= -.54089686E+03 E0= -.54089686E+03  d E =-.540897E+03  mag=     0.0000
  11 F= -.54109564E+03 E0= -.54109564E+03  d E =-.541096E+03  mag=    -0.0000
  12 F= -.54126625E+03 E0= -.54126625E+03  d E =-.541266E+03  mag=     0.0000
  13 F= -.54137681E+03 E0= -.54137681E+03  d E =-.541377E+03  mag=    -0.0000
  14 F= -.54144705E+03 E0= -.54144705E+03  d E =-.541447E+03  mag=    -0.0000
  15 F= -.54156420E+03 E0= -.54156420E+03  d E =-.541564E+03  mag=    -0.0000
  16 F= -.54160261E+03 E0= -.54160261E+03  d E =-.541603E+03  mag=    -0.0000
  17 F= -.54168296E+03 E0= -.54168296E+03  d E =-.541683E+03  mag=    -0.0000
  18 F= -.54174440E+03 E0= -.54174440E+03  d E =-.541744E+03  mag=    -0.0000
  19 F= -.54181758E+03 E0= -.54181758E+03  d E =-.541818E+03  mag=    -0.0000
  20 F= -.54190024E+03 E0= -.54190024E+03  d E =-.541900E+03  mag=    -0.0000
  21 F= -.54197511E+03 E0= -.54197511E+03  d E =-.541975E+03  mag=    -0.0000
  22 F= -.54202673E+03 E0= -.54202673E+03  d E =-.542027E+03  mag=    -0.0000
  23 F= -.54206379E+03 E0= -.54206379E+03  d E =-.542064E+03  mag=    -0.0000
  24 F= -.54208629E+03 E0= -.54208629E+03  d E =-.542086E+03  mag=    -0.0000
  25 F= -.54210489E+03 E0= -.54210489E+03  d E =-.542105E+03  mag=    -0.0000
  26 F= -.54211720E+03 E0= -.54211720E+03  d E =-.542117E+03  mag=     0.0000
  27 F= -.54212768E+03 E0= -.54212768E+03  d E =-.542128E+03  mag=     0.0000
  28 F= -.54213433E+03 E0= -.54213433E+03  d E =-.542134E+03  mag=    -0.0000
  29 F= -.54214143E+03 E0= -.54214143E+03  d E =-.542141E+03  mag=    -0.0000
  30 F= -.54215528E+03 E0= -.54215528E+03  d E =-.542155E+03  mag=    -0.0000
  31 F= -.54217151E+03 E0= -.54217151E+03  d E =-.542172E+03  mag=    -0.0000
  32 F= -.54213634E+03 E0= -.54213634E+03  d E =-.542136E+03  mag=    -0.0000
  33 F= -.54218974E+03 E0= -.54218974E+03  d E =-.542190E+03  mag=    -0.0000
  34 F= -.54220146E+03 E0= -.54220146E+03  d E =-.542201E+03  mag=    -0.0000
  35 F= -.54220841E+03 E0= -.54220841E+03  d E =-.542208E+03  mag=    -0.0000
  36 F= -.54221513E+03 E0= -.54221513E+03  d E =-.542215E+03  mag=    -0.0000
  37 F= -.54221573E+03 E0= -.54221573E+03  d E =-.542216E+03  mag=    -0.0000
  38 F= -.54222186E+03 E0= -.54222186E+03  d E =-.542222E+03  mag=    -0.0000
  39 F= -.54222136E+03 E0= -.54222136E+03  d E =-.542221E+03  mag=    -0.0000
  40 F= -.54222599E+03 E0= -.54222599E+03  d E =-.542226E+03  mag=    -0.0000
  41 F= -.54222268E+03 E0= -.54222268E+03  d E =-.542223E+03  mag=    -0.0000
  42 F= -.54222714E+03 E0= -.54222714E+03  d E =-.542227E+03  mag=    -0.0000
  43 F= -.54221922E+03 E0= -.54221922E+03  d E =-.542219E+03  mag=     0.0000
  44 F= -.54222949E+03 E0= -.54222949E+03  d E =-.542229E+03  mag=    -0.0000
   1 F= -.54222875E+03 E0= -.54222875E+03  d E =-.879845E-27  mag=    -0.0000

       N       E                     dE             d eps       ncg     rms          rms(c)
DAV:   1    -0.542228750328E+03   -0.54223E+03   -0.15599E-05   648   0.252E-02    0.931E-03
DAV:   2    -0.542228750797E+03   -0.46923E-06   -0.55596E-06   648   0.647E-03    0.923E-03
DAV:   3    -0.542228750951E+03   -0.15415E-06   -0.15699E-06   648   0.314E-03
   1 F= -.54222875E+03 E0= -.54222875E+03  d E =-.879845E-27  mag=    -0.0000

  free  energy   TOTEN  =      -542.22875095 eV
  energy  without entropy=     -542.22875095  energy(sigma->0) =     -542.22875095
```

It has 2 holes more than the nominal charges would give. It started from the atoms of charge 0, with that cation's neighbours drawn in. In 45 steps F fell by 9.89 eV, E0 ended at −542.2287 eV, and the largest force ended at 0.032 eV/Å. The cell's moment is 0.00 μB, against 0.00 without the defect. The relaxation and the second sampling of k took 228 min of wall time on 16 CPU cores.

Its atoms are S 1, Cl 2 to 36, Co 37 to 42 and Ga 43 to 60. These are the relaxed atoms nearest to the defect, and any others that moved far, with the moments that VASP found in their spheres.

| Atom | From the defect (Å) | Offset x, y, z (Å) | Moved (Å) | Moment (μB) |
|---|---|---|---|---|
| S1 (the defect's) | 0.00 | 0.00 0.00 0.00 | 0.17 | −0.10 |
| Ga53 | 2.27 | −1.91 1.16 −0.41 | 0.37 | 0.00 |
| Ga46 | 2.38 | −1.33 −1.92 0.45 | 0.47 | −0.02 |
| Ga45 | 2.42 | 0.56 −0.86 −2.19 | 2.25 | −0.36 |
| Cl32 | 3.39 | −3.35 −0.57 −0.04 | 0.45 | 0.00 |
| Cl31 | 3.51 | −1.51 −2.51 −1.93 | 0.38 | −0.03 |
| Cl10 | 3.52 | 0.14 2.42 2.56 | 0.02 | 0.00 |
| Cl36 | 3.63 | 0.44 3.55 −0.62 | 0.03 | 0.03 |
| Cl28 | 3.65 | −1.99 1.83 −2.44 | 0.13 | 0.00 |
| Cl22 | 3.74 | 1.92 −2.85 −1.46 | 0.79 | −0.07 |
| Cl8 | 3.86 | 1.44 1.25 −3.36 | 0.16 | −0.10 |
| Ga56 | 3.94 | 1.35 −2.58 2.66 | 0.16 | −0.04 |
| Cl15 | 4.01 | −2.50 −0.19 3.12 | 0.35 | −0.04 |
| Cl29 | 4.02 | −2.72 2.85 0.81 | 0.52 | 0.00 |
| Ga57 | 4.22 | 0.65 −4.17 −0.01 | 0.48 | −0.02 |
| Cl2 | 5.91 | 2.01 −1.70 −5.29 | 0.51 | −0.04 |
| Cl21 | 5.91 | −0.17 −5.71 −1.50 | 0.33 | 0.02 |
| Cl6 | 6.41 | −5.94 −1.94 1.41 | 0.38 | −0.03 |
| Ga52 | 6.45 | −4.13 2.35 −4.36 | 1.75 | 0.00 |

VASP's levels round the last filled one were these, in eV.

```
 spin component 1
 k-point     1 :       0.2300    0.2700    0.2920
  band No.  band energies     occupation
    264       0.7331      1.00000
    265       0.7597      1.00000
    266       0.8446      1.00000
    267       0.9182      1.00000
    268       1.0151      1.00000
    269       1.0524      1.00000
    270       2.7616      0.00000
    271       3.6535      0.00000
    272       3.7471      0.00000
    273       3.8028      0.00000
    274       3.9559      0.00000
    275       4.2637      0.00000
 spin component 2
 k-point     1 :       0.2300    0.2700    0.2920
  band No.  band energies     occupation
    264       0.8182      1.00000
    265       0.8862      1.00000
    266       0.9350      1.00000
    267       1.0310      1.00000
    268       1.0857      1.00000
    269       1.7310      1.00000
    270       3.2134      0.00000
    271       3.5367      0.00000
    272       3.6190      0.00000
    273       3.8674      0.00000
    274       4.0161      0.00000
    275       4.1410      0.00000
```

The mean potential at the atoms differs from the perfect cell's so that +0.049 eV is added to each, and the perfect cell's highest filled level, 1.169 eV, is taken away. The shares are from VASP's projections on the atoms.

| Spin | Band | Level (eV) | Filling | Atoms spanned | Largest shares |
|---|---|---|---|---|---|
| up | 269 | −0.07 | 1.00 | 17.4 | Ga43 18%, Cl5 9%, Cl4 5% |
| up | 270 | 1.64 | 0.00 | 3.6 | Ga45 49%, S1 13%, Cl8 12% |
| down | 269 | 0.61 | 1.00 | 4.4 | Ga45 43%, Cl8 12%, S1 11% |
| down | 270 | 2.09 | 0.00 | 1.7 | Co37 76%, Ga57 3%, Ga46 3% |

VASP's potentials at the atoms were these, in eV.

```
       1 -92.5966       2 -96.5211       3 -96.7838       4 -96.7494       5 -96.3789
       6 -96.5410       7 -95.5983       8 -96.7298       9 -96.6013      10 -96.1855
      11 -96.7159      12 -97.2527      13 -96.6022      14 -97.2191      15 -96.3839
      16 -96.6188      17 -96.6928      18 -96.8336      19 -96.6435      20 -96.7267
      21 -97.0329      22 -97.0150      23 -96.6517      24 -96.4867      25 -96.4787
      26 -96.4079      27 -96.2476      28 -96.6013      29 -97.2955      30 -97.3654
      31 -97.0571      32 -97.2916      33 -96.6775      34 -96.5759      35 -96.7043
      36 -96.7478      37 -90.8193      38 -92.2490      39 -92.0975      40 -89.8471
      41 -92.3013      42 -92.0278      43 -72.1563      44 -73.7053      45 -73.1670
      46 -73.1158      47 -72.6406      48 -72.6561      49 -72.7974      50 -72.6070
      51 -72.5361      52 -72.3541      53 -73.6203      54 -72.2886      55 -72.7925
      56 -72.8314      57 -73.1069      58 -72.5460      59 -72.8335      60 -72.5149
```

The point-charge model gives +0.154 eV for the images. Beyond 5.00 Å the 38 far atoms' potentials differ from the model's by +0.057 V, with a scatter of 0.167 V. So E_corr = 0.154 − (+1)(0.057) = +0.097 eV.

E_defect − E_perfect = −542.2287 − (−539.6392) = −2.590 eV.

With the second sampling of k the same atoms gave this.

```
   1 F= -.54227574E+03 E0= -.54227574E+03  d E =-.689588E-23  mag=    -0.0000
```

There the difference is −542.2757 − (−539.6419) = −2.634 eV. The error bar is √(0.044² + 0.167² + 0.002²), which is rounded to 0.17 eV.

Against the pure elements, with E_F = 0, E_f = −2.590 + (0.097) + (−5.949) − (−7.876) + (+1)(1.166) = 0.60 ± 0.17 eV. It becomes 0.60 + (−1.57) − (−1.57) = 0.60 eV when fixed by the rival phases.

##### Charge 0

VASP printed this energy after each step of the relaxation, in eV, and then these last iterations.

```
   1 F= -.53936639E+03 E0= -.53936639E+03  d E =-.756720E-11  mag=    -0.9999
   2 F= -.54006211E+03 E0= -.54006211E+03  d E =-.540062E+03  mag=    -1.0000
   3 F= -.53950362E+03 E0= -.53950362E+03  d E =-.539504E+03  mag=    -1.0000
   4 F= -.54025477E+03 E0= -.54025477E+03  d E =-.540255E+03  mag=    -1.0000
   5 F= -.54041612E+03 E0= -.54041612E+03  d E =-.540416E+03  mag=    -1.0000
   6 F= -.54045729E+03 E0= -.54045729E+03  d E =-.540457E+03  mag=    -1.0000
   7 F= -.54046601E+03 E0= -.54046601E+03  d E =-.540466E+03  mag=    -1.0000
   8 F= -.54046919E+03 E0= -.54046919E+03  d E =-.540469E+03  mag=    -1.0000
   9 F= -.54047040E+03 E0= -.54047040E+03  d E =-.540470E+03  mag=    -1.0000
   1 F= -.54047385E+03 E0= -.54047385E+03  d E =-.285613E-23  mag=    -1.0000

       N       E                     dE             d eps       ncg     rms          rms(c)
DAV:   1    -0.540473711422E+03   -0.54047E+03   -0.26265E-03  1648   0.529E-01    0.191E-01
DAV:   2    -0.540473830207E+03   -0.11879E-03   -0.25204E-03  1464   0.373E-01    0.154E-01
DAV:   3    -0.540473736354E+03    0.93853E-04   -0.56701E-04   984   0.157E-01    0.756E-02
DAV:   4    -0.540473853486E+03   -0.11713E-03   -0.77810E-05   760   0.480E-02
   1 F= -.54047385E+03 E0= -.54047385E+03  d E =-.285613E-23  mag=    -1.0000

  free  energy   TOTEN  =      -540.47385349 eV
  energy  without entropy=     -540.47385349  energy(sigma->0) =     -540.47385349
```

It has 1 hole more than the nominal charges would give. It started from PET-MAD's structure, with the bonds round one or two ions bent to hold the extra charge, slightly shaken. In 10 steps F fell by 1.11 eV, E0 ended at −540.4738 eV, and the largest force ended at 0.032 eV/Å. The cell's moment is −1.00 μB, against 0.00 without the defect. The relaxation and the second sampling of k took 42 min of wall time on 16 CPU cores.

Its atoms are S 1, Cl 2 to 36, Co 37 to 42 and Ga 43 to 60. These are the relaxed atoms nearest to the defect, and any others that moved far, with the moments that VASP found in their spheres.

| Atom | From the defect (Å) | Offset x, y, z (Å) | Moved (Å) | Moment (μB) |
|---|---|---|---|---|
| S1 (the defect's) | 0.00 | 0.00 0.00 0.00 | 0.22 | −0.01 |
| Ga53 | 2.20 | −1.90 0.97 −0.53 | 0.25 | 0.00 |
| Ga46 | 2.26 | −1.07 −2.00 −0.04 | 0.26 | 0.01 |
| Ga45 | 3.32 | 2.62 −0.29 −2.03 | 0.30 | 0.00 |
| Cl32 | 3.43 | −3.31 −0.81 −0.41 | 0.07 | 0.00 |
| Cl10 | 3.60 | 0.11 2.63 2.45 | 0.07 | 0.00 |
| Cl31 | 3.67 | −1.21 −2.61 −2.27 | 0.11 | 0.04 |
| Cl28 | 3.72 | −2.02 1.88 −2.49 | 0.08 | 0.00 |
| Ga56 | 3.73 | 1.36 −2.47 2.45 | 0.09 | 0.03 |
| Cl36 | 3.81 | 0.44 3.71 −0.73 | 0.04 | 0.03 |
| Cl29 | 3.89 | −2.85 2.51 0.84 | 0.05 | 0.00 |
| Co37 | 3.91 | −0.60 −3.43 1.78 | 0.07 | −1.22 |
| Cl15 | 3.96 | −2.70 −0.27 2.89 | 0.02 | −0.03 |
| Cl8 | 4.09 | 1.35 1.56 −3.53 | 0.04 | 0.01 |

VASP's levels round the last filled one were these, in eV.

```
 spin component 1
 k-point     1 :       0.2300    0.2700    0.2920
  band No.  band energies     occupation
    264       0.7787      1.00000
    265       0.8113      1.00000
    266       0.9150      1.00000
    267       1.0488      1.00000
    268       1.1023      1.00000
    269       1.3291      1.00000
    270       3.2710      0.00000
    271       3.7619      0.00000
    272       3.7722      0.00000
    273       4.1228      0.00000
    274       4.1799      0.00000
    275       4.3278      0.00000
 spin component 2
 k-point     1 :       0.2300    0.2700    0.2920
  band No.  band energies     occupation
    265       0.7810      1.00000
    266       0.8189      1.00000
    267       0.9325      1.00000
    268       1.0674      1.00000
    269       1.1212      1.00000
    270       1.3643      1.00000
    271       3.5199      0.00000
    272       3.5825      0.00000
    273       3.9211      0.00000
    274       3.9552      0.00000
    275       4.0639      0.00000
    276       4.1508      0.00000
```

The mean potential at the atoms differs from the perfect cell's so that +0.024 eV is added to each, and the perfect cell's highest filled level, 1.169 eV, is taken away. The shares are from VASP's projections on the atoms.

| Spin | Band | Level (eV) | Filling | Atoms spanned | Largest shares |
|---|---|---|---|---|---|
| up | 269 | 0.18 | 1.00 | 8.7 | S1 27%, Ga45 13%, Co37 11% |
| up | 270 | 2.13 | 0.00 | 1.7 | Co37 77%, Ga46 3%, S1 3% |
| down | 270 | 0.22 | 1.00 | 9.2 | S1 28%, Ga45 10%, Co37 8% |
| down | 271 | 2.37 | 0.00 | 1.2 | Co38 93% |

E_defect − E_perfect = −540.4738 − (−539.6392) = −0.835 eV.

With the second sampling of k the same atoms gave this.

```
   1 F= -.54050849E+03 E0= -.54050849E+03  d E =-.471158E-13  mag=    -0.9971
```

There the difference is −540.5085 − (−539.6419) = −0.867 eV. The error bar is √(0.032² + 0.002²), which is rounded to 0.03 eV.

Against the pure elements, with E_F = 0, E_f = −0.835 + (−5.949) − (−7.876) = 1.09 ± 0.03 eV. It becomes 1.09 + (−1.57) − (−1.57) = 1.10 eV when fixed by the rival phases.

##### Charge −1

VASP printed this energy after each step of the relaxation, in eV, and then these last iterations.

```
   1 F= -.53748012E+03 E0= -.53748012E+03  d E =-.159948E-13  mag=     0.0000
   2 F= -.53821685E+03 E0= -.53821685E+03  d E =-.538217E+03  mag=     0.0000
   3 F= -.53826804E+03 E0= -.53826804E+03  d E =-.538268E+03  mag=     0.0000
   4 F= -.53828751E+03 E0= -.53828751E+03  d E =-.538288E+03  mag=     0.0000
   5 F= -.53829458E+03 E0= -.53829458E+03  d E =-.538295E+03  mag=     0.0000
   6 F= -.53830122E+03 E0= -.53830122E+03  d E =-.538301E+03  mag=     0.0000
   7 F= -.53830601E+03 E0= -.53830601E+03  d E =-.538306E+03  mag=    -0.0000
   8 F= -.53830946E+03 E0= -.53830946E+03  d E =-.538309E+03  mag=    -0.0000
   9 F= -.53831098E+03 E0= -.53831098E+03  d E =-.538311E+03  mag=    -0.0000
  10 F= -.53831239E+03 E0= -.53831239E+03  d E =-.538312E+03  mag=    -0.0000
  11 F= -.53831342E+03 E0= -.53831342E+03  d E =-.538313E+03  mag=    -0.0000
  12 F= -.53831373E+03 E0= -.53831373E+03  d E =-.538314E+03  mag=    -0.0000
  13 F= -.53831572E+03 E0= -.53831572E+03  d E =-.538316E+03  mag=    -0.0000
  14 F= -.53831734E+03 E0= -.53831734E+03  d E =-.538317E+03  mag=     0.0000
  15 F= -.53831906E+03 E0= -.53831906E+03  d E =-.538319E+03  mag=     0.0000
  16 F= -.53832066E+03 E0= -.53832066E+03  d E =-.538321E+03  mag=    -0.0000
  17 F= -.53832148E+03 E0= -.53832148E+03  d E =-.538321E+03  mag=     0.0000
  18 F= -.53832252E+03 E0= -.53832252E+03  d E =-.538323E+03  mag=     0.0000
  19 F= -.53832354E+03 E0= -.53832354E+03  d E =-.538324E+03  mag=     0.0000
   1 F= -.53832375E+03 E0= -.53832375E+03  d E =-.360891E-28  mag=     0.0000

       N       E                     dE             d eps       ncg     rms          rms(c)
DAV:   1    -0.538323751800E+03   -0.53832E+03   -0.80508E-05   824   0.915E-02    0.519E-02
DAV:   2    -0.538323773871E+03   -0.22071E-04   -0.19022E-04   848   0.882E-02    0.525E-02
DAV:   3    -0.538323754507E+03    0.19364E-04   -0.55156E-05   744   0.430E-02    0.181E-02
DAV:   4    -0.538323750816E+03    0.36910E-05   -0.12090E-05   672   0.112E-02
   1 F= -.53832375E+03 E0= -.53832375E+03  d E =-.360891E-28  mag=     0.0000

  free  energy   TOTEN  =      -538.32375082 eV
  energy  without entropy=     -538.32375082  energy(sigma->0) =     -538.32375082
```

At this charge every ion could keep its nominal one. It started from the perfect crystal's positions, slightly shaken. In 20 steps F fell by 0.84 eV, E0 ended at −538.3238 eV, and the largest force ended at 0.054 eV/Å. The cell's moment is 0.00 μB, against 0.00 without the defect. The relaxation and the second sampling of k took 50 min of wall time on 16 CPU cores.

Its atoms are S 1, Cl 2 to 36, Co 37 to 42 and Ga 43 to 60. These are the relaxed atoms nearest to the defect, and any others that moved far, with the moments that VASP found in their spheres.

| Atom | From the defect (Å) | Offset x, y, z (Å) | Moved (Å) | Moment (μB) |
|---|---|---|---|---|
| S1 (the defect's) | 0.00 | 0.00 0.00 0.00 | 0.15 | 0.00 |
| Ga53 | 2.19 | −1.95 0.87 −0.49 | 0.20 | 0.00 |
| Ga46 | 2.25 | −0.87 −2.06 0.25 | 0.35 | 0.00 |
| Ga45 | 3.42 | 2.67 −0.49 −2.09 | 0.16 | 0.00 |
| Cl32 | 3.55 | −3.45 −0.76 −0.35 | 0.14 | 0.00 |
| Cl31 | 3.58 | −1.22 −2.67 −2.05 | 0.08 | 0.04 |
| Cl10 | 3.62 | 0.17 2.54 2.58 | 0.02 | 0.00 |
| Cl28 | 3.67 | −2.02 1.85 −2.44 | 0.06 | 0.00 |
| Cl36 | 3.73 | 0.44 3.66 −0.60 | 0.03 | 0.03 |
| Cl29 | 3.81 | −2.78 2.44 0.93 | 0.05 | 0.00 |
| Ga56 | 3.84 | 1.33 −2.55 2.55 | 0.04 | 0.00 |
| Cl8 | 3.96 | 1.38 1.48 −3.40 | 0.01 | 0.01 |
| Cl15 | 4.01 | −2.67 −0.34 2.97 | 0.03 | −0.03 |
| Co37 | 4.08 | −0.53 −3.58 1.89 | 0.06 | −0.01 |

VASP's levels round the last filled one were these, in eV.

```
 spin component 1
 k-point     1 :       0.2300    0.2700    0.2920
  band No.  band energies     occupation
    265       0.7794      1.00000
    266       0.8618      1.00000
    267       0.9483      1.00000
    268       0.9961      1.00000
    269       1.1164      1.00000
    270       1.4023      1.00000
    271       3.7055      0.00000
    272       3.7976      0.00000
    273       4.0745      0.00000
    274       4.2287      0.00000
    275       4.2917      0.00000
    276       4.4026      0.00000
 spin component 2
 k-point     1 :       0.2300    0.2700    0.2920
  band No.  band energies     occupation
    265       0.8020      1.00000
    266       0.8675      1.00000
    267       0.9500      1.00000
    268       1.0307      1.00000
    269       1.1568      1.00000
    270       1.4134      1.00000
    271       3.5074      0.00000
    272       3.6036      0.00000
    273       3.9968      0.00000
    274       4.1011      0.00000
    275       4.1767      0.00000
    276       4.2464      0.00000
```

The mean potential at the atoms differs from the perfect cell's so that −0.014 eV is added to each, and the perfect cell's highest filled level, 1.169 eV, is taken away. The shares are from VASP's projections on the atoms.

| Spin | Band | Level (eV) | Filling | Atoms spanned | Largest shares |
|---|---|---|---|---|---|
| up | 270 | 0.22 | 1.00 | 6.5 | S1 34%, Co37 12%, Ga45 12% |
| up | 271 | 2.52 | 0.00 | 1.2 | Co42 91% |
| down | 270 | 0.23 | 1.00 | 7.2 | S1 32%, Co37 11%, Ga45 11% |
| down | 271 | 2.32 | 0.00 | 1.1 | Co38 94% |

VASP's potentials at the atoms were these, in eV.

```
       1 -91.3418       2 -96.5149       3 -96.7184       4 -96.9456       5 -96.5400
       6 -96.6927       7 -96.0611       8 -96.4575       9 -96.4335      10 -96.4000
      11 -96.8659      12 -97.5197      13 -96.8581      14 -97.4695      15 -96.3278
      16 -96.7498      17 -96.6716      18 -96.7577      19 -96.6723      20 -96.7512
      21 -96.8912      22 -96.4399      23 -96.6842      24 -96.3613      25 -96.4024
      26 -96.5703      27 -96.1483      28 -96.4108      29 -96.9953      30 -97.6459
      31 -96.3808      32 -96.4878      33 -96.5162      34 -96.6616      35 -96.6759
      36 -96.8530      37 -89.7624      38 -92.3369      39 -91.9822      40 -90.0018
      41 -92.2306      42 -92.0947      43 -72.4922      44 -73.9889      45 -72.1535
      46 -72.4005      47 -72.7859      48 -72.8947      49 -72.5381      50 -72.8227
      51 -72.3957      52 -72.2675      53 -73.0442      54 -72.2653      55 -73.0798
      56 -72.6930      57 -72.6828      58 -72.7269      59 -72.5873      60 -72.5768
```

The point-charge model gives +0.154 eV for the images. Beyond 5.00 Å the 37 far atoms' potentials differ from the model's by −0.013 V, with a scatter of 0.065 V. So E_corr = 0.154 − (−1)(−0.013) = +0.140 eV.

E_defect − E_perfect = −538.3238 − (−539.6392) = 1.315 eV.

With the second sampling of k the same atoms gave this.

```
   1 F= -.53834751E+03 E0= -.53834751E+03  d E =-.155835E-27  mag=     0.0000
```

There the difference is −538.3475 − (−539.6419) = 1.294 eV. The error bar is √(0.021² + 0.065² + 0.001²), which is rounded to 0.07 eV.

Against the pure elements, with E_F = 0, E_f = 1.315 + (0.140) + (−5.949) − (−7.876) + (−1)(1.166) = 2.22 ± 0.07 eV. It becomes 2.22 + (−1.57) − (−1.57) = 2.22 eV when fixed by the rival phases.

##### Its transition levels

Its lowest states cross where E_F = (1.09 − (0.60))/1 = 0.49 eV, from +1 to 0 and E_F = (2.22 − (1.09))/1 = 1.12 eV, from 0 to −1.

#### The Mg-on-Ga substitute, on site Ga2

##### Charge +1

VASP printed this energy after each step of the relaxation, in eV, and then these last iterations.

```
   1 F= -.53425528E+03 E0= -.53425527E+03  d E =-.712903E-05  mag=     0.0003
   2 F= -.53619586E+03 E0= -.53619586E+03  d E =-.536196E+03  mag=     0.0000
   3 F= -.53637778E+03 E0= -.53637778E+03  d E =-.536378E+03  mag=     0.0000
   4 F= -.53655054E+03 E0= -.53655054E+03  d E =-.536551E+03  mag=     0.0000
   5 F= -.53661594E+03 E0= -.53661594E+03  d E =-.536616E+03  mag=     0.0000
   6 F= -.53663422E+03 E0= -.53663422E+03  d E =-.536634E+03  mag=    -0.0000
   7 F= -.53664089E+03 E0= -.53664089E+03  d E =-.536641E+03  mag=    -0.0000
   8 F= -.53664419E+03 E0= -.53664419E+03  d E =-.536644E+03  mag=    -0.0000
   9 F= -.53664724E+03 E0= -.53664724E+03  d E =-.536647E+03  mag=    -0.0000
  10 F= -.53664901E+03 E0= -.53664901E+03  d E =-.536649E+03  mag=    -0.0000
  11 F= -.53664876E+03 E0= -.53664876E+03  d E =-.536649E+03  mag=    -0.0000
  12 F= -.53665041E+03 E0= -.53665041E+03  d E =-.536650E+03  mag=    -0.0000
  13 F= -.53664997E+03 E0= -.53664997E+03  d E =-.536650E+03  mag=    -0.0000
  14 F= -.53665098E+03 E0= -.53665098E+03  d E =-.536651E+03  mag=    -0.0000
  15 F= -.53664866E+03 E0= -.53664866E+03  d E =-.536649E+03  mag=    -0.0000
  16 F= -.53665155E+03 E0= -.53665155E+03  d E =-.536652E+03  mag=    -0.0000
   1 F= -.53665176E+03 E0= -.53665176E+03  d E =-.732965E-23  mag=    -0.0000

       N       E                     dE             d eps       ncg     rms          rms(c)
DAV:   1    -0.536651750976E+03   -0.53665E+03   -0.34013E-05   712   0.580E-02    0.158E-02
DAV:   2    -0.536651754455E+03   -0.34790E-05   -0.49587E-05   688   0.380E-02    0.128E-02
DAV:   3    -0.536651755586E+03   -0.11314E-05   -0.15839E-05   688   0.154E-02    0.921E-03
DAV:   4    -0.536651756021E+03   -0.43507E-06   -0.57884E-06   688   0.644E-03
   1 F= -.53665176E+03 E0= -.53665176E+03  d E =-.732965E-23  mag=    -0.0000

  free  energy   TOTEN  =      -536.65175602 eV
  energy  without entropy=     -536.65175602  energy(sigma->0) =     -536.65175602
```

At this charge every ion could keep its nominal one. It started from the perfect crystal's positions, slightly shaken. In 17 steps F fell by 2.40 eV, E0 ended at −536.6518 eV, and the largest force ended at 0.015 eV/Å. The cell's moment is 0.00 μB, against 0.00 without the defect. The relaxation and the second sampling of k took 60 min of wall time on 16 CPU cores.

Its atoms are Mg 1, Cl 2 to 37, Co 38 to 43 and Ga 44 to 60. These are the relaxed atoms nearest to the defect, and any others that moved far, with the moments that VASP found in their spheres.

| Atom | From the defect (Å) | Offset x, y, z (Å) | Moved (Å) | Moment (μB) |
|---|---|---|---|---|
| Mg1 (the defect's) | 0.00 | 0.00 0.00 0.00 | 0.16 | 0.00 |
| Cl11 | 2.27 | 0.07 0.86 −2.10 | 0.09 | 0.00 |
| Cl12 | 2.34 | −0.89 1.62 1.44 | 0.23 | 0.00 |
| Cl31 | 2.39 | 2.03 −1.19 0.37 | 0.29 | 0.00 |
| Cl15 | 2.39 | −1.24 −2.04 0.12 | 0.21 | 0.00 |
| Ga55 | 3.31 | 0.78 −3.18 0.42 | 0.17 | −0.02 |
| Cl34 | 3.64 | −0.69 −1.25 3.34 | 0.11 | −0.03 |
| Cl19 | 3.64 | 2.43 2.70 −0.23 | 0.10 | 0.04 |
| Cl28 | 3.90 | 2.18 1.45 2.90 | 0.08 | 0.01 |
| Cl4 | 3.91 | −3.42 1.61 −1.00 | 0.11 | 0.02 |
| Ga48 | 3.98 | −2.45 3.08 0.54 | 0.11 | −0.02 |
| Cl7 | 4.17 | −2.16 −1.51 −3.23 | 0.10 | 0.00 |
| Cl14 | 4.23 | 0.85 −3.73 −1.81 | 0.16 | 0.03 |
| Cl5 | 4.33 | −1.05 4.11 −0.90 | 0.06 | −0.01 |
| Ga44 | 4.34 | −1.43 2.57 −3.19 | 0.36 | 0.00 |
| Co38 | 7.06 | 5.35 4.00 2.28 | 0.03 | −1.25 |

VASP's levels round the last filled one were these, in eV.

```
 spin component 1
 k-point     1 :       0.2300    0.2700    0.2920
  band No.  band energies     occupation
    259       0.6788      1.00000
    260       0.7362      1.00000
    261       0.9249      1.00000
    262       1.0077      1.00000
    263       1.1190      1.00000
    264       1.2992      1.00000
    265       3.0491      0.00000
    266       3.6525      0.00000
    267       3.7933      0.00000
    268       3.8105      0.00000
    269       3.9756      0.00000
    270       4.0997      0.00000
 spin component 2
 k-point     1 :       0.2300    0.2700    0.2920
  band No.  band energies     occupation
    259       0.7277      1.00000
    260       0.7655      1.00000
    261       0.9451      1.00000
    262       1.0301      1.00000
    263       1.1837      1.00000
    264       1.3110      1.00000
    265       3.3825      0.00000
    266       3.4982      0.00000
    267       3.5534      0.00000
    268       3.6645      0.00000
    269       3.7812      0.00000
    270       4.0621      0.00000
```

The mean potential at the atoms differs from the perfect cell's so that +0.083 eV is added to each, and the perfect cell's highest filled level, 1.169 eV, is taken away. The shares are from VASP's projections on the atoms.

| Spin | Band | Level (eV) | Filling | Atoms spanned | Largest shares |
|---|---|---|---|---|---|
| up | 264 | 0.21 | 1.00 | 6.2 | Ga44 35%, Cl11 13%, Cl5 10% |
| up | 265 | 1.96 | 0.00 | 1.6 | Co38 78%, Ga46 4% |
| down | 264 | 0.22 | 1.00 | 9 | Ga44 28%, Cl11 10%, Cl5 9% |
| down | 265 | 2.30 | 0.00 | 1.6 | Co41 79%, Ga55 3%, Ga60 3% |

But the nominal charges don't describe this state. The lowest empty orbital is led by Co38, where an electron's potential energy has changed by −1.1 eV, so that ion has been oxidised.

VASP's potentials at the atoms were these, in eV.

```
       1 -42.3715       2 -96.7901       3 -96.7332       4 -96.8577       5 -96.3698
       6 -96.6946       7 -96.4138       8 -96.4949       9 -96.7010      10 -96.1709
      11 -95.7029      12 -96.6748      13 -97.7047      14 -96.6671      15 -96.6708
      16 -96.6316      17 -96.6591      18 -96.7424      19 -96.9634      20 -96.6051
      21 -96.7141      22 -96.9816      23 -96.6392      24 -96.7243      25 -96.1900
      26 -96.4112      27 -96.5405      28 -96.4698      29 -96.8755      30 -97.6150
      31 -96.7811      32 -96.9880      33 -97.6239      34 -96.4371      35 -96.8647
      36 -96.6715      37 -96.7886      38 -91.0316      39 -92.3154      40 -92.1093
      41 -90.7453      42 -92.3319      43 -91.9939      44 -71.8284      45 -72.2918
      46 -73.3327      47 -72.8067      48 -72.8308      49 -72.9931      50 -72.7539
      51 -72.8223      52 -72.4955      53 -74.0095      54 -72.0841      55 -72.8799
      56 -72.9394      57 -73.1534      58 -72.7703      59 -73.0366      60 -72.5609
```

The point-charge model gives +0.154 eV for the images. Beyond 5.00 Å the 40 far atoms' potentials differ from the model's by +0.244 V, with a scatter of 0.243 V. So E_corr = 0.154 − (+1)(0.244) = −0.090 eV.

E_defect − E_perfect = −536.6518 − (−539.6392) = 2.987 eV.

With the second sampling of k the same atoms gave this.

```
   1 F= -.53664775E+03 E0= -.53664775E+03  d E =-.365909E-28  mag=    -0.0000
```

There the difference is −536.6477 − (−539.6419) = 2.994 eV. The error bar is √(0.007² + 0.243² + 0.000²), which is rounded to 0.24 eV.

Against the pure elements, with E_F = 0, E_f = 2.987 + (−0.090) + (−11.032) − (−4.028) + (+1)(1.166) = −2.94 ± 0.24 eV. It becomes −2.94 + (0.05) − (−3.10) = 0.21 eV when fixed by the rival phases.

##### Charge 0

VASP printed this energy after each step of the relaxation, in eV, and then these last iterations.

```
   1 F= -.53355280E+03 E0= -.53355280E+03  d E =-.231527E-06  mag=     0.9999
   2 F= -.53392259E+03 E0= -.53392259E+03  d E =-.533923E+03  mag=     1.0000
   3 F= -.53412875E+03 E0= -.53412875E+03  d E =-.534129E+03  mag=     1.0000
   4 F= -.53419792E+03 E0= -.53419792E+03  d E =-.534198E+03  mag=     1.0000
   5 F= -.53423298E+03 E0= -.53423298E+03  d E =-.534233E+03  mag=     1.0000
   6 F= -.53428678E+03 E0= -.53428678E+03  d E =-.534287E+03  mag=     1.0000
   7 F= -.53430888E+03 E0= -.53430888E+03  d E =-.534309E+03  mag=     1.0000
   8 F= -.53432234E+03 E0= -.53432234E+03  d E =-.534322E+03  mag=     1.0000
   9 F= -.53433599E+03 E0= -.53433599E+03  d E =-.534336E+03  mag=     1.0000
  10 F= -.53434373E+03 E0= -.53434373E+03  d E =-.534344E+03  mag=     1.0000
  11 F= -.53435089E+03 E0= -.53435089E+03  d E =-.534351E+03  mag=     1.0000
  12 F= -.53435331E+03 E0= -.53435331E+03  d E =-.534353E+03  mag=     1.0000
  13 F= -.53435609E+03 E0= -.53435609E+03  d E =-.534356E+03  mag=     1.0000
  14 F= -.53435564E+03 E0= -.53435564E+03  d E =-.534356E+03  mag=     1.0000
  15 F= -.53435758E+03 E0= -.53435758E+03  d E =-.534358E+03  mag=     1.0000
  16 F= -.53435829E+03 E0= -.53435829E+03  d E =-.534358E+03  mag=     1.0000
   1 F= -.53435865E+03 E0= -.53435865E+03  d E =-.367989E-16  mag=     1.0000

       N       E                     dE             d eps       ncg     rms          rms(c)
DAV:   1    -0.534358665597E+03   -0.53436E+03   -0.53590E-05   784   0.631E-02    0.434E-02
DAV:   2    -0.534358666857E+03   -0.12600E-05   -0.12412E-04   848   0.768E-02    0.426E-02
DAV:   3    -0.534358647094E+03    0.19764E-04   -0.31903E-05   688   0.387E-02    0.722E-03
DAV:   4    -0.534358647957E+03   -0.86332E-06   -0.64277E-06   688   0.623E-03
   1 F= -.53435865E+03 E0= -.53435865E+03  d E =-.367989E-16  mag=     1.0000

  free  energy   TOTEN  =      -534.35864796 eV
  energy  without entropy=     -534.35864796  energy(sigma->0) =     -534.35864796
```

It has 1 electron more than the nominal charges would give. It started from PET-MAD's structure, with the bonds round one or two ions bent to hold the extra charge, slightly shaken. In 17 steps F fell by 0.81 eV, E0 ended at −534.3587 eV, and the largest force ended at 0.040 eV/Å. The cell's moment is 1.00 μB, against 0.00 without the defect. The relaxation and the second sampling of k took 43 min of wall time on 16 CPU cores.

Its atoms are Mg 1, Cl 2 to 37, Co 38 to 43 and Ga 44 to 60. These are the relaxed atoms nearest to the defect, and any others that moved far, with the moments that VASP found in their spheres.

| Atom | From the defect (Å) | Offset x, y, z (Å) | Moved (Å) | Moment (μB) |
|---|---|---|---|---|
| Mg1 (the defect's) | 0.00 | 0.00 0.00 0.00 | 0.17 | 0.00 |
| Cl12 | 2.34 | −0.82 1.58 1.52 | 0.16 | 0.00 |
| Cl31 | 2.35 | 1.99 −1.18 0.37 | 0.34 | 0.00 |
| Cl15 | 2.36 | −1.30 −1.97 0.21 | 0.15 | 0.00 |
| Cl11 | 2.37 | −0.07 0.96 −2.17 | 0.34 | 0.08 |
| Ga55 | 3.34 | 0.69 −3.18 0.75 | 0.07 | 0.00 |
| Cl19 | 3.52 | 2.43 2.54 −0.06 | 0.05 | 0.03 |
| Cl4 | 3.75 | −3.29 1.52 −0.97 | 0.18 | 0.07 |
| Cl34 | 3.76 | −0.79 −1.27 3.45 | 0.17 | −0.03 |
| Ga44 | 3.90 | −1.65 2.58 −2.41 | 0.78 | 0.41 |
| Cl28 | 3.99 | 2.16 1.35 3.07 | 0.16 | 0.00 |
| Ga48 | 4.03 | −2.59 2.95 0.93 | 0.23 | 0.00 |
| Cl7 | 4.16 | −2.23 −1.57 −3.14 | 0.09 | 0.00 |
| Cl14 | 4.21 | 0.77 −3.84 −1.53 | 0.19 | 0.04 |

VASP's levels round the last filled one were these, in eV.

```
 spin component 1
 k-point     1 :       0.2300    0.2700    0.2920
  band No.  band energies     occupation
    260       0.7485      1.00000
    261       0.7920      1.00000
    262       0.9537      1.00000
    263       1.0185      1.00000
    264       1.0535      1.00000
    265       1.1274      1.00000
    266       3.7589      0.00000
    267       3.8507      0.00000
    268       4.1465      0.00000
    269       4.2446      0.00000
    270       4.3499      0.00000
    271       4.3983      0.00000
 spin component 2
 k-point     1 :       0.2300    0.2700    0.2920
  band No.  band energies     occupation
    259       0.7152      1.00000
    260       0.7773      1.00000
    261       0.8419      1.00000
    262       0.9935      1.00000
    263       1.0706      1.00000
    264       1.1195      1.00000
    265       2.5269      0.00000
    266       3.5548      0.00000
    267       3.5774      0.00000
    268       4.0620      0.00000
    269       4.1031      0.00000
    270       4.2101      0.00000
```

The mean potential at the atoms differs from the perfect cell's so that +0.034 eV is added to each, and the perfect cell's highest filled level, 1.169 eV, is taken away. The shares are from VASP's projections on the atoms.

| Spin | Band | Level (eV) | Filling | Atoms spanned | Largest shares |
|---|---|---|---|---|---|
| up | 265 | −0.01 | 1.00 | 10.7 | Ga54 20%, Ga44 16%, Cl25 11% |
| up | 266 | 2.62 | 0.00 | 1.3 | Co40 89%, Co43 3% |
| down | 264 | −0.01 | 1.00 | 5.3 | Ga54 37%, Cl25 18%, Cl26 10% |
| down | 265 | 1.39 | 0.00 | 2.8 | Ga44 57%, Cl5 13%, Cl11 11% |

But the nominal charges don't describe this state. The lowest empty orbital is led by Ga44, where an electron's potential energy has changed by −1.1 eV, so that ion has been oxidised.

E_defect − E_perfect = −534.3587 − (−539.6392) = 5.281 eV.

With the second sampling of k the same atoms gave this.

```
   1 F= -.53436884E+03 E0= -.53436884E+03  d E =-.731801E-21  mag=     1.0000
```

There the difference is −534.3688 − (−539.6419) = 5.273 eV. The error bar is √(0.007² + 0.001²), which is rounded to 0.01 eV.

Against the pure elements, with E_F = 0, E_f = 5.281 + (−11.032) − (−4.028) = −1.72 ± 0.01 eV. It becomes −1.72 + (0.05) − (−3.10) = 1.43 eV when fixed by the rival phases.

##### Charge −1

VASP printed this energy after each step of the relaxation, in eV, and then these last iterations.

```
   1 F= -.53149896E+03 E0= -.53149896E+03  d E =-.489766E-16  mag=    -0.0000
   2 F= -.53223926E+03 E0= -.53223926E+03  d E =-.532239E+03  mag=    -0.0000
   3 F= -.53247920E+03 E0= -.53247920E+03  d E =-.532479E+03  mag=    -0.0000
   4 F= -.53252920E+03 E0= -.53252920E+03  d E =-.532529E+03  mag=    -0.0000
   5 F= -.53254744E+03 E0= -.53254744E+03  d E =-.532547E+03  mag=    -0.0000
   6 F= -.53255443E+03 E0= -.53255443E+03  d E =-.532554E+03  mag=    -0.0000
   7 F= -.53255993E+03 E0= -.53255993E+03  d E =-.532560E+03  mag=    -0.0000
   8 F= -.53255873E+03 E0= -.53255873E+03  d E =-.532559E+03  mag=    -0.0000
   9 F= -.53256361E+03 E0= -.53256361E+03  d E =-.532564E+03  mag=    -0.0000
  10 F= -.53256443E+03 E0= -.53256443E+03  d E =-.532564E+03  mag=    -0.0000
   1 F= -.53256461E+03 E0= -.53256461E+03  d E =-.189440E-20  mag=    -0.0000

       N       E                     dE             d eps       ncg     rms          rms(c)
DAV:   1    -0.532564607506E+03   -0.53256E+03   -0.57185E-05   640   0.264E-02    0.172E-02
DAV:   2    -0.532564608217E+03   -0.71133E-06   -0.11891E-05   640   0.974E-03    0.166E-02
DAV:   3    -0.532564608300E+03   -0.83157E-07   -0.34552E-06   640   0.465E-03
   1 F= -.53256461E+03 E0= -.53256461E+03  d E =-.189440E-20  mag=    -0.0000

  free  energy   TOTEN  =      -532.56460830 eV
  energy  without entropy=     -532.56460830  energy(sigma->0) =     -532.56460830
```

It has 2 electrons more than the nominal charges would give. It started from the neutral state's atoms. In 11 steps F fell by 1.07 eV, E0 ended at −532.5646 eV, and the largest force ended at 0.032 eV/Å. The cell's moment is 0.00 μB, against 0.00 without the defect. The relaxation and the second sampling of k took 70 min of wall time on 16 CPU cores.

Its atoms are Mg 1, Cl 2 to 37, Co 38 to 43 and Ga 44 to 60. These are the relaxed atoms nearest to the defect, and any others that moved far, with the moments that VASP found in their spheres.

| Atom | From the defect (Å) | Offset x, y, z (Å) | Moved (Å) | Moment (μB) |
|---|---|---|---|---|
| Mg1 (the defect's) | 0.00 | 0.00 0.00 0.00 | 0.09 | 0.00 |
| Cl11 | 2.27 | 0.06 0.90 −2.09 | 0.16 | 0.00 |
| Cl12 | 2.33 | −0.84 1.55 1.52 | 0.15 | 0.00 |
| Cl15 | 2.37 | −1.22 −2.03 0.19 | 0.20 | 0.00 |
| Cl31 | 2.37 | 2.05 −1.13 0.39 | 0.26 | 0.00 |
| Ga55 | 3.34 | 0.84 −3.16 0.66 | 0.06 | 0.00 |
| Cl19 | 3.60 | 2.49 2.60 −0.11 | 0.02 | 0.03 |
| Cl34 | 3.70 | −0.70 −1.25 3.41 | 0.14 | −0.03 |
| Cl4 | 3.82 | −3.36 1.56 −0.93 | 0.10 | 0.02 |
| Ga48 | 3.98 | −2.48 3.03 0.73 | 0.10 | 0.00 |
| Cl28 | 4.01 | 2.21 1.42 3.02 | 0.10 | 0.00 |
| Cl7 | 4.13 | −2.15 −1.50 −3.19 | 0.05 | 0.00 |
| Cl14 | 4.19 | 0.88 −3.76 −1.62 | 0.15 | 0.04 |
| Cl5 | 4.26 | −1.02 4.07 −0.72 | 0.04 | 0.00 |

VASP's levels round the last filled one were these, in eV.

```
 spin component 1
 k-point     1 :       0.2300    0.2700    0.2920
  band No.  band energies     occupation
    260       0.7245      1.00000
    261       0.8464      1.00000
    262       0.8923      1.00000
    263       1.0071      1.00000
    264       1.1093      1.00000
    265       1.3011      1.00000
    266       3.6814      0.00000
    267       3.7822      0.00000
    268       4.0459      0.00000
    269       4.2480      0.00000
    270       4.3113      0.00000
    271       4.3867      0.00000
 spin component 2
 k-point     1 :       0.2300    0.2700    0.2920
  band No.  band energies     occupation
    260       0.7501      1.00000
    261       0.8500      1.00000
    262       0.9225      1.00000
    263       1.0383      1.00000
    264       1.1370      1.00000
    265       1.3137      1.00000
    266       3.4921      0.00000
    267       3.5631      0.00000
    268       3.9712      0.00000
    269       4.0872      0.00000
    270       4.1258      0.00000
    271       4.2074      0.00000
```

The mean potential at the atoms differs from the perfect cell's so that −0.002 eV is added to each, and the perfect cell's highest filled level, 1.169 eV, is taken away. The shares are from VASP's projections on the atoms.

| Spin | Band | Level (eV) | Filling | Atoms spanned | Largest shares |
|---|---|---|---|---|---|
| up | 265 | 0.13 | 1.00 | 5.6 | Ga44 38%, Cl11 12%, Cl5 12% |
| up | 266 | 2.51 | 0.00 | 1.2 | Co40 91% |
| down | 265 | 0.14 | 1.00 | 6 | Ga44 36%, Cl5 12%, Cl11 12% |
| down | 266 | 2.32 | 0.00 | 1.1 | Co42 94% |

VASP's potentials at the atoms were these, in eV.

```
       1 -42.3772       2 -96.7130       3 -96.7528       4 -96.8066       5 -96.3283
       6 -96.7003       7 -96.4211       8 -96.5326       9 -96.5657      10 -96.1503
      11 -95.8250      12 -96.5947      13 -97.7028      14 -96.5090      15 -96.5734
      16 -96.5817      17 -96.6393      18 -96.6656      19 -96.9261      20 -96.5974
      21 -96.7161      22 -96.9820      23 -96.5919      24 -96.7239      25 -96.2315
      26 -96.4894      27 -96.4312      28 -96.4471      29 -96.9489      30 -97.5664
      31 -96.7305      32 -96.9027      33 -97.5259      34 -96.4009      35 -96.7583
      36 -96.6646      37 -96.7627      38 -90.0466      39 -92.2901      40 -92.1133
      41 -89.7605      42 -92.3570      43 -92.0195      44 -71.9127      45 -72.3722
      46 -73.1156      47 -72.6968      48 -72.5738      49 -72.7248      50 -72.6108
      51 -72.6439      52 -72.5698      53 -74.0429      54 -72.1424      55 -72.6087
      56 -72.8159      57 -72.9374      58 -72.5759      59 -72.8769      60 -72.4048
```

The point-charge model gives +0.154 eV for the images. Beyond 5.00 Å the 40 far atoms' potentials differ from the model's by +0.029 V, with a scatter of 0.070 V. So E_corr = 0.154 − (−1)(0.029) = +0.182 eV.

E_defect − E_perfect = −532.5646 − (−539.6392) = 7.075 eV.

With the second sampling of k the same atoms gave this.

```
   1 F= -.53257679E+03 E0= -.53257679E+03  d E =-.728708E-25  mag=    -0.0000
```

There the difference is −532.5768 − (−539.6419) = 7.065 eV. The error bar is √(0.009² + 0.070² + 0.001²), which is rounded to 0.07 eV.

Against the pure elements, with E_F = 0, E_f = 7.075 + (0.182) + (−11.032) − (−4.028) + (−1)(1.166) = −0.91 ± 0.07 eV. It becomes −0.91 + (0.05) − (−3.10) = 2.24 eV when fixed by the rival phases.

##### Its transition levels

Its lowest states cross where E_F = (−0.91 − (−2.94))/2 = 1.01 eV, from +1 to −1.

#### The Mg-on-Co substitute, on site Co2

##### Charge +1, started with one Ga oxidised by two

VASP printed this energy after each step of the relaxation, in eV, and then these last iterations.

```
   1 F= -.50125322E+03 E0= -.50125322E+03  d E =-.117473E-22  mag=    -4.0001
   2 F= -.51716279E+03 E0= -.51716279E+03  d E =-.517163E+03  mag=    -4.0000
   3 F= -.52404358E+03 E0= -.52404358E+03  d E =-.524044E+03  mag=    -4.0000
   4 F= -.52830921E+03 E0= -.52830921E+03  d E =-.528309E+03  mag=    -4.0000
   5 F= -.53154296E+03 E0= -.53154296E+03  d E =-.531543E+03  mag=    -4.0000
   6 F= -.53394581E+03 E0= -.53394581E+03  d E =-.533946E+03  mag=    -4.0000
   7 F= -.53487535E+03 E0= -.53487535E+03  d E =-.534875E+03  mag=    -4.0000
   8 F= -.53552608E+03 E0= -.53552608E+03  d E =-.535526E+03  mag=    -4.0000
   9 F= -.53589957E+03 E0= -.53589957E+03  d E =-.535900E+03  mag=    -4.0000
  10 F= -.53610690E+03 E0= -.53610690E+03  d E =-.536107E+03  mag=    -4.0000
  11 F= -.53629611E+03 E0= -.53629611E+03  d E =-.536296E+03  mag=    -4.0000
  12 F= -.53636731E+03 E0= -.53636731E+03  d E =-.536367E+03  mag=    -4.0000
  13 F= -.53647743E+03 E0= -.53647743E+03  d E =-.536477E+03  mag=    -4.0000
  14 F= -.53652148E+03 E0= -.53652148E+03  d E =-.536521E+03  mag=    -4.0000
  15 F= -.53657164E+03 E0= -.53657164E+03  d E =-.536572E+03  mag=    -4.0000
  16 F= -.53660370E+03 E0= -.53660370E+03  d E =-.536604E+03  mag=    -4.0000
  17 F= -.53662952E+03 E0= -.53662952E+03  d E =-.536630E+03  mag=    -4.0000
  18 F= -.53663852E+03 E0= -.53663852E+03  d E =-.536639E+03  mag=    -4.0000
  19 F= -.53664746E+03 E0= -.53664746E+03  d E =-.536647E+03  mag=    -4.0000
  20 F= -.53665282E+03 E0= -.53665282E+03  d E =-.536653E+03  mag=    -4.0000
  21 F= -.53665800E+03 E0= -.53665800E+03  d E =-.536658E+03  mag=    -4.0000
  22 F= -.53666521E+03 E0= -.53666521E+03  d E =-.536665E+03  mag=    -4.0000
  23 F= -.53667212E+03 E0= -.53667212E+03  d E =-.536672E+03  mag=    -4.0000
  24 F= -.53667990E+03 E0= -.53667990E+03  d E =-.536680E+03  mag=    -4.0000
  25 F= -.53668598E+03 E0= -.53668598E+03  d E =-.536686E+03  mag=    -4.0000
  26 F= -.53668883E+03 E0= -.53668883E+03  d E =-.536689E+03  mag=    -4.0000
  27 F= -.53669388E+03 E0= -.53669388E+03  d E =-.536694E+03  mag=    -4.0000
  28 F= -.53669967E+03 E0= -.53669967E+03  d E =-.536700E+03  mag=    -4.0000
  29 F= -.53670683E+03 E0= -.53670683E+03  d E =-.536707E+03  mag=    -4.0000
  30 F= -.53671805E+03 E0= -.53671805E+03  d E =-.536718E+03  mag=    -4.0000
  31 F= -.53672548E+03 E0= -.53672548E+03  d E =-.536725E+03  mag=    -4.0000
  32 F= -.53673381E+03 E0= -.53673381E+03  d E =-.536734E+03  mag=    -4.0000
  33 F= -.53674059E+03 E0= -.53674059E+03  d E =-.536741E+03  mag=    -4.0000
  34 F= -.53674713E+03 E0= -.53674713E+03  d E =-.536747E+03  mag=    -4.0000
  35 F= -.53675525E+03 E0= -.53675525E+03  d E =-.536755E+03  mag=    -4.0000
  36 F= -.53676102E+03 E0= -.53676102E+03  d E =-.536761E+03  mag=    -4.0000
  37 F= -.53676690E+03 E0= -.53676690E+03  d E =-.536767E+03  mag=    -4.0000
  38 F= -.53676999E+03 E0= -.53676999E+03  d E =-.536770E+03  mag=    -4.0000
  39 F= -.53677375E+03 E0= -.53677375E+03  d E =-.536774E+03  mag=    -4.0000
  40 F= -.53677537E+03 E0= -.53677537E+03  d E =-.536775E+03  mag=    -4.0000
  41 F= -.53677666E+03 E0= -.53677666E+03  d E =-.536777E+03  mag=    -4.0000
   1 F= -.53677807E+03 E0= -.53677807E+03  d E =-.114755E-26  mag=    -4.0000

       N       E                     dE             d eps       ncg     rms          rms(c)
DAV:   1    -0.536778060686E+03   -0.53678E+03   -0.18630E-05   816   0.706E-02    0.132E-02
DAV:   2    -0.536778067711E+03   -0.70253E-05   -0.45379E-05   720   0.261E-02    0.134E-02
DAV:   3    -0.536778069501E+03   -0.17902E-05   -0.14099E-05   672   0.135E-02    0.102E-02
DAV:   4    -0.536778069996E+03   -0.49439E-06   -0.41613E-06   672   0.573E-03
   1 F= -.53677807E+03 E0= -.53677807E+03  d E =-.114755E-26  mag=    -4.0000

  free  energy   TOTEN  =      -536.77807000 eV
  energy  without entropy=     -536.77807000  energy(sigma->0) =     -536.77807000
```

It has 2 holes more than the nominal charges would give. It started from the atoms of charge 0, with that cation's neighbours drawn in. In 42 steps F fell by 35.52 eV, E0 ended at −536.7781 eV, and the largest force ended at 0.047 eV/Å. The cell's moment is −4.00 μB, against 0.00 without the defect. The relaxation and the second sampling of k took 121 min of wall time on 16 CPU cores.

Its atoms are Mg 1, Cl 2 to 37, Co 38 to 42 and Ga 43 to 60. These are the relaxed atoms nearest to the defect, and any others that moved far, with the moments that VASP found in their spheres.

| Atom | From the defect (Å) | Offset x, y, z (Å) | Moved (Å) | Moment (μB) |
|---|---|---|---|---|
| Mg1 (the defect's) | 0.00 | 0.00 0.00 0.00 | 0.05 | 0.00 |
| Cl37 | 2.48 | −1.36 −0.07 2.07 | 0.09 | 0.00 |
| Cl8 | 2.48 | −0.34 −2.34 −0.74 | 0.07 | −0.03 |
| Cl14 | 2.51 | 0.99 2.23 0.61 | 0.07 | 0.00 |
| Cl18 | 2.56 | 0.97 0.62 −2.29 | 0.15 | 0.01 |
| Cl35 | 2.57 | −2.16 0.63 −1.24 | 0.18 | 0.00 |
| Cl4 | 2.59 | 1.97 −1.15 1.24 | 0.03 | 0.00 |
| Ga49 | 3.55 | −1.11 0.77 −3.28 | 0.12 | 0.03 |
| Ga55 | 4.02 | 0.98 2.61 2.88 | 0.04 | 0.00 |
| Ga48 | 4.06 | 2.83 0.29 2.89 | 0.05 | 0.00 |
| Ga43 | 4.09 | 3.96 0.20 −1.00 | 0.12 | 0.00 |
| Ga50 | 4.10 | −0.23 0.05 4.09 | 0.05 | 0.00 |
| Cl29 | 4.25 | −3.75 −1.97 0.25 | 0.02 | 0.00 |
| Ga45 | 4.30 | 1.09 −4.08 0.81 | 0.30 | 0.00 |
| Co38 | 5.62 | −1.58 2.61 −4.72 | 0.05 | −1.25 |

VASP's levels round the last filled one were these, in eV.

```
 spin component 1
 k-point     1 :       0.2300    0.2700    0.2920
  band No.  band energies     occupation
    259       0.7367      1.00000
    260       0.7777      1.00000
    261       0.9048      1.00000
    262       0.9551      1.00000
    263       1.0396      1.00000
    264       1.2229      1.00000
    265       3.0919      0.00000
    266       3.7104      0.00000
    267       3.8209      0.00000
    268       3.8786      0.00000
    269       4.1898      0.00000
    270       4.2612      0.00000
 spin component 2
 k-point     1 :       0.2300    0.2700    0.2920
  band No.  band energies     occupation
    263       0.7776      1.00000
    264       0.8071      1.00000
    265       0.9058      1.00000
    266       0.9736      1.00000
    267       1.0468      1.00000
    268       1.2306      1.00000
    269       3.5163      0.00000
    270       3.6609      0.00000
    271       3.7871      0.00000
    272       4.1043      0.00000
    273       4.2582      0.00000
    274       4.2774      0.00000
```

The mean potential at the atoms differs from the perfect cell's so that +0.062 eV is added to each, and the perfect cell's highest filled level, 1.169 eV, is taken away. The shares are from VASP's projections on the atoms.

| Spin | Band | Level (eV) | Filling | Atoms spanned | Largest shares |
|---|---|---|---|---|---|
| up | 264 | 0.12 | 1.00 | 6.9 | Ga54 31%, Cl25 17%, Cl26 9% |
| up | 265 | 1.98 | 0.00 | 1.6 | Co38 78%, Ga46 4% |
| down | 268 | 0.12 | 1.00 | 6.7 | Ga54 31%, Cl25 17%, Cl26 10% |
| down | 269 | 2.41 | 0.00 | 2.1 | Co41 69%, Co38 6%, Ga46 5% |

An extra carrier sits on Co38, 5.6 Å away, so this state is a polaron at a distance from the defect, and a nearer ion might bind it more strongly.

VASP's potentials at the atoms were these, in eV.

```
       1 -42.8546       2 -96.7519       3 -96.6459       4 -96.8086       5 -96.3618
       6 -96.5715       7 -96.3606       8 -96.3422       9 -96.6730      10 -96.1941
      11 -96.6354      12 -97.2634      13 -97.6722      14 -96.5887      15 -97.2757
      16 -96.5464      17 -96.6321      18 -96.7753      19 -96.9540      20 -96.5430
      21 -96.7285      22 -96.9518      23 -96.5925      24 -96.7116      25 -96.1196
      26 -96.3447      27 -96.3903      28 -96.4733      29 -96.8049      30 -97.5630
      31 -97.3977      32 -96.9222      33 -97.5770      34 -96.3140      35 -96.7826
      36 -96.6332      37 -96.6474      38 -91.0134      39 -92.0516      40 -89.8144
      41 -92.3123      42 -91.9823      43 -72.2276      44 -73.7089      45 -72.2333
      46 -73.2932      47 -72.6079      48 -72.6691      49 -73.0185      50 -72.5976
      51 -72.7745      52 -72.4323      53 -73.9573      54 -72.0221      55 -72.8082
      56 -72.9447      57 -73.1094      58 -72.5323      59 -73.0405      60 -72.3481
```

The point-charge model gives +0.154 eV for the images. Beyond 5.00 Å the 39 far atoms' potentials differ from the model's by +0.142 V, with a scatter of 0.221 V. So E_corr = 0.154 − (+1)(0.142) = +0.011 eV.

E_defect − E_perfect = −536.7781 − (−539.6392) = 2.861 eV.

With the second sampling of k the same atoms gave this.

```
   1 F= -.53678350E+03 E0= -.53678350E+03  d E =-.785109E-28  mag=    -3.9999
```

There the difference is −536.7835 − (−539.6419) = 2.858 eV. The error bar is √(0.003² + 0.221² + 0.001²), which is rounded to 0.22 eV.

Against the pure elements, with E_F = 0, E_f = 2.861 + (0.011) + (−11.253) − (−4.028) + (+1)(1.166) = −3.19 ± 0.22 eV. It becomes −3.19 + (−0.64) − (−3.10) = −0.72 eV when fixed by the rival phases.

##### Charge 0

VASP printed this energy after each step of the relaxation, in eV, and then these last iterations.

```
   1 F= -.53433157E+03 E0= -.53433157E+03  d E =-.177818E-21  mag=    -3.0005
   2 F= -.53474860E+03 E0= -.53474860E+03  d E =-.534749E+03  mag=    -3.0000
   3 F= -.53479143E+03 E0= -.53479143E+03  d E =-.534791E+03  mag=    -3.0000
   4 F= -.53480321E+03 E0= -.53480321E+03  d E =-.534803E+03  mag=    -3.0000
   5 F= -.53480663E+03 E0= -.53480663E+03  d E =-.534807E+03  mag=    -3.0000
   6 F= -.53480784E+03 E0= -.53480784E+03  d E =-.534808E+03  mag=    -3.0000
   1 F= -.53480877E+03 E0= -.53480877E+03  d E =-.143611E-26  mag=    -3.0000

       N       E                     dE             d eps       ncg     rms          rms(c)
DAV:   1    -0.534808776451E+03   -0.53481E+03   -0.30239E-04  1096   0.923E-02    0.349E-02
DAV:   2    -0.534808783183E+03   -0.67318E-05   -0.13220E-04   808   0.618E-02    0.335E-02
DAV:   3    -0.534808772835E+03    0.10347E-04   -0.39379E-05   672   0.326E-02    0.103E-02
DAV:   4    -0.534808773581E+03   -0.74524E-06   -0.81519E-06   672   0.990E-03
   1 F= -.53480877E+03 E0= -.53480877E+03  d E =-.143611E-26  mag=    -3.0000

  free  energy   TOTEN  =      -534.80877358 eV
  energy  without entropy=     -534.80877358  energy(sigma->0) =     -534.80877358
```

It has 1 hole more than the nominal charges would give. It started from PET-MAD's structure, with the bonds round one or two ions bent to hold the extra charge, slightly shaken. In 7 steps F fell by 0.48 eV, E0 ended at −534.8088 eV, and the largest force ended at 0.020 eV/Å. The cell's moment is −3.00 μB, against 0.00 without the defect. The relaxation and the second sampling of k took 33 min of wall time on 16 CPU cores.

Its atoms are Mg 1, Cl 2 to 37, Co 38 to 42 and Ga 43 to 60. These are the relaxed atoms nearest to the defect, and any others that moved far, with the moments that VASP found in their spheres.

| Atom | From the defect (Å) | Offset x, y, z (Å) | Moved (Å) | Moment (μB) |
|---|---|---|---|---|
| Mg1 (the defect's) | 0.00 | 0.00 0.00 0.00 | 0.03 | 0.00 |
| Cl8 | 2.47 | −0.37 −2.33 −0.72 | 0.04 | −0.03 |
| Cl37 | 2.49 | −1.33 −0.06 2.11 | 0.09 | 0.00 |
| Cl18 | 2.51 | 1.01 0.54 −2.24 | 0.05 | 0.00 |
| Cl35 | 2.52 | −2.10 0.79 −1.14 | 0.04 | 0.00 |
| Cl14 | 2.53 | 1.05 2.21 0.63 | 0.09 | 0.00 |
| Cl4 | 2.61 | 1.97 −1.16 1.25 | 0.03 | 0.00 |
| Ga49 | 3.54 | −1.08 0.89 −3.25 | 0.01 | 0.00 |
| Ga55 | 4.03 | 1.00 2.61 2.90 | 0.04 | 0.00 |
| Ga43 | 4.04 | 3.92 0.19 −0.96 | 0.05 | 0.00 |
| Ga48 | 4.05 | 2.82 0.28 2.89 | 0.03 | 0.00 |
| Ga50 | 4.14 | −0.21 0.04 4.13 | 0.03 | 0.00 |
| Cl29 | 4.19 | −3.70 −1.94 0.23 | 0.02 | 0.00 |
| Ga45 | 4.43 | 1.07 −4.26 0.55 | 0.03 | 0.00 |

VASP's levels round the last filled one were these, in eV.

```
 spin component 1
 k-point     1 :       0.2300    0.2700    0.2920
  band No.  band energies     occupation
    260       0.7444      1.00000
    261       0.7760      1.00000
    262       0.8489      1.00000
    263       0.8947      1.00000
    264       1.0591      1.00000
    265       1.0974      1.00000
    266       3.7856      0.00000
    267       3.8202      0.00000
    268       4.1186      0.00000
    269       4.1583      0.00000
    270       4.3394      0.00000
    271       4.4139      0.00000
 spin component 2
 k-point     1 :       0.2300    0.2700    0.2920
  band No.  band energies     occupation
    263       0.7721      1.00000
    264       0.7782      1.00000
    265       0.8949      1.00000
    266       0.9144      1.00000
    267       1.0964      1.00000
    268       1.1196      1.00000
    269       3.5509      0.00000
    270       4.0556      0.00000
    271       4.1414      0.00000
    272       4.1964      0.00000
    273       4.2692      0.00000
    274       4.3811      0.00000
```

The mean potential at the atoms differs from the perfect cell's so that +0.019 eV is added to each, and the perfect cell's highest filled level, 1.169 eV, is taken away. The shares are from VASP's projections on the atoms.

| Spin | Band | Level (eV) | Filling | Atoms spanned | Largest shares |
|---|---|---|---|---|---|
| up | 265 | −0.05 | 1.00 | 8.4 | Ga45 28%, Cl7 14%, Cl8 8% |
| up | 266 | 2.64 | 0.00 | 2.3 | Co42 57%, Co39 33% |
| down | 268 | −0.03 | 1.00 | 7.8 | Ga45 29%, Cl7 16%, Cl8 9% |
| down | 269 | 2.40 | 0.00 | 1.1 | Co41 94% |

E_defect − E_perfect = −534.8088 − (−539.6392) = 4.830 eV.

With the second sampling of k the same atoms gave this.

```
   1 F= -.53481041E+03 E0= -.53481041E+03  d E =-.229194E-20  mag=    -3.0000
```

There the difference is −534.8104 − (−539.6419) = 4.832 eV. The error bar is √(0.001² + 0.001²), which is rounded to 0.01 eV.

Against the pure elements, with E_F = 0, E_f = 4.830 + (−11.253) − (−4.028) = −2.40 ± 0.01 eV. It becomes −2.40 + (−0.64) − (−3.10) = 0.07 eV when fixed by the rival phases.

##### Charge −1

VASP printed this energy after each step of the relaxation, in eV, and then these last iterations.

```
   1 F= -.53117240E+03 E0= -.53116778E+03  d E =-.924198E-02  mag=    -3.3773
   2 F= -.53137973E+03 E0= -.53137973E+03  d E =-.531380E+03  mag=    -4.0000
   3 F= -.53141385E+03 E0= -.53141385E+03  d E =-.531414E+03  mag=    -4.0000
   4 F= -.53145642E+03 E0= -.53145642E+03  d E =-.531456E+03  mag=    -4.0000
   5 F= -.53146780E+03 E0= -.53146780E+03  d E =-.531468E+03  mag=    -4.0000
   6 F= -.53147564E+03 E0= -.53147564E+03  d E =-.531476E+03  mag=    -4.0000
   7 F= -.53145624E+03 E0= -.53145624E+03  d E =-.531456E+03  mag=    -4.0000
   8 F= -.53148099E+03 E0= -.53148099E+03  d E =-.531481E+03  mag=    -4.0000
   9 F= -.53147829E+03 E0= -.53147829E+03  d E =-.531478E+03  mag=    -4.0000
  10 F= -.53148155E+03 E0= -.53148155E+03  d E =-.531482E+03  mag=    -4.0000
  11 F= -.53146087E+03 E0= -.53146087E+03  d E =-.531461E+03  mag=    -4.0000
  12 F= -.53148392E+03 E0= -.53148392E+03  d E =-.531484E+03  mag=    -4.0000
   1 F= -.53148477E+03 E0= -.53148477E+03  d E =-.252966E-21  mag=    -4.0000

       N       E                     dE             d eps       ncg     rms          rms(c)
DAV:   1    -0.531484772308E+03   -0.53148E+03   -0.12501E-05   660   0.154E-02    0.237E-02
DAV:   2    -0.531484771691E+03    0.61747E-06   -0.56748E-06   648   0.620E-03    0.213E-02
DAV:   3    -0.531484770771E+03    0.91969E-06   -0.12870E-06   648   0.239E-03
   1 F= -.53148477E+03 E0= -.53148477E+03  d E =-.252966E-21  mag=    -4.0000

  free  energy   TOTEN  =      -531.48477077 eV
  energy  without entropy=     -531.48477077  energy(sigma->0) =     -531.48477077
```

At this charge every ion could keep its nominal one. It started from the perfect crystal's positions, slightly shaken. In 13 steps F fell by 0.31 eV, E0 ended at −531.4848 eV, and the largest force ended at 0.026 eV/Å. The cell's moment is −4.00 μB, against 0.00 without the defect. The relaxation and the second sampling of k took 188 min of wall time on 16 CPU cores.

Its atoms are Mg 1, Cl 2 to 37, Co 38 to 42 and Ga 43 to 60. These are the relaxed atoms nearest to the defect, and any others that moved far, with the moments that VASP found in their spheres.

| Atom | From the defect (Å) | Offset x, y, z (Å) | Moved (Å) | Moment (μB) |
|---|---|---|---|---|
| Mg1 (the defect's) | 0.00 | 0.00 0.00 0.00 | 0.09 | 0.00 |
| Cl8 | 2.47 | −0.40 −2.34 −0.69 | 0.06 | −0.03 |
| Cl18 | 2.50 | 0.98 0.54 −2.24 | 0.08 | 0.00 |
| Cl37 | 2.50 | −1.36 −0.05 2.10 | 0.11 | 0.00 |
| Cl35 | 2.51 | −2.12 0.75 −1.12 | 0.03 | 0.00 |
| Cl14 | 2.53 | 1.01 2.23 0.62 | 0.12 | 0.00 |
| Cl4 | 2.59 | 1.94 −1.16 1.27 | 0.05 | 0.00 |
| Ga49 | 3.53 | −1.13 0.88 −3.22 | 0.01 | 0.00 |
| Ga55 | 4.03 | 0.96 2.62 2.90 | 0.07 | 0.00 |
| Ga48 | 4.03 | 2.79 0.29 2.89 | 0.04 | 0.00 |
| Ga50 | 4.13 | −0.24 0.04 4.12 | 0.04 | 0.00 |
| Cl29 | 4.23 | −3.74 −1.95 0.27 | 0.06 | 0.00 |
| Ga43 | 4.23 | 4.09 0.29 −1.05 | 0.32 | 0.00 |
| Cl9 | 4.45 | −1.53 −1.32 −3.96 | 0.03 | −0.03 |
| Ga52 | 5.69 | −5.62 −0.02 −0.89 | 0.39 | 0.00 |
| Co41 | 9.08 | −9.08 −0.01 0.00 | 0.13 | 1.95 |

VASP's levels round the last filled one were these, in eV.

```
 spin component 1
 k-point     1 :       0.2300    0.2700    0.2920
  band No.  band energies     occupation
    260       1.0880      1.00000
    261       1.5807      1.00000
    262       1.8868      1.00000
    263       2.0088      1.00000
    264       2.1119      1.00000
    265       2.1668      1.00000
    266       3.7205      0.00000
    267       3.8030      0.00000
    268       4.1361      0.00000
    269       4.1787      0.00000
    270       4.3249      0.00000
    271       4.4043      0.00000
 spin component 2
 k-point     1 :       0.2300    0.2700    0.2920
  band No.  band energies     occupation
    264       0.9347      1.00000
    265       1.0596      1.00000
    266       1.1316      1.00000
    267       3.0278      1.00000
    268       3.1124      1.00000
    269       3.1528      1.00000
    270       4.1408      0.00000
    271       4.1757      0.00000
    272       4.3451      0.00000
    273       4.3868      0.00000
    274       4.6887      0.00000
    275       4.7399      0.00000
```

The mean potential at the atoms differs from the perfect cell's so that −0.044 eV is added to each, and the perfect cell's highest filled level, 1.169 eV, is taken away. The shares are from VASP's projections on the atoms.

| Spin | Band | Level (eV) | Filling | Atoms spanned | Largest shares |
|---|---|---|---|---|---|
| up | 261 | 0.37 | 1.00 | 1.7 | Co41 76%, Cl17 8%, Cl22 5% |
| up | 262 | 0.67 | 1.00 | 1.8 | Co41 74%, Cl32 5%, Cl26 5% |
| up | 263 | 0.80 | 1.00 | 1.1 | Co41 94% |
| up | 264 | 0.90 | 1.00 | 1.1 | Co41 93% |
| up | 265 | 0.95 | 1.00 | 1.1 | Co41 94% |
| up | 266 | 2.51 | 0.00 | 1.2 | Co39 90%, Co42 3% |
| down | 267 | 1.81 | 1.00 | 1.1 | Co41 96% |
| down | 268 | 1.90 | 1.00 | 1.1 | Co41 95% |
| down | 269 | 1.94 | 1.00 | 1.1 | Co41 96% |
| down | 270 | 2.93 | 0.00 | 13.8 | Co40 15%, Co38 15%, Ga55 9% |

But the nominal charges don't describe this state. The highest filled orbital is led by Co41, where an electron's potential energy has changed by +4.2 eV, so that ion has been reduced.

VASP's potentials at the atoms were these, in eV.

```
       1 -42.8861       2 -96.6720       3 -96.7505       4 -96.8707       5 -96.4333
       6 -96.7257       7 -96.3465       8 -96.4343       9 -96.5037      10 -96.4436
      11 -96.8292      12 -97.4491      13 -97.4746      14 -96.7687      15 -97.4294
      16 -96.5067      17 -96.5081      18 -96.6231      19 -96.4919      20 -96.7120
      21 -96.7447      22 -96.8593      23 -96.5070      24 -96.7003      25 -96.3061
      26 -96.2447      27 -96.4814      28 -96.1803      29 -96.8138      30 -97.4261
      31 -97.6023      32 -96.5737      33 -97.2840      34 -96.4781      35 -96.5939
      36 -96.4765      37 -96.8105      38 -89.9276      39 -92.0629      40 -89.9416
      41 -88.0261      42 -91.9832      43 -72.3190      44 -73.9345      45 -72.2312
      46 -72.9036      47 -72.7822      48 -72.8242      49 -72.6682      50 -72.8140
      51 -72.5511      52 -72.4032      53 -73.8711      54 -72.1195      55 -73.0007
      56 -72.7626      57 -72.8160      58 -72.5894      59 -72.6317      60 -72.5534
```

Co41, 9.1 Å away, lies 4.4 V from the far atoms' median, and its moment has gone from 2.73 to 1.95 μB, so it holds a carrier. So the alignment leaves out Cl17, Cl19, Cl22, Cl26, Cl32, Cl36 and Co41.

The point-charge model gives +0.154 eV for the images. Beyond 5.00 Å the 32 remaining far atoms' potentials differ from the model's by +0.005 V, with a scatter of 0.080 V. So E_corr = 0.154 − (−1)(0.005) = +0.158 eV.

E_defect − E_perfect = −531.4848 − (−539.6392) = 8.154 eV.

With the second sampling of k the same atoms gave this.

```
   1 F= -.53150293E+03 E0= -.53150293E+03  d E =-.933958E-30  mag=    -4.0000
```

There the difference is −531.5029 − (−539.6419) = 8.139 eV. The error bar is √(0.015² + 0.080² + 0.002²), which is rounded to 0.08 eV.

Against the pure elements, with E_F = 0, E_f = 8.154 + (0.158) + (−11.253) − (−4.028) + (−1)(1.166) = −0.08 ± 0.08 eV. It becomes −0.08 + (−0.64) − (−3.10) = 2.39 eV when fixed by the rival phases.

##### Its transition levels

Its lowest states cross where E_F = (−2.40 − (−3.19))/1 = 0.79 eV, from +1 to 0 and E_F = (−0.08 − (−2.40))/1 = 2.32 eV, from 0 to −1.

#### The H interstitial, from void 3

##### Charge +1

VASP printed this energy after each step of the relaxation, in eV, and then these last iterations.

```
   1 F= -.54534362E+03 E0= -.54534362E+03  d E =-.991584E-28  mag=    -0.0005
   2 F= -.54547125E+03 E0= -.54547125E+03  d E =-.545471E+03  mag=    -0.0000
   3 F= -.54563088E+03 E0= -.54563088E+03  d E =-.545631E+03  mag=    -0.0000
   4 F= -.54565141E+03 E0= -.54565141E+03  d E =-.545651E+03  mag=    -0.0000
   5 F= -.54565741E+03 E0= -.54565741E+03  d E =-.545657E+03  mag=    -0.0000
   6 F= -.54566000E+03 E0= -.54566000E+03  d E =-.545660E+03  mag=    -0.0000
   7 F= -.54566152E+03 E0= -.54566152E+03  d E =-.545662E+03  mag=    -0.0000
   8 F= -.54566318E+03 E0= -.54566318E+03  d E =-.545663E+03  mag=    -0.0000
   9 F= -.54566665E+03 E0= -.54566665E+03  d E =-.545667E+03  mag=    -0.0000
  10 F= -.54566862E+03 E0= -.54566862E+03  d E =-.545669E+03  mag=    -0.0000
  11 F= -.54566992E+03 E0= -.54566992E+03  d E =-.545670E+03  mag=    -0.0000
   1 F= -.54567116E+03 E0= -.54567116E+03  d E =-.624549E-30  mag=    -0.0000

       N       E                     dE             d eps       ncg     rms          rms(c)
DAV:   1    -0.545671184725E+03   -0.54567E+03   -0.15381E-04  1024   0.137E-01    0.842E-02
DAV:   2    -0.545671217578E+03   -0.32853E-04   -0.45640E-04  1024   0.142E-01    0.856E-02
DAV:   3    -0.545671152736E+03    0.64842E-04   -0.12631E-04   784   0.721E-02    0.214E-02
DAV:   4    -0.545671157554E+03   -0.48183E-05   -0.22214E-05   672   0.108E-02
   1 F= -.54567116E+03 E0= -.54567116E+03  d E =-.624549E-30  mag=    -0.0000

  free  energy   TOTEN  =      -545.67115755 eV
  energy  without entropy=     -545.67115755  energy(sigma->0) =     -545.67115755
```

At this charge every ion could keep its nominal one. It started from PET-MAD's structure, slightly shaken. In 12 steps F fell by 0.33 eV, E0 ended at −545.6712 eV, and the largest force ended at 0.030 eV/Å. The cell's moment is 0.00 μB, against 0.00 without the defect. The relaxation and the second sampling of k took 27 min of wall time on 16 CPU cores.

Its atoms are H 1, Cl 2 to 37, Co 38 to 43 and Ga 44 to 61. These are the relaxed atoms nearest to the defect, and any others that moved far, with the moments that VASP found in their spheres.

| Atom | From the defect (Å) | Offset x, y, z (Å) | Moved (Å) | Moment (μB) |
|---|---|---|---|---|
| H1 (the defect's) | 0.00 | 0.00 0.00 0.00 |  | 0.00 |
| Ga46 | 1.52 | 0.37 0.90 −1.17 | 0.95 | 0.00 |
| Cl23 | 3.01 | −0.62 −2.95 −0.10 | 0.08 | 0.00 |
| Cl13 | 3.12 | −2.88 0.51 1.10 | 0.04 | 0.00 |
| Cl7 | 3.23 | 2.06 0.25 −2.47 | 0.31 | 0.00 |
| Cl8 | 3.25 | −1.32 1.88 −2.30 | 0.07 | 0.00 |
| Cl4 | 3.26 | 1.04 3.04 −0.52 | 0.15 | 0.02 |
| Cl15 | 3.27 | 3.14 −0.38 0.84 | 0.09 | 0.00 |
| Cl24 | 3.30 | 0.65 −1.68 2.77 | 0.04 | −0.03 |
| Cl2 | 4.05 | −0.65 −1.21 −3.80 | 0.12 | −0.03 |
| Cl27 | 4.09 | 0.64 1.61 3.71 | 0.06 | −0.03 |
| Ga57 | 4.40 | −1.44 −2.06 3.62 | 0.04 | 0.00 |
| Ga47 | 4.49 | −3.94 −1.73 1.27 | 0.04 | 0.00 |
| Cl32 | 4.63 | −3.97 −2.17 −0.99 | 0.06 | 0.03 |
| Ga44 | 6.16 | 3.08 4.50 −2.86 | 0.36 | 0.00 |

VASP's levels round the last filled one were these, in eV.

```
 spin component 1
 k-point     1 :       0.2300    0.2700    0.2920
  band No.  band energies     occupation
    265       0.7333      1.00000
    266       0.8038      1.00000
    267       0.8412      1.00000
    268       0.8921      1.00000
    269       1.0127      1.00000
    270       1.1378      1.00000
    271       3.6884      0.00000
    272       3.8598      0.00000
    273       4.1265      0.00000
    274       4.1667      0.00000
    275       4.2623      0.00000
    276       4.3242      0.00000
 spin component 2
 k-point     1 :       0.2300    0.2700    0.2920
  band No.  band energies     occupation
    265       0.7356      1.00000
    266       0.8040      1.00000
    267       0.8612      1.00000
    268       0.9399      1.00000
    269       1.0346      1.00000
    270       1.1684      1.00000
    271       3.4474      0.00000
    272       3.6498      0.00000
    273       3.8755      0.00000
    274       4.0948      0.00000
    275       4.1376      0.00000
    276       4.1755      0.00000
```

The mean potential at the atoms differs from the perfect cell's so that +0.038 eV is added to each, and the perfect cell's highest filled level, 1.169 eV, is taken away. The shares are from VASP's projections on the atoms.

| Spin | Band | Level (eV) | Filling | Atoms spanned | Largest shares |
|---|---|---|---|---|---|
| up | 270 | 0.01 | 1.00 | 5.5 | Ga55 36%, Cl25 17%, Cl26 11% |
| up | 271 | 2.56 | 0.00 | 1.2 | Co40 92% |
| down | 270 | 0.04 | 1.00 | 6.2 | Ga55 33%, Cl25 17%, Cl26 12% |
| down | 271 | 2.32 | 0.00 | 1.1 | Co39 95% |

VASP's potentials at the atoms were these, in eV.

```
       1 -35.9312       2 -96.6448       3 -96.7321       4 -97.3586       5 -96.4127
       6 -96.6629       7 -97.0381       8 -97.3701       9 -96.4789      10 -96.4250
      11 -96.5628      12 -97.3825      13 -97.4083      14 -96.7707      15 -97.3074
      16 -96.5680      17 -96.6645      18 -96.7017      19 -96.6944      20 -96.6096
      21 -96.6084      22 -96.8012      23 -96.2911      24 -96.5550      25 -96.1608
      26 -96.3251      27 -96.4037      28 -96.0992      29 -96.7121      30 -97.3150
      31 -97.4456      32 -96.6485      33 -97.2628      34 -96.3114      35 -96.7184
      36 -96.5740      37 -96.8862      38 -89.8956      39 -92.4528      40 -92.0892
      41 -89.9412      42 -92.2041      43 -91.9537      44 -72.2814      45 -73.7418
      46 -73.3199      47 -72.8658      48 -72.7274      49 -72.8775      50 -72.6109
      51 -72.7281      52 -72.6199      53 -72.1837      54 -73.7500      55 -72.0311
      56 -72.8921      57 -72.6009      58 -72.6828      59 -72.5575      60 -72.5997
      61 -72.4327
```

The point-charge model gives +0.154 eV for the images. Beyond 5.00 Å the 40 far atoms' potentials differ from the model's by +0.039 V, with a scatter of 0.074 V. So E_corr = 0.154 − (+1)(0.039) = +0.115 eV.

E_defect − E_perfect = −545.6712 − (−539.6392) = −6.032 eV.

With the second sampling of k the same atoms gave this.

```
   1 F= -.54567756E+03 E0= -.54567756E+03  d E =-.164318E-22  mag=    -0.0000
```

There the difference is −545.6776 − (−539.6419) = −6.036 eV. The error bar is √(0.004² + 0.074² + 0.001²), which is rounded to 0.08 eV.

Against the pure elements, with E_F = 0, E_f = −6.032 + (0.115) − (−3.397) + (+1)(1.166) = −1.35 ± 0.08 eV. It becomes −1.35 − (0.00) = −1.35 eV when fixed by the rival phases.

##### Charge +1, another start, started as a proton on Cl

VASP printed this energy after each step of the relaxation, in eV, and then these last iterations.

```
   1 F= -.54370039E+03 E0= -.54370039E+03  d E =-.160879E-25  mag=     0.0000
   2 F= -.54444423E+03 E0= -.54444423E+03  d E =-.544444E+03  mag=     0.0000
   3 F= -.54475238E+03 E0= -.54475238E+03  d E =-.544752E+03  mag=     0.0000
   4 F= -.54477542E+03 E0= -.54477542E+03  d E =-.544775E+03  mag=     0.0000
   5 F= -.54455799E+03 E0= -.54455799E+03  d E =-.544558E+03  mag=     0.0000
   6 F= -.54484798E+03 E0= -.54484798E+03  d E =-.544848E+03  mag=     0.0000
   7 F= -.54486814E+03 E0= -.54486814E+03  d E =-.544868E+03  mag=     0.0000
   8 F= -.54487616E+03 E0= -.54487616E+03  d E =-.544876E+03  mag=     0.0000
   9 F= -.54488452E+03 E0= -.54488452E+03  d E =-.544885E+03  mag=     0.0000
  10 F= -.54488961E+03 E0= -.54488961E+03  d E =-.544890E+03  mag=     0.0000
  11 F= -.54489329E+03 E0= -.54489329E+03  d E =-.544893E+03  mag=     0.0000
  12 F= -.54489541E+03 E0= -.54489541E+03  d E =-.544895E+03  mag=     0.0000
  13 F= -.54489672E+03 E0= -.54489672E+03  d E =-.544897E+03  mag=     0.0000
  14 F= -.54489719E+03 E0= -.54489719E+03  d E =-.544897E+03  mag=     0.0000
  15 F= -.54489582E+03 E0= -.54489582E+03  d E =-.544896E+03  mag=     0.0000
  16 F= -.54489825E+03 E0= -.54489825E+03  d E =-.544898E+03  mag=     0.0000
   1 F= -.54489862E+03 E0= -.54489862E+03  d E =-.510044E-16  mag=     0.0000

       N       E                     dE             d eps       ncg     rms          rms(c)
DAV:   1    -0.544898612056E+03   -0.54490E+03   -0.59216E-05   752   0.765E-02    0.481E-02
DAV:   2    -0.544898636399E+03   -0.24343E-04   -0.14408E-04   808   0.757E-02    0.483E-02
DAV:   3    -0.544898622712E+03    0.13687E-04   -0.44968E-05   728   0.389E-02    0.175E-02
DAV:   4    -0.544898623266E+03   -0.55396E-06   -0.11201E-05   672   0.831E-03
   1 F= -.54489862E+03 E0= -.54489862E+03  d E =-.510044E-16  mag=     0.0000

  free  energy   TOTEN  =      -544.89862327 eV
  energy  without entropy=     -544.89862327  energy(sigma->0) =     -544.89862327
```

At this charge every ion could keep its nominal one. It started from the perfect crystal's positions. In 17 steps F fell by 1.20 eV, E0 ended at −544.8986 eV, and the largest force ended at 0.041 eV/Å. The cell's moment is 0.00 μB, against 0.00 without the defect. The relaxation and the second sampling of k took 59 min of wall time on 16 CPU cores.

Its atoms are H 1, Cl 2 to 37, Co 38 to 43 and Ga 44 to 61. These are the relaxed atoms nearest to the defect, and any others that moved far, with the moments that VASP found in their spheres.

| Atom | From the defect (Å) | Offset x, y, z (Å) | Moved (Å) | Moment (μB) |
|---|---|---|---|---|
| H1 (the defect's) | 0.00 | 0.00 0.00 0.00 |  | 0.00 |
| Cl23 | 1.31 | −1.15 0.50 −0.36 | 0.19 | 0.00 |
| Cl37 | 2.31 | 2.11 −0.89 0.31 | 0.08 | 0.03 |
| Cl30 | 3.06 | −1.06 −2.18 1.87 | 0.08 | 0.00 |
| Cl24 | 3.13 | −0.13 1.85 2.53 | 0.01 | −0.03 |
| Cl29 | 3.15 | −0.27 −2.75 −1.52 | 0.02 | 0.00 |
| Cl35 | 3.18 | 1.36 −0.08 −2.87 | 0.05 | 0.03 |
| Ga58 | 3.38 | −3.01 −0.86 1.28 | 0.44 | 0.00 |
| Ga54 | 3.72 | −0.39 −3.68 0.36 | 0.11 | 0.00 |
| Ga53 | 3.84 | −1.86 −0.62 −3.30 | 0.56 | 0.00 |
| Ga46 | 3.93 | −0.62 3.71 −1.13 | 0.23 | 0.00 |
| Cl15 | 3.95 | 2.29 3.16 0.64 | 0.02 | 0.00 |
| Co39 | 3.96 | 3.45 −0.82 −1.76 | 0.02 | 2.74 |
| Ga51 | 4.09 | 3.23 −0.75 2.39 | 0.06 | 0.00 |

VASP's levels round the last filled one were these, in eV.

```
 spin component 1
 k-point     1 :       0.2300    0.2700    0.2920
  band No.  band energies     occupation
    265       0.7640      1.00000
    266       0.8041      1.00000
    267       0.9278      1.00000
    268       0.9883      1.00000
    269       1.0824      1.00000
    270       1.2351      1.00000
    271       3.8554      0.00000
    272       3.9123      0.00000
    273       4.1223      0.00000
    274       4.2095      0.00000
    275       4.2783      0.00000
    276       4.4257      0.00000
 spin component 2
 k-point     1 :       0.2300    0.2700    0.2920
  band No.  band energies     occupation
    265       0.7906      1.00000
    266       0.8452      1.00000
    267       0.9578      1.00000
    268       1.0173      1.00000
    269       1.1182      1.00000
    270       1.2656      1.00000
    271       3.5755      0.00000
    272       3.6011      0.00000
    273       4.0257      0.00000
    274       4.1066      0.00000
    275       4.1614      0.00000
    276       4.1932      0.00000
```

The mean potential at the atoms differs from the perfect cell's so that −0.002 eV is added to each, and the perfect cell's highest filled level, 1.169 eV, is taken away. The shares are from VASP's projections on the atoms.

| Spin | Band | Level (eV) | Filling | Atoms spanned | Largest shares |
|---|---|---|---|---|---|
| up | 270 | 0.06 | 1.00 | 6.8 | Ga55 31%, Cl25 17%, Cl26 8% |
| up | 271 | 2.68 | 0.00 | 1.7 | Co40 77%, Co43 11%, Co38 3% |
| down | 270 | 0.10 | 1.00 | 7 | Ga55 31%, Cl25 17%, Cl26 9% |
| down | 271 | 2.41 | 0.00 | 1.3 | Co42 86%, Co39 7% |

VASP's potentials at the atoms were these, in eV.

```
       1 -39.6890       2 -96.6070       3 -96.5761       4 -96.8640       5 -96.3521
       6 -96.5382       7 -96.2184       8 -96.4086       9 -96.4464      10 -96.2014
      11 -96.6508      12 -97.2661      13 -97.5118      14 -96.6068      15 -97.2521
      16 -96.3878      17 -96.5836      18 -96.6154      19 -96.8481      20 -96.4766
      21 -96.5749      22 -96.9907      23 -97.8733      24 -96.5764      25 -96.0699
      26 -96.2965      27 -96.3416      28 -96.7250      29 -96.5830      30 -97.5857
      31 -97.3929      32 -96.7755      33 -97.3511      34 -96.2740      35 -96.7039
      36 -96.6830      37 -96.8857      38 -89.9896      39 -92.2643      40 -91.9414
      41 -89.8089      42 -92.3113      43 -91.8946      44 -72.1916      45 -73.7126
      46 -72.1064      47 -72.9144      48 -72.5633      49 -72.6492      50 -72.6077
      51 -72.6299      52 -72.4701      53 -72.4142      54 -73.8113      55 -71.9692
      56 -72.7933      57 -72.6536      58 -73.0498      59 -72.5281      60 -72.8706
      61 -72.3171
```

The point-charge model gives +0.154 eV for the images. Beyond 5.00 Å the 37 far atoms' potentials differ from the model's by +0.012 V, with a scatter of 0.111 V. So E_corr = 0.154 − (+1)(0.012) = +0.142 eV.

E_defect − E_perfect = −544.8986 − (−539.6392) = −5.259 eV.

With the second sampling of k the same atoms gave this.

```
   1 F= -.54489892E+03 E0= -.54489892E+03  d E =-.210420E-11  mag=     0.0000
```

There the difference is −544.8989 − (−539.6419) = −5.257 eV. The error bar is √(0.002² + 0.111² + 0.000²), which is rounded to 0.11 eV.

Against the pure elements, with E_F = 0, E_f = −5.259 + (0.142) − (−3.397) + (+1)(1.166) = −0.55 ± 0.11 eV. It becomes −0.55 − (0.00) = −0.55 eV when fixed by the rival phases. The first start shown for this charge has a formation energy lower by 0.799 eV, and that one counts.

##### Charge 0

VASP printed this energy after each step of the relaxation, in eV, and then these last iterations.

```
   1 F= -.54204824E+03 E0= -.54204814E+03  d E =-.213420E-03  mag=    -1.0000
   2 F= -.54233747E+03 E0= -.54233747E+03  d E =-.542337E+03  mag=    -1.0000
   3 F= -.54239148E+03 E0= -.54239148E+03  d E =-.542391E+03  mag=    -1.0000
   4 F= -.54240337E+03 E0= -.54240337E+03  d E =-.542403E+03  mag=    -1.0000
   5 F= -.54241491E+03 E0= -.54241491E+03  d E =-.542415E+03  mag=    -1.0000
   6 F= -.54242155E+03 E0= -.54242155E+03  d E =-.542422E+03  mag=    -1.0000
   7 F= -.54242547E+03 E0= -.54242547E+03  d E =-.542425E+03  mag=    -1.0000
   8 F= -.54242755E+03 E0= -.54242755E+03  d E =-.542428E+03  mag=    -1.0000
   9 F= -.54243010E+03 E0= -.54243010E+03  d E =-.542430E+03  mag=    -1.0000
  10 F= -.54242522E+03 E0= -.54242522E+03  d E =-.542425E+03  mag=    -1.0000
  11 F= -.54243491E+03 E0= -.54243491E+03  d E =-.542435E+03  mag=    -1.0000
  12 F= -.54243594E+03 E0= -.54243594E+03  d E =-.542436E+03  mag=    -1.0000
   1 F= -.54243484E+03 E0= -.54243484E+03  d E =-.697447E-16  mag=    -1.0000

       N       E                     dE             d eps       ncg     rms          rms(c)
DAV:   1    -0.542434831671E+03   -0.54243E+03   -0.81449E-04   720   0.102E-01    0.104E-01
DAV:   2    -0.542434838965E+03   -0.72937E-05   -0.17424E-04   688   0.378E-02    0.899E-02
DAV:   3    -0.542434836071E+03    0.28945E-05   -0.45185E-05   680   0.176E-02
   1 F= -.54243484E+03 E0= -.54243484E+03  d E =-.697447E-16  mag=    -1.0000

  free  energy   TOTEN  =      -542.43483607 eV
  energy  without entropy=     -542.43483607  energy(sigma->0) =     -542.43483607
```

It has 1 electron more than the nominal charges would give. It started from PET-MAD's structure, with the bonds round one or two ions bent to hold the extra charge, slightly shaken. In 13 steps F fell by 0.39 eV, E0 ended at −542.4348 eV, and the largest force ended at 0.037 eV/Å. The cell's moment is −1.00 μB, against 0.00 without the defect. The relaxation and the second sampling of k took 193 min of wall time on 16 CPU cores.

Its atoms are H 1, Cl 2 to 37, Co 38 to 43 and Ga 44 to 61. These are the relaxed atoms nearest to the defect, and any others that moved far, with the moments that VASP found in their spheres.

| Atom | From the defect (Å) | Offset x, y, z (Å) | Moved (Å) | Moment (μB) |
|---|---|---|---|---|
| H1 (the defect's) | 0.00 | 0.00 0.00 0.00 |  | 0.00 |
| Ga46 | 1.52 | 0.38 0.96 −1.12 | 0.93 | 0.00 |
| Cl23 | 2.90 | −0.54 −2.85 0.01 | 0.08 | 0.00 |
| Cl13 | 3.10 | −2.80 0.63 1.15 | 0.04 | 0.00 |
| Cl7 | 3.22 | 2.10 0.33 −2.42 | 0.31 | 0.00 |
| Cl8 | 3.26 | −1.27 1.98 −2.25 | 0.05 | −0.02 |
| Cl4 | 3.26 | 1.11 3.04 −0.38 | 0.17 | 0.01 |
| Cl15 | 3.28 | 3.13 −0.33 0.91 | 0.04 | 0.00 |
| Cl24 | 3.36 | 0.72 −1.60 2.87 | 0.06 | −0.03 |
| Cl2 | 3.97 | −0.62 −1.11 −3.77 | 0.16 | −0.03 |
| Cl27 | 4.21 | 0.72 1.66 3.80 | 0.04 | −0.03 |
| Ga47 | 4.38 | −3.84 −1.62 1.34 | 0.05 | 0.00 |
| Ga57 | 4.44 | −1.36 −2.01 3.72 | 0.01 | 0.00 |
| Cl32 | 4.49 | −3.88 −2.06 −0.92 | 0.03 | 0.03 |
| Co39 | 4.77 | −0.86 4.44 −1.52 | 0.16 | 1.96 |
| Ga44 | 6.10 | 2.91 4.59 −2.77 | 0.31 | 0.00 |

VASP's levels round the last filled one were these, in eV.

```
 spin component 1
 k-point     1 :       0.2300    0.2700    0.2920
  band No.  band energies     occupation
    265       1.0287      1.00000
    266       1.6052      1.00000
    267       1.9021      1.00000
    268       2.0624      1.00000
    269       2.1303      1.00000
    270       2.1702      1.00000
    271       3.6502      0.00000
    272       3.7790      0.00000
    273       4.1053      0.00000
    274       4.1580      0.00000
    275       4.2582      0.00000
    276       4.3508      0.00000
 spin component 2
 k-point     1 :       0.2300    0.2700    0.2920
  band No.  band energies     occupation
    266       0.9303      1.00000
    267       0.9910      1.00000
    268       1.0704      1.00000
    269       3.0709      1.00000
    270       3.1427      1.00000
    271       3.1611      1.00000
    272       3.5884      0.00000
    273       4.0711      0.00000
    274       4.1334      0.00000
    275       4.2085      0.00000
    276       4.2914      0.00000
    277       4.3159      0.00000
```

The mean potential at the atoms differs from the perfect cell's so that −0.029 eV is added to each, and the perfect cell's highest filled level, 1.169 eV, is taken away. The shares are from VASP's projections on the atoms.

| Spin | Band | Level (eV) | Filling | Atoms spanned | Largest shares |
|---|---|---|---|---|---|
| up | 266 | 0.41 | 1.00 | 1.6 | Co39 78%, Cl35 7%, Cl4 4% |
| up | 267 | 0.70 | 1.00 | 1.7 | Co39 75%, Cl18 7%, Cl37 6% |
| up | 268 | 0.86 | 1.00 | 1.1 | Co39 94% |
| up | 269 | 0.93 | 1.00 | 1.1 | Co39 94% |
| up | 270 | 0.97 | 1.00 | 1.1 | Co39 95% |
| up | 271 | 2.45 | 0.00 | 1.2 | Co40 92% |
| down | 269 | 1.87 | 1.00 | 1.1 | Co39 96% |
| down | 270 | 1.95 | 1.00 | 1.1 | Co39 95% |
| down | 271 | 1.96 | 1.00 | 1.1 | Co39 96% |
| down | 272 | 2.39 | 0.00 | 1.1 | Co42 94% |

E_defect − E_perfect = −542.4348 − (−539.6392) = −2.796 eV.

With the second sampling of k the same atoms gave this.

```
   1 F= -.54245176E+03 E0= -.54245176E+03  d E =-.965171E-14  mag=    -1.0000
```

There the difference is −542.4518 − (−539.6419) = −2.810 eV. The error bar is √(0.014² + 0.003²), which is rounded to 0.02 eV.

Against the pure elements, with E_F = 0, E_f = −2.796 − (−3.397) = 0.60 ± 0.02 eV. It becomes 0.60 − (0.00) = 0.60 eV when fixed by the rival phases.

##### Charge −1

VASP printed this energy after each step of the relaxation, in eV, and then these last iterations.

```
   1 F= -.53851436E+03 E0= -.53850915E+03  d E =-.104287E-01  mag=    -1.1024
   2 F= -.53892056E+03 E0= -.53891503E+03  d E =-.538921E+03  mag=    -1.1610
   3 F= -.53895263E+03 E0= -.53894721E+03  d E =-.538953E+03  mag=    -1.2196
   4 F= -.53896768E+03 E0= -.53896237E+03  d E =-.538968E+03  mag=    -1.2721
   5 F= -.53898503E+03 E0= -.53897990E+03  d E =-.538985E+03  mag=    -1.3358
   6 F= -.53899579E+03 E0= -.53899069E+03  d E =-.538996E+03  mag=    -1.3466
   7 F= -.53900066E+03 E0= -.53899565E+03  d E =-.539001E+03  mag=    -1.3740
   8 F= -.53900097E+03 E0= -.53899602E+03  d E =-.539001E+03  mag=    -1.3904
   9 F= -.53900572E+03 E0= -.53900083E+03  d E =-.539006E+03  mag=    -1.4071
  10 F= -.53900481E+03 E0= -.53900088E+03  d E =-.539005E+03  mag=    -1.6038
  11 F= -.53901390E+03 E0= -.53901004E+03  d E =-.539014E+03  mag=    -1.6161
  12 F= -.53901874E+03 E0= -.53901873E+03  d E =-.539019E+03  mag=    -1.9999
  13 F= -.53902559E+03 E0= -.53902559E+03  d E =-.539026E+03  mag=    -2.0000
  14 F= -.53904254E+03 E0= -.53904254E+03  d E =-.539043E+03  mag=    -2.0000
  15 F= -.53904641E+03 E0= -.53904641E+03  d E =-.539046E+03  mag=    -2.0000
  16 F= -.53904766E+03 E0= -.53904766E+03  d E =-.539048E+03  mag=    -2.0000
  17 F= -.53904775E+03 E0= -.53904775E+03  d E =-.539048E+03  mag=    -2.0000
  18 F= -.53905049E+03 E0= -.53905049E+03  d E =-.539050E+03  mag=    -2.0000
  19 F= -.53903663E+03 E0= -.53903663E+03  d E =-.539037E+03  mag=    -2.0000
  20 F= -.53905193E+03 E0= -.53905193E+03  d E =-.539052E+03  mag=    -2.0000
  21 F= -.53904623E+03 E0= -.53904623E+03  d E =-.539046E+03  mag=    -2.0000
  22 F= -.53905223E+03 E0= -.53905223E+03  d E =-.539052E+03  mag=    -2.0000
   1 F= -.53905255E+03 E0= -.53905255E+03  d E =-.145312E-14  mag=    -2.0000

       N       E                     dE             d eps       ncg     rms          rms(c)
DAV:   1    -0.539052546008E+03   -0.53905E+03   -0.25658E-04   680   0.519E-02    0.478E-02
DAV:   2    -0.539052550471E+03   -0.44632E-05   -0.79423E-05   680   0.234E-02    0.413E-02
DAV:   3    -0.539052550979E+03   -0.50833E-06   -0.19973E-05   656   0.107E-02
   1 F= -.53905255E+03 E0= -.53905255E+03  d E =-.145312E-14  mag=    -2.0000

  free  energy   TOTEN  =      -539.05255098 eV
  energy  without entropy=     -539.05255098  energy(sigma->0) =     -539.05255098
```

It has 2 electrons more than the nominal charges would give. It started from PET-MAD's structure, with the bonds round one or two ions bent to hold the extra charge, slightly shaken. In 23 steps F fell by 0.54 eV, E0 ended at −539.0525 eV, and the largest force ended at 0.029 eV/Å. The cell's moment is −2.00 μB, against 0.00 without the defect. The relaxation and the second sampling of k took 199 min of wall time on 16 CPU cores.

Its atoms are H 1, Cl 2 to 37, Co 38 to 43 and Ga 44 to 61. These are the relaxed atoms nearest to the defect, and any others that moved far, with the moments that VASP found in their spheres.

| Atom | From the defect (Å) | Offset x, y, z (Å) | Moved (Å) | Moment (μB) |
|---|---|---|---|---|
| H1 (the defect's) | 0.00 | 0.00 0.00 0.00 |  | 0.00 |
| Ga46 | 1.52 | 0.40 0.95 −1.12 | 0.92 | 0.00 |
| Cl23 | 2.95 | −0.57 −2.89 −0.03 | 0.09 | 0.00 |
| Cl13 | 3.11 | −2.81 0.63 1.17 | 0.06 | 0.00 |
| Cl7 | 3.22 | 2.11 0.28 −2.41 | 0.30 | 0.00 |
| Cl8 | 3.25 | −1.25 1.96 −2.27 | 0.06 | −0.02 |
| Cl4 | 3.25 | 1.15 3.02 −0.40 | 0.18 | 0.01 |
| Cl15 | 3.31 | 3.17 −0.29 0.90 | 0.05 | 0.00 |
| Cl24 | 3.32 | 0.71 −1.61 2.82 | 0.02 | −0.03 |
| Cl2 | 3.97 | −0.62 −1.12 −3.76 | 0.15 | −0.03 |
| Cl27 | 4.15 | 0.76 1.65 3.73 | 0.03 | −0.03 |
| Ga47 | 4.38 | −3.83 −1.68 1.29 | 0.07 | 0.00 |
| Ga57 | 4.41 | −1.37 −2.01 3.67 | 0.05 | 0.00 |
| Cl32 | 4.48 | −3.90 −2.00 −0.93 | 0.10 | 0.01 |
| Ga44 | 6.21 | 3.13 4.58 −2.79 | 0.34 | 0.00 |
| Co42 | 6.57 | −4.76 −4.27 −1.50 | 0.10 | 1.95 |

VASP's levels round the last filled one were these, in eV.

```
 spin component 1
 k-point     1 :       0.2300    0.2700    0.2920
  band No.  band energies     occupation
    265       2.0304      1.00000
    266       2.0912      1.00000
    267       2.1120      1.00000
    268       2.1307      1.00000
    269       2.1856      1.00000
    270       2.2450      1.00000
    271       3.5674      0.00000
    272       3.7991      0.00000
    273       4.0905      0.00000
    274       4.1747      0.00000
    275       4.2541      0.00000
    276       4.3271      0.00000
 spin component 2
 k-point     1 :       0.2300    0.2700    0.2920
  band No.  band energies     occupation
    267       3.0276      1.00000
    268       3.0907      1.00000
    269       3.1014      1.00000
    270       3.1171      1.00000
    271       3.2013      1.00000
    272       3.2367      1.00000
    273       4.0817      0.00000
    274       4.1863      0.00000
    275       4.2909      0.00000
    276       4.3646      0.00000
    277       4.6610      0.00000
    278       4.7687      0.00000
```

The mean potential at the atoms differs from the perfect cell's so that −0.092 eV is added to each, and the perfect cell's highest filled level, 1.169 eV, is taken away. The shares are from VASP's projections on the atoms.

| Spin | Band | Level (eV) | Filling | Atoms spanned | Largest shares |
|---|---|---|---|---|---|
| up | 265 | 0.77 | 1.00 | 1.2 | Co39 92% |
| up | 266 | 0.83 | 1.00 | 1.9 | Co39 68%, Co42 27% |
| up | 267 | 0.85 | 1.00 | 2 | Co42 63%, Co39 31% |
| up | 268 | 0.87 | 1.00 | 1.3 | Co39 89%, Co42 6% |
| up | 269 | 0.92 | 1.00 | 1.2 | Co42 93% |
| up | 270 | 0.98 | 1.00 | 1.1 | Co42 94% |
| up | 271 | 2.31 | 0.00 | 1.2 | Co40 93% |
| down | 267 | 1.77 | 1.00 | 1.1 | Co39 95% |
| down | 268 | 1.83 | 1.00 | 1.5 | Co39 79%, Co42 15% |
| down | 269 | 1.84 | 1.00 | 1.5 | Co39 80%, Co42 16% |
| down | 270 | 1.86 | 1.00 | 1.9 | Co42 67%, Co39 29% |
| down | 271 | 1.94 | 1.00 | 1.2 | Co42 93% |
| down | 272 | 1.98 | 1.00 | 1.1 | Co42 94% |
| down | 273 | 2.82 | 0.00 | 11.8 | Co41 22%, Ga49 12%, Co38 8% |

An extra carrier sits on Co42, 6.6 Å away, so this state is a polaron at a distance from the defect, and a nearer ion might bind it more strongly.

VASP's potentials at the atoms were these, in eV.

```
       1 -36.0340       2 -96.7480       3 -96.8856       4 -97.2850       5 -96.4738
       6 -96.8081       7 -97.1231       8 -97.2967       9 -96.5017      10 -96.4757
      11 -96.6652      12 -97.4786      13 -97.4484      14 -96.5345      15 -97.2504
      16 -96.6893      17 -96.4306      18 -96.3684      19 -96.4758      20 -96.7332
      21 -96.7397      22 -96.7652      23 -96.4080      24 -96.6844      25 -96.2649
      26 -96.2072      27 -96.4345      28 -96.1069      29 -96.8301      30 -97.4037
      31 -97.4792      32 -96.5136      33 -97.2115      34 -96.4504      35 -96.3062
      36 -96.3982      37 -96.6254      38 -89.9032      39 -88.0270      40 -92.2041
      41 -89.9581      42 -87.9378      43 -91.9850      44 -72.3372      45 -73.8328
      46 -73.3874      47 -72.8549      48 -72.8646      49 -72.9870      50 -72.5194
      51 -72.7273      52 -72.7469      53 -72.3157      54 -73.8447      55 -72.1276
      56 -72.8673      57 -72.7265      58 -72.7756      59 -72.5262      60 -72.5930
      61 -72.5720
```

Co42, 6.6 Å away, lies 4.4 V from the far atoms' median, and its moment has gone from 2.73 to 1.95 μB, so it holds a carrier. So the alignment leaves out Cl17, Cl19, Cl22, Cl26, Cl36 and Co42. Co39, 4.8 Å away, lies 4.1 V from the far atoms' median, and its moment has gone from 2.73 to 1.95 μB, so it holds a carrier. So the alignment leaves out Cl14 and Cl18.

The point-charge model gives +0.154 eV for the images. Beyond 5.00 Å the 31 remaining far atoms' potentials differ from the model's by −0.013 V, with a scatter of 0.124 V. So E_corr = 0.154 − (−1)(−0.013) = +0.140 eV.

E_defect − E_perfect = −539.0525 − (−539.6392) = 0.587 eV.

With the second sampling of k the same atoms gave this.

```
   1 F= -.53906988E+03 E0= -.53906988E+03  d E =-.341196E-23  mag=    -2.0000
```

There the difference is −539.0699 − (−539.6419) = 0.572 eV. The error bar is √(0.015² + 0.124² + 0.006²), which is rounded to 0.13 eV.

Against the pure elements, with E_F = 0, E_f = 0.587 + (0.140) − (−3.397) + (−1)(1.166) = 2.96 ± 0.13 eV. It becomes 2.96 − (0.00) = 2.96 eV when fixed by the rival phases.

##### Its transition levels

Its lowest states cross where E_F = (0.60 − (−1.35))/1 = 1.96 eV, from +1 to 0 and E_F = (2.96 − (0.60))/1 = 2.36 eV, from 0 to −1.

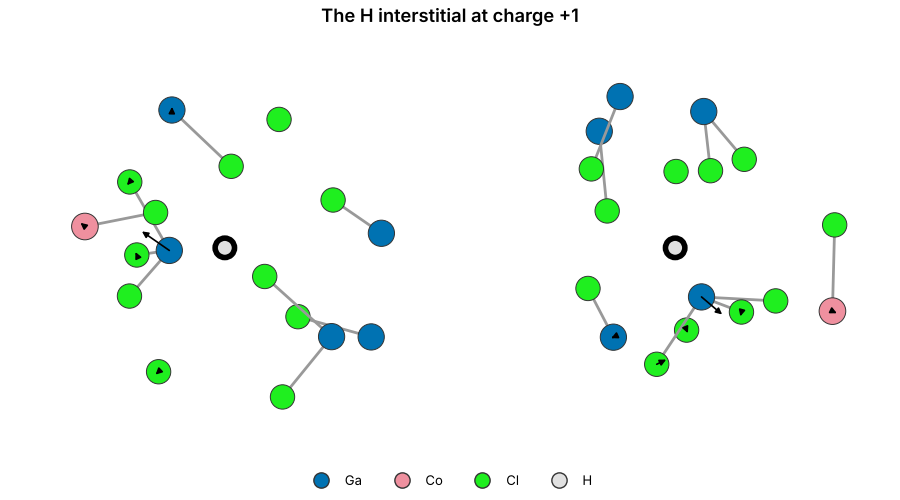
The relaxed atoms within 4.8 Å of the H interstitial at charge +1, in two views. The defect's own atom has a thick black ring. An arrow starts at an atom's new place and shows the move that brought it there, at true scale, where that is over 0.1 Å.

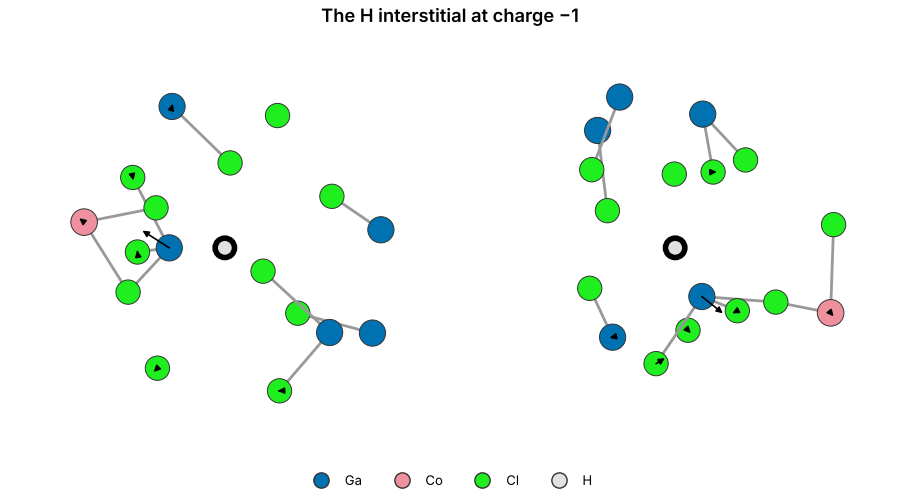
The relaxed atoms within 4.8 Å of the H interstitial at charge −1, in two views. The defect's own atom has a thick black ring. An arrow starts at an atom's new place and shows the move that brought it there, at true scale, where that is over 0.1 Å.

### All the dopants' energies

| Dopant | Charge | fixed by the rival phases (eV) | Error bar (eV) |
|---|---|---|---|
| Ti-on-Co substitute | +1 | −1.31 | 0.04 |
| Ti-on-Co substitute | 0 | 0.54 | 0.01 |
| Ti-on-Co substitute | −1 | 2.86 | 0.09 |
| S-on-Cl substitute | +1 | 0.60 | 0.17 |
| S-on-Cl substitute | 0 | 1.10 | 0.03 |
| S-on-Cl substitute | −1 | 2.22 | 0.07 |
| Mg-on-Ga substitute | +1 | 0.21 | 0.24 |
| Mg-on-Ga substitute | 0 | 1.43 | 0.01 |
| Mg-on-Ga substitute | −1 | 2.24 | 0.07 |
| Mg-on-Co substitute | +1 | −0.72 | 0.22 |
| Mg-on-Co substitute | 0 | 0.07 | 0.01 |
| Mg-on-Co substitute | −1 | 2.39 | 0.08 |
| H interstitial | +1 | −1.35 | 0.08 |
| H interstitial | 0 | 0.60 | 0.02 |
| H interstitial | −1 | 2.96 | 0.13 |

These are for a Fermi level at the valence band's top. A value that stays negative at the crystal's own Fermi level means that the dopant would alloy with it, or form a compound that wasn't counted.

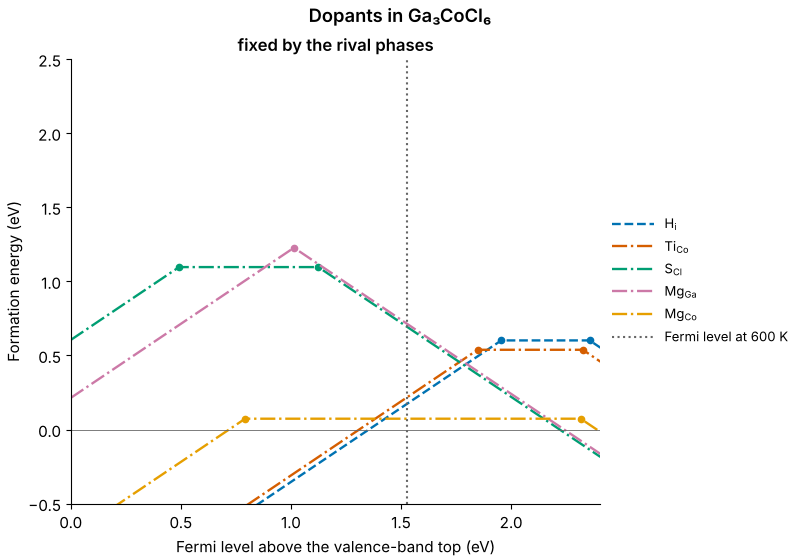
Each dopant's formation energy against the Fermi level, in the lowest of the charge states that gave an energy, at the chemical potentials that the rival phases calculated here fix. A line's slope is the charge, and a dot is a transition level. Each dopant is as rich as its element and the binaries that were calculated allow, and its subscript is the site that it takes, or i between the sites. The dotted line is the Fermi level at which the undoped crystal is neutral at 600 K. Lines above 2.5 eV or below −0.5 eV are cut off.

| Dopant | Transition levels (eV above the valence band's top) |
|---|---|
| Ti-on-Co substitute | (+1/0) at 1.85 ± 0.04; (0/−1) at 2.33 ± 0.09 (doubtful: partly filled orbitals at −1); at −1 an electron is mainly on a host Co |
| S-on-Cl substitute | (+1/0) at 0.49 ± 0.17; (0/−1) at 1.12 ± 0.07; at +1 a hole has its largest share, 49%, on a host Ga |
| Mg-on-Ga substitute | (+1/−1) at 1.01 ± 0.13; at +1 a hole is mainly on a host Co |
| Mg-on-Co substitute | (+1/0) at 0.79 ± 0.22; (0/−1) at 2.32 ± 0.08; at +1 a hole is mainly on a host Co |
| H interstitial | (+1/0) at 1.96 ± 0.07; (0/−1) at 2.36 ± 0.12; at 0 the electron is mainly on a host Co; at +1 it's bonded to no anion, so that charge may be the host's, and a proton started on one Cl gave no lower state |

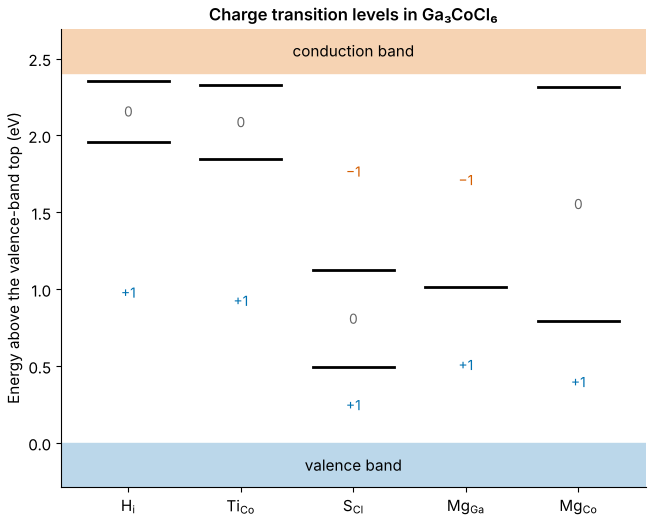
Each dopant's transition levels in the gap, as black bars, with the charge that it takes for a Fermi level between them. Only some charges were tried, so a level can be missing, most of all for a dear defect. One without a bar keeps one of those charges across the gap, and a range too narrow for a label has none.

### What doping would give

For each dopant the neutrality of the crystal was solved again, with 1.0×10¹⁸ of its atoms per cm³ put in whether or not they would dissolve. The native defects reach equilibrium with them at 600 K, and all are then frozen and cooled to 300 K. Where native defects are cheap they take up a dopant's charge, and the carriers stay near the undoped crystal's, which has under 1 holes and 1.3×10⁵ electrons per cm³ when fixed by the rival phases. Holes are taken to trap themselves, by 0.67 ± 0.05 eV, and those that have aren't counted as free. Electrons are taken to trap themselves, by 0.02 ± 0.06 eV, and those that have aren't counted as free. A dopant that binds its carrier less than the host alone does has probably missed a lower state, with that carrier on a host ion.

| Dopant | Condition | Fermi level at 600 K (eV) | Commonest native defect (cm⁻³) | Fermi level at 300 K (eV) | Free holes (cm⁻³) | Free electrons (cm⁻³) | Self-trapped carriers (cm⁻³) | The sought free carrier, middle 68% of 150 draws from the error bars |
|---|---|---|---|---|---|---|---|---|
| Ti-on-Co substitute | fixed by the rival phases | 1.53 | Ga vacancy, 2.4×10¹⁹ | 1.45 | under 1 | 1.3×10⁵ | 2.9×10⁸ | electrons, 4.8×10⁴ to 2.1×10⁹ |
| S-on-Cl substitute | fixed by the rival phases | 1.53 | Ga vacancy, 2.3×10¹⁹ | 1.45 | under 1 | 1.3×10⁵ | 3.1×10⁸ | holes, under 1 |
| Mg-on-Ga substitute | fixed by the rival phases | 1.53 | Ga vacancy, 2.3×10¹⁹ | 1.45 | under 1 | 1.3×10⁵ | 3.1×10⁸ | holes, under 1 |
| Mg-on-Co substitute | fixed by the rival phases | 1.53 | Ga vacancy, 2.4×10¹⁹ | 1.45 | under 1 | 1.3×10⁵ | 3.0×10⁸ | holes, under 1 |
| H interstitial | fixed by the rival phases | 1.53 | Ga vacancy, 2.4×10¹⁹ | 1.45 | under 1 | 1.3×10⁵ | 3.0×10⁸ | electrons, 3.1×10⁴ to 2.1×10⁹ |

### Limits

Each dopant was tried on one site, from one start for each charge, and all of hydrogen's charges started from its neutral structure, with +1 also started as a proton on the one anion nearest to that. One that would rather sit elsewhere, or pair with a native defect, could compensate itself, and that wasn't tested. The error bars leave out the cell's size and the functional.

## Bound pairs of defects in polymorph S48 of Ga₃CoCl₆

Defects of opposite charge attract, and two antisites that undo each other can sit side by side. So the cheapest neutral exchanges or pairs of vacancies were put in one cell and relaxed, the first on its chosen site and the second on the nearest site of its kind. A vacancy near its own interstitial wasn't tried. Such a pair may heal, but where it doesn't it can be much cheaper than the two apart. Such a cell is neutral, but its dipole still meets its images. That is taken away as for two point charges, of the size that the two have when apart, in the static permittivity, and half of it joins the error bar, taken at their nominal charges if those are larger.

The supercell of 60 atoms, the settings of VASP's r²SCAN+rVV10+U, the formation energy and the crystal's chemical potentials are those of the native point defects. There the perfect cell's energy was −539.6392 eV, and the band edges gave E_v = 1.166 eV and a gap of 2.41 eV.

The conduction bottom is a level of single Co ions, on which electrons trap themselves by 0.02 eV. So where a host Co holds a defect's carrier, a transition level no more than 0.1 eV deeper than that is that of the host's own electrons, which the defect hardly binds. Each charge's carriers may have ended on other ions, so such a level that skips a charge is no sign of a negative U.

### The Cl vacancy with the Ga vacancy

The two sites are 2.74 Å apart in the perfect crystal. VASP printed this energy after each step of the relaxation, in eV, and then these last iterations.

```
   1 F= -.51968094E+03 E0= -.51968094E+03  d E =-.429857E-22  mag=    -0.0000
   2 F= -.52027917E+03 E0= -.52027917E+03  d E =-.520279E+03  mag=    -0.0000
   3 F= -.52040947E+03 E0= -.52040947E+03  d E =-.520409E+03  mag=     0.0000
   4 F= -.52045423E+03 E0= -.52045423E+03  d E =-.520454E+03  mag=     0.0000
   5 F= -.52047110E+03 E0= -.52047110E+03  d E =-.520471E+03  mag=     0.0000
   6 F= -.52048141E+03 E0= -.52048141E+03  d E =-.520481E+03  mag=    -0.0000
   7 F= -.52048792E+03 E0= -.52048792E+03  d E =-.520488E+03  mag=     0.0000
   8 F= -.52049453E+03 E0= -.52049453E+03  d E =-.520495E+03  mag=     0.0000
   9 F= -.52049673E+03 E0= -.52049673E+03  d E =-.520497E+03  mag=     0.0000
  10 F= -.52049982E+03 E0= -.52049982E+03  d E =-.520500E+03  mag=     0.0000
  11 F= -.52049972E+03 E0= -.52049972E+03  d E =-.520500E+03  mag=     0.0000
  12 F= -.52049829E+03 E0= -.52049829E+03  d E =-.520498E+03  mag=     0.0000
  13 F= -.52050285E+03 E0= -.52050285E+03  d E =-.520503E+03  mag=     0.0000
  14 F= -.52046844E+03 E0= -.52046844E+03  d E =-.520468E+03  mag=    -0.0000
  15 F= -.52050621E+03 E0= -.52050621E+03  d E =-.520506E+03  mag=    -0.0000
  16 F= -.52049647E+03 E0= -.52049647E+03  d E =-.520496E+03  mag=    -0.0000
  17 F= -.52050830E+03 E0= -.52050830E+03  d E =-.520508E+03  mag=    -0.0000
  18 F= -.52049376E+03 E0= -.52049376E+03  d E =-.520494E+03  mag=     0.0000
  19 F= -.52050842E+03 E0= -.52050842E+03  d E =-.520508E+03  mag=     0.0000
  20 F= -.52050699E+03 E0= -.52050699E+03  d E =-.520507E+03  mag=     0.0000
   1 F= -.52050749E+03 E0= -.52050749E+03  d E =-.167351E-13  mag=     0.0000

       N       E                     dE             d eps       ncg     rms          rms(c)
DAV:   1    -0.520507491547E+03   -0.52051E+03   -0.55366E-05   672   0.294E-02    0.430E-02
DAV:   2    -0.520507489652E+03    0.18946E-05   -0.22972E-05   672   0.135E-02    0.391E-02
DAV:   3    -0.520507487205E+03    0.24474E-05   -0.56155E-06   672   0.622E-03
   1 F= -.52050749E+03 E0= -.52050749E+03  d E =-.167351E-13  mag=     0.0000

  free  energy   TOTEN  =      -520.50748720 eV
  energy  without entropy=     -520.50748720  energy(sigma->0) =     -520.50748720
```

With the other k-point the same atoms gave this.

```
   1 F= -.52049760E+03 E0= -.52049760E+03  d E =-.326290E-12  mag=     0.0000
```

Among the native defects, the two relaxed states gave these values.

| State | E_defect − E_perfect (eV) | Far atoms' constant (V) | E_corr (eV) | E_f against the pure elements, at E_F = 0 (eV) |
|---|---|---|---|---|
| Cl vacancy at +1 | 5.529 | 0.139 | 0.014 | 0.76 |
| Ga vacancy at −1 | 13.576 | 0.155 | 0.308 | 1.69 |

The pair's cell lies −520.5075 − (−539.6392) = 19.132 eV from the perfect one, and its largest force ended at 0.096 eV/Å. The relaxation and the second sampling of k took 115 min of wall time on 16 CPU cores. Far apart the two are cheapest at charges +1 and −1, where they cost (5.529) + (0.014) + (13.576) + (0.308) = 19.428 eV, counting each one's difference and its correction. Two such point charges attract by 0.504 eV among their images and by 0.485 eV alone, so +0.019 eV is added to the pair's cell. Their binding energy is 19.428 − (19.151) = 0.28 ± 0.10 eV, where a positive value means that they attract. The error bar covers the k-points, the corrections and the three relaxations, and leaves out strain between images and the functional. With the removed atoms returned to their reservoirs, the pair costs 0.65 eV when fixed by the rival phases.

### The Co-on-Ga antisite with the Ga-on-Co antisite

The two sites are 4.01 Å apart in the perfect crystal. VASP printed this energy after each step of the relaxation, in eV, and then these last iterations.

```
   1 F= -.53663454E+03 E0= -.53663454E+03  d E =-.273665E-06  mag=     0.0499
   2 F= -.53715136E+03 E0= -.53715136E+03  d E =-.537151E+03  mag=    -0.0062
   3 F= -.53737592E+03 E0= -.53737592E+03  d E =-.537376E+03  mag=     0.0003
   4 F= -.53708338E+03 E0= -.53708338E+03  d E =-.537083E+03  mag=     0.0003
   5 F= -.53725563E+03 E0= -.53725563E+03  d E =-.537256E+03  mag=     0.0002
   6 F= -.53734369E+03 E0= -.53734369E+03  d E =-.537344E+03  mag=     0.0006
   7 F= -.53745752E+03 E0= -.53745752E+03  d E =-.537458E+03  mag=     0.0001
   8 F= -.53745636E+03 E0= -.53745636E+03  d E =-.537456E+03  mag=    -0.0001
   9 F= -.53748259E+03 E0= -.53748259E+03  d E =-.537483E+03  mag=    -0.0000
  10 F= -.53752961E+03 E0= -.53752961E+03  d E =-.537530E+03  mag=     0.0000
  11 F= -.53754197E+03 E0= -.53754197E+03  d E =-.537542E+03  mag=     0.0000
  12 F= -.53756767E+03 E0= -.53756767E+03  d E =-.537568E+03  mag=     0.0000
  13 F= -.53757090E+03 E0= -.53757090E+03  d E =-.537571E+03  mag=     0.0000
  14 F= -.53759297E+03 E0= -.53759297E+03  d E =-.537593E+03  mag=    -0.0000
  15 F= -.53757321E+03 E0= -.53757321E+03  d E =-.537573E+03  mag=     0.0000
  16 F= -.53755101E+03 E0= -.53755101E+03  d E =-.537551E+03  mag=    -0.0000
  17 F= -.53757580E+03 E0= -.53757580E+03  d E =-.537576E+03  mag=     0.0000
  18 F= -.53754354E+03 E0= -.53754354E+03  d E =-.537544E+03  mag=     0.0000
  19 F= -.53754864E+03 E0= -.53754864E+03  d E =-.537549E+03  mag=     0.0000
   1 F= -.53761312E+03 E0= -.53761312E+03  d E =-.144533E-14  mag=     0.0020

       N       E                     dE             d eps       ncg     rms          rms(c)
...
DAV:  24    -0.537610522190E+03   -0.52830E-03   -0.14743E-03   880   0.735E-02    0.738E-02
DAV:  25    -0.537611265630E+03   -0.74344E-03   -0.41710E-03  1256   0.182E-01    0.531E-02
DAV:  26    -0.537611931477E+03   -0.66585E-03   -0.39325E-03  1288   0.144E-01    0.535E-02
DAV:  27    -0.537612534514E+03   -0.60304E-03   -0.38276E-03  1192   0.120E-01    0.492E-02
DAV:  28    -0.537613042447E+03   -0.50793E-03   -0.33326E-03  1168   0.103E-01    0.589E-02
DAV:  29    -0.537613115554E+03   -0.73108E-04   -0.31379E-04   992   0.448E-02
   1 F= -.53761312E+03 E0= -.53761312E+03  d E =-.144533E-14  mag=     0.0020

  free  energy   TOTEN  =      -537.61311555 eV
  energy  without entropy=     -537.61311555  energy(sigma->0) =     -537.61311555
```

With the other k-point the same atoms gave this.

```
   1 F= -.53762483E+03 E0= -.53762483E+03  d E =-.350450E-13  mag=    -0.0000
```

Among the native defects, the two relaxed states gave these values.

| State | E_defect − E_perfect (eV) | Far atoms' constant (V) | E_corr (eV) | E_f against the pure elements, at E_F = 0 (eV) |
|---|---|---|---|---|
| Co-on-Ga antisite at 0 | 0.171 | 0.000 | 0.000 | 0.39 |
| Ga-on-Co antisite at 0 | 1.729 | 0.000 | 0.000 | 1.51 |

The pair's cell lies −537.6131 − (−539.6392) = 2.026 eV from the perfect one, and its largest force ended at 0.071 eV/Å. The relaxation and the second sampling of k took 153 min of wall time on 16 CPU cores. Far apart the two are cheapest at charges 0 and 0, where they cost (0.171) + (0.000) + (1.729) + (0.000) = 1.900 eV, counting each one's difference and its correction. Their binding energy is 1.900 − (2.026) = −0.13 ± 0.03 eV, where a positive value means that they attract. The error bar covers the k-points, the corrections and the three relaxations, and leaves out strain between images and the functional. An exchange adds and removes nothing, so the pair costs 2.03 eV under any conditions.

At the undoped crystal's Fermi level at 600 K a lone defect can take another charge. In their lowest charges there, the two cost 0.93 eV when fixed by the rival phases, so against those the neutral pair is bound by −1.10 eV, to within 0.29 by the three cells' error bars and the Fermi level's. A charged pair wasn't tried, and could bind more.

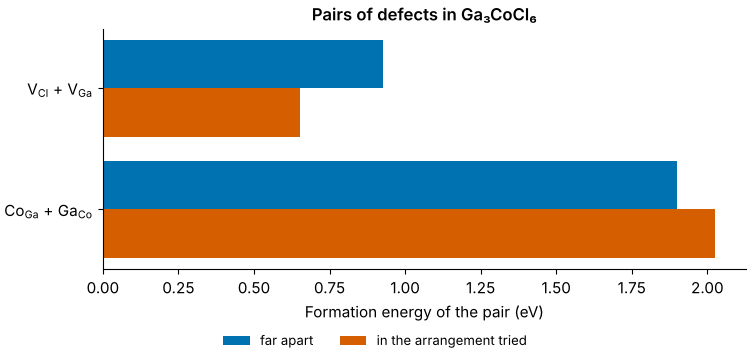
Each neutral pair's formation energy with its two defects far apart, and with the second on the nearest site of its kind to the first one's chosen site, which needn't be the closest pair in the crystal. The difference is their binding energy. A subscript is the site.

One arrangement of each pair was tried: the first defect on its chosen site, and the second on the nearest to that, which needn't be its own best. Another may bind more strongly. Its spins weren't searched, and needn't have ended as in the lone defects.

## Optical transitions of the defects in polymorph S48 of Ga₃CoCl₆

Light moves an electron faster than the atoms can follow. So a defect absorbs at its level's distance from a band plus the energy by which its new charge then relaxes, and emits at that distance less the relaxation of its old one. Each of those relaxation energies needs one charge calculated with the atoms where the other charge had left them.

The supercell of 60 atoms, the settings of VASP's r²SCAN+rVV10+U, the formation energy and the crystal's chemical potentials are those of the native point defects. There the perfect cell's energy was −539.6392 eV, and the band edges gave E_v = 1.166 eV and a gap of 2.41 eV.

The conduction bottom is a level of single Co ions, on which electrons trap themselves by 0.02 eV. So where a host Co holds a defect's carrier, a transition level no more than 0.1 eV deeper than that is that of the host's own electrons, which the defect hardly binds. Each charge's carriers may have ended on other ions, so such a level that skips a charge is no sign of a negative U.

In such a cell the atoms screen the old charge q′, and only the electrons screen the new one, q. A unit charge's images cost 0.4603 eV with the electronic permittivity (as DFT gave it for the dielectric response, with principal values of 3.70, 3.81 and 4.03) and 0.1536 eV with the static one, so the relaxed atoms hold a charge p = −q′(1 − 0.1536/0.4603). After Gake, Kumagai, Freysoldt and Oba, the correction is then the old charge's own, less 0.4603(q′ + p)², plus 0.4603(q + p)², less (q + p)C + (q − q′)C′. C is the constant by which the sudden change of potential at the far atoms differs from a point charge's, and C′ is the old charge's such constant, from its table. That point charge is put on the atom with the largest share of the orbital, if that is over a quarter, and otherwise on the defect. A transition's error bar has those two constants' scatter and the two states' change with k. Levels in the gap were taken with common defects first. The list needn't be complete, and some of its defects may be rare.

### The Ga vacancy (0/−1)

Among the native defects, the two relaxed states gave these values.

| State | E_defect − E_perfect (eV) | Far atoms' constant (V) | E_corr (eV) | E_f against the pure elements, at E_F = 0 (eV) |
|---|---|---|---|---|
| Ga vacancy at 0 | 11.870 | 0.000 | 0.000 | 0.84 |
| Ga vacancy at −1 | 13.576 | 0.155 | 0.308 | 1.69 |

At charge 0, with the atoms of charge −1, VASP ended with these iterations and levels, in eV.

```
       N       E                     dE             d eps       ncg     rms          rms(c)
...
DAV:  41    -0.527009370729E+03   -0.13913E-02   -0.15256E-03  1648   0.162E-01    0.114E-01
DAV:  42    -0.527009889376E+03   -0.51865E-03   -0.22520E-04   912   0.742E-02    0.102E-01
DAV:  43    -0.527010827629E+03   -0.93825E-03   -0.11748E-04   768   0.120E-01    0.859E-02
DAV:  44    -0.527012557433E+03   -0.17298E-02   -0.17470E-03  1456   0.267E-01    0.866E-02
DAV:  45    -0.527013229848E+03   -0.67242E-03   -0.71377E-04  1216   0.941E-02    0.787E-02
DAV:  46    -0.527013289440E+03   -0.59592E-04   -0.11567E-04   728   0.359E-02
   1 F= -.52701329E+03 E0= -.52700839E+03  d E =-.979783E-02  mag=     0.9952

  free  energy   TOTEN  =      -527.01328944 eV
  energy  without entropy=     -527.00349161  energy(sigma->0) =     -527.00839052

 spin component 1
 k-point     1 :       0.2300    0.2700    0.2920
  band No.  band energies     occupation
    259       0.4814      1.00000
    260       0.5435      1.00000
    261       0.6051      1.00000
    262       0.6367      1.00000
    263       0.6567      1.00000
    264       0.7545      1.00000
    265       3.5458      0.00000
    266       3.6094      0.00000
    267       3.9670      0.00000
    268       4.0184      0.00000
    269       4.1183      0.00000
    270       4.1831      0.00000
 spin component 2
 k-point     1 :       0.2300    0.2700    0.2920
  band No.  band energies     occupation
    258       0.4947      1.00000
    259       0.5570      1.00000
    260       0.6093      1.00000
    261       0.6987      1.00000
    262       0.7387      1.00000
    263       0.8926      0.70244
    264       0.9076      0.29756
    265       3.4173      0.00000
    266       3.4911      0.00000
    267       3.8732      0.00000
    268       3.9536      0.00000
    269       4.0341      0.00000
```

This single point took 6 min of wall time on 16 CPU cores. Its potentials at the atoms were these, and are compared with those of the old charge's relaxed cell. Its atoms are Cl 1 to 36, Co 37 to 42 and Ga 43 to 59.

```
       1 -96.7914       2 -96.8862       3 -96.9321       4 -96.3523       5 -96.8057
       6 -96.6234       7 -96.6936       8 -96.5815       9 -96.0721      10 -96.3994
      11 -97.3817      12 -97.6927      13 -96.8047      14 -97.3972      15 -96.5938
      16 -96.6714      17 -96.6021      18 -96.8761      19 -96.9728      20 -96.8386
      21 -97.0568      22 -96.7236      23 -96.8175      24 -96.8504      25 -96.8018
      26 -96.6410      27 -96.4311      28 -96.9387      29 -97.5568      30 -97.5904
      31 -96.9105      32 -97.5389      33 -96.6984      34 -96.7290      35 -96.7416
      36 -96.7915      37 -90.1055      38 -92.3797      39 -92.1961      40 -90.1358
      41 -92.4498      42 -92.2489      43 -73.7695      44 -72.7680      45 -73.1423
      46 -72.9287      47 -72.9557      48 -72.7376      49 -72.7804      50 -72.7473
      51 -72.5998      52 -74.0139      53 -73.0772      54 -73.1110      55 -72.8773
      56 -73.0201      57 -72.8112      58 -72.8757      59 -72.8874
```

Here p = 0.666, and C = 0.136 V with a scatter of 0.123 V, so the correction is 0.308 − 0.4603 × (−0.334)² + 0.4603 × (0.666)² − (0.666)(0.136) − (+1)(0.155) = +0.216 eV. Charge 0 then relaxes by (−527.0084 + (0.216)) − (−527.7695 + (0.000)) = 0.98 eV. At these atoms the hole is spread widely enough to count as a band's, so the defect's own relaxation energy may be larger than this.

At charge −1, with the atoms of charge 0, VASP ended with these iterations and levels, in eV.

```
       N       E                     dE             d eps       ncg     rms          rms(c)
...
DAV:  51    -0.524887471447E+03   -0.38002E-03   -0.22850E-04   976   0.835E-02    0.539E-02
DAV:  52    -0.524887781371E+03   -0.30992E-03   -0.74632E-05   832   0.979E-02    0.476E-02
DAV:  53    -0.524888118745E+03   -0.33737E-03   -0.51840E-04  1216   0.116E-01    0.424E-02
DAV:  54    -0.524888354364E+03   -0.23562E-03   -0.24731E-04  1008   0.831E-02    0.379E-02
DAV:  55    -0.524888472751E+03   -0.11839E-03   -0.16519E-04   872   0.373E-02    0.350E-02
DAV:  56    -0.524888537500E+03   -0.64750E-04   -0.29069E-05   736   0.234E-02
   1 F= -.52488854E+03 E0= -.52488854E+03  d E =-.285643E-16  mag=    -0.0000

  free  energy   TOTEN  =      -524.88853750 eV
  energy  without entropy=     -524.88853750  energy(sigma->0) =     -524.88853750

 spin component 1
 k-point     1 :       0.2300    0.2700    0.2920
  band No.  band energies     occupation
    259       0.5311      1.00000
    260       0.5886      1.00000
    261       0.6449      1.00000
    262       0.7355      1.00000
    263       0.7727      1.00000
    264       3.0882      1.00000
    265       3.4324      0.00000
    266       3.6131      0.00000
    267       3.8632      0.00000
    268       3.9838      0.00000
    269       4.0123      0.00000
    270       4.0805      0.00000
 spin component 2
 k-point     1 :       0.2300    0.2700    0.2920
  band No.  band energies     occupation
    259       0.5351      1.00000
    260       0.6160      1.00000
    261       0.6654      1.00000
    262       0.7693      1.00000
    263       0.8151      1.00000
    264       3.0558      1.00000
    265       3.3733      0.00000
    266       3.5472      0.00000
    267       3.8371      0.00000
    268       3.8897      0.00000
    269       3.9470      0.00000
    270       4.0386      0.00000
```

This single point took 8 min of wall time on 16 CPU cores. Its potentials at the atoms were these, and are compared with those of the old charge's relaxed cell. Its atoms are Cl 1 to 36, Co 37 to 42 and Ga 43 to 59.

```
       1 -97.0116       2 -96.9302       3 -96.8222       4 -95.7369       5 -96.8943
       6 -96.5818       7 -96.7622       8 -96.8127       9 -96.1586      10 -96.4413
      11 -97.3245      12 -97.8735      13 -96.8183      14 -97.4939      15 -96.7493
      16 -96.5621      17 -96.8266      18 -96.9615      19 -96.5768      20 -96.8761
      21 -96.9778      22 -96.7791      23 -96.9183      24 -96.3987      25 -96.2462
      26 -96.6160      27 -96.6683      28 -97.0651      29 -97.7412      30 -97.5183
      31 -97.0334      32 -97.6158      33 -96.6790      34 -97.0110      35 -96.7612
      36 -96.9887      37 -90.2414      38 -92.4549      39 -92.3607      40 -90.0205
      41 -92.2988      42 -91.7849      43 -73.8144      44 -72.5530      45 -73.2880
      46 -72.8863      47 -72.6137      48 -72.9511      49 -72.7808      50 -72.8598
      51 -72.6622      52 -74.1811      53 -71.1835      54 -73.0757      55 -73.0238
      56 -73.0973      57 -72.7579      58 -73.0328      59 -72.7255
```

Here p = 0.000, and C = −0.021 V with a scatter of 0.080 V, so the correction is 0.000 − 0.4603 × (0.000)² + 0.4603 × (−1.000)² − (−1.000)(−0.021) − (−1)(0.000) = +0.439 eV. Charge −1 then relaxes by (−524.8885 + (0.439)) − (−526.0631 + (0.308)) = 1.31 eV.

The level is the difference of the two formation energies, 1.69 − (0.84) = 0.85 eV above the valence band. At charge 0 the hole has its largest share, 49%, on a host Ga 4.0 Å away. Charge 0 is never the lowest, so it is metastable. A carrier spread out at the other charge's atoms, so the marked energies may be only bounds, with no band shape.

| The carrier comes from or goes to the | Zero-phonon line (eV) | Absorption (eV) | Emission (eV) | Width at 300 K (eV) |
|---|---|---|---|---|
| conduction band | 2.41 − 0.85 = 1.56 | 1.56 + 0.98 = 2.53 ± 0.15 or more | 1.56 − 1.31 = 0.25 ± 0.13 |  |
| valence band | 0.85 | 0.85 + 1.31 = 2.15 ± 0.13 | 0.85 − 0.98 = −0.13 ± 0.15 or less (so next to no light) |  |

### The Ga vacancy (+1/0)

Among the native defects, the two relaxed states gave these values.

| State | E_defect − E_perfect (eV) | Far atoms' constant (V) | E_corr (eV) | E_f against the pure elements, at E_F = 0 (eV) |
|---|---|---|---|---|
| Ga vacancy at +1 | 8.996 | 0.350 | −0.196 | −1.07 |
| Ga vacancy at 0 | 11.870 | 0.000 | 0.000 | 0.84 |

At charge +1, with the atoms of charge 0, VASP ended with these iterations and levels, in eV.

```
       N       E                     dE             d eps       ncg     rms          rms(c)
...
DAV:  49    -0.528905828337E+03   -0.66814E-03   -0.17096E-02  1208   0.102E-01    0.408E-01
DAV:  50    -0.528903706918E+03    0.21214E-02   -0.86691E-03  1352   0.306E-01    0.345E-01
DAV:  51    -0.528904259689E+03   -0.55277E-03   -0.41587E-03  1488   0.282E-01    0.448E-01
DAV:  52    -0.528903779014E+03    0.48067E-03   -0.20154E-03  1624   0.126E-01    0.511E-01
DAV:  53    -0.528903224821E+03    0.55419E-03   -0.26520E-04  1056   0.553E-02    0.514E-01
DAV:  54    -0.528903136862E+03    0.87959E-04   -0.17432E-04   760   0.339E-02
   1 F= -.52890314E+03 E0= -.52890132E+03  d E =-.362767E-02  mag=    -0.0000

  free  energy   TOTEN  =      -528.90313686 eV
  energy  without entropy=     -528.89950919  energy(sigma->0) =     -528.90132303

 spin component 1
 k-point     1 :       0.2300    0.2700    0.2920
  band No.  band energies     occupation
    258       0.5455      1.00000
    259       0.6143      1.00000
    260       0.6559      1.00000
    261       0.7851      1.00000
    262       0.8614      1.00000
    263       1.0040      0.93403
    264       1.0466      0.06597
    265       3.2753      0.00000
    266       3.6931      0.00000
    267       3.7763      0.00000
    268       3.9097      0.00000
    269       4.0888      0.00000
 spin component 2
 k-point     1 :       0.2300    0.2700    0.2920
  band No.  band energies     occupation
    258       0.5393      1.00000
    259       0.6002      1.00000
    260       0.6565      1.00000
    261       0.7192      1.00000
    262       0.8659      1.00000
    263       0.9145      1.00000
    264       1.7043      0.00000
    265       3.4012      0.00000
    266       3.5746      0.00000
    267       3.6854      0.00000
    268       3.8556      0.00000
    269       4.0755      0.00000
```

This single point took 15 min of wall time on 16 CPU cores. Its potentials at the atoms were these, and are compared with those of the old charge's relaxed cell. Its atoms are Cl 1 to 36, Co 37 to 42 and Ga 43 to 59.

```
       1 -96.7314       2 -96.8090       3 -96.9660       4 -97.1698       5 -96.7908
       6 -96.5547       7 -96.6120       8 -96.4329       9 -96.0234      10 -96.4243
      11 -97.4483      12 -97.4911      13 -96.8051      14 -97.4289      15 -96.4035
      16 -96.7554      17 -96.4963      18 -96.8216      19 -97.8025      20 -96.9143
      21 -96.9072      22 -96.5437      23 -96.8738      24 -97.8519      25 -97.7208
      26 -96.7022      27 -96.3363      28 -96.7206      29 -97.3408      30 -97.6238
      31 -96.7721      32 -97.3429      33 -97.0511      34 -96.6294      35 -96.7455
      36 -96.7441      37 -89.9409      38 -92.2659      39 -92.1204      40 -90.2213
      41 -92.5621      42 -92.5014      43 -73.7883      44 -72.7627      45 -72.9365
      46 -72.8785      47 -73.1386      48 -72.5632      49 -72.7181      50 -72.5864
      51 -72.3400      52 -73.7779      53 -74.5858      54 -73.1209      55 -72.7998
      56 -72.8309      57 -72.8224      58 -72.7124      59 -73.2030
```

Here p = 0.000, and C = 0.113 V with a scatter of 0.143 V, so the correction is 0.000 − 0.4603 × (0.000)² + 0.4603 × (1.000)² − (1.000)(0.113) − (+1)(0.000) = +0.347 eV. Charge +1 then relaxes by (−528.9013 + (0.347)) − (−530.6432 + (−0.196)) = 2.29 eV. At these atoms the hole is spread widely enough to count as a band's, so the defect's own relaxation energy may be larger than this.

At charge 0, with the atoms of charge +1, VASP ended with these iterations and levels, in eV.

```
       N       E                     dE             d eps       ncg     rms          rms(c)
DAV:   1    -0.527473501270E+03   -0.52747E+03   -0.10538E-02  1160   0.322E-01    0.812E+00
DAV:   2    -0.527443593524E+03    0.29908E-01   -0.19609E-02  1128   0.574E-01    0.886E-01
DAV:   3    -0.527460758625E+03   -0.17165E-01   -0.24549E-02  1040   0.370E-01    0.236E+00
DAV:   4    -0.527457047962E+03    0.37107E-02   -0.22948E-03   856   0.194E-01    0.121E+00
DAV:   5    -0.527457357209E+03   -0.30925E-03   -0.67071E-04   736   0.108E-01
   1 F= -.52745736E+03 E0= -.52745305E+03  d E =-.861896E-02  mag=    -1.0000

  free  energy   TOTEN  =      -527.45735721 eV
  energy  without entropy=     -527.44873825  energy(sigma->0) =     -527.45304773

 spin component 1
 k-point     1 :       0.2300    0.2700    0.2920
  band No.  band energies     occupation
    258       0.8362      1.00000
    259       0.9064      1.00000
    260       1.2200      1.00000
    261       1.3967      1.00000
    262       1.4842      1.00000
    263       1.6830      1.00000
    264       3.3973      0.00000
    265       3.5496      0.00000
    266       3.8352      0.00000
    267       3.9318      0.00000
    268       4.0162      0.00000
    269       4.0575      0.00000
 spin component 2
 k-point     1 :       0.2300    0.2700    0.2920
  band No.  band energies     occupation
    259       0.5640      1.00000
    260       0.7064      1.00000
    261       0.8817      1.00000
    262       2.4549      1.00000
    263       2.5537      1.00000
    264       3.2426      0.76854
    265       3.2633      0.23146
    266       3.8251      0.00000
    267       3.9421      0.00000
    268       4.0656      0.00000
    269       4.1108      0.00000
    270       4.3635      0.00000
```

This single point took 55 min of wall time on 16 CPU cores. Its potentials at the atoms were these, and are compared with those of the old charge's relaxed cell. Its atoms are Cl 1 to 36, Co 37 to 42 and Ga 43 to 59.

```
       1 -96.9219       2 -96.8793       3 -97.2770       4 -96.6303       5 -96.8402
       6 -96.5053       7 -96.4607       8 -96.6375       9 -96.1924      10 -96.5172
      11 -97.7476      12 -97.6724      13 -96.8483      14 -97.1920      15 -96.6636
      16 -96.3874      17 -96.6484      18 -96.4891      19 -96.8664      20 -97.0781
      21 -96.9997      22 -96.7357      23 -97.0014      24 -97.4336      25 -97.3123
      26 -96.8267      27 -96.6471      28 -96.8382      29 -97.7031      30 -97.6422
      31 -96.5278      32 -97.5447      33 -96.8463      34 -96.8642      35 -96.3914
      36 -96.9181      37 -90.1524      38 -91.5298      39 -92.2569      40 -90.2868
      41 -88.8138      42 -92.3630      43 -73.8569      44 -72.3456      45 -73.0205
      46 -72.9194      47 -73.3400      48 -72.7528      49 -72.9329      50 -72.7499
      51 -72.6986      52 -74.0226      53 -73.7870      54 -73.1323      55 -73.0516
      56 -73.1406      57 -72.7843      58 -72.8580      59 -72.9357
```

Here p = −0.666, and C = −0.284 V with a scatter of 0.697 V, so the correction is −0.196 − 0.4603 × (0.334)² + 0.4603 × (−0.666)² − (−0.666)(−0.284) − (−1)(0.350) = +0.117 eV. Charge 0 then relaxes by (−527.4530 + (0.117)) − (−527.7695 + (0.000)) = 0.43 eV.

The level is the difference of the two formation energies, 0.84 − (−1.07) = 1.90 eV above the valence band. At charge 0 the hole has its largest share, 49%, on a host Ga 4.0 Å away. A sudden run had partly filled orbitals, so its energies are doubtful, and there is no band shape. Charge 0 is never the lowest, so it is metastable. No band shape: the two structures differ by up to 1.7 Å, by a rebuilding or a change of site, so absorption and emission needn't belong to one cycle. A carrier spread out at the other charge's atoms, so the marked energies may be only bounds, with no band shape.

| The carrier comes from or goes to the | Zero-phonon line (eV) | Absorption (eV) | Emission (eV) | Width at 300 K (eV) |
|---|---|---|---|---|
| conduction band | 2.41 − 1.90 = 0.50 | 0.50 + 2.29 = 2.79 ± 0.19 or more | 0.50 − 0.43 = 0.07 ± 0.60 |  |
| valence band | 1.90 | 1.90 + 0.43 = 2.34 ± 0.60 | 1.90 − 2.29 = −0.38 ± 0.19 or less (so no light) |  |

### The Ga-on-Co antisite (−1/−2)

Among the native defects, the two relaxed states gave these values.

| State | E_defect − E_perfect (eV) | Far atoms' constant (V) | E_corr (eV) | E_f against the pure elements, at E_F = 0 (eV) |
|---|---|---|---|---|
| Ga-on-Co antisite at −1 | 5.183 | −0.056 | 0.098 | 3.89 |
| Ga-on-Co antisite at −2 | 7.839 | −0.059 | 0.496 | 5.78 |

At charge −1, with the atoms of charge −2, VASP ended with these iterations and levels, in eV.

```
       N       E                     dE             d eps       ncg     rms          rms(c)
DAV:   1    -0.533974685903E+03   -0.53397E+03   -0.12113E-02   928   0.185E-01    0.710E-01
DAV:   2    -0.533973843066E+03    0.84284E-03   -0.11523E-03   736   0.669E-02    0.539E-01
DAV:   3    -0.533973770186E+03    0.72880E-04   -0.32381E-04   704   0.465E-02
   1 F= -.53397377E+03 E0= -.53397319E+03  d E =-.116227E-02  mag=     1.0000

  free  energy   TOTEN  =      -533.97377019 eV
  energy  without entropy=     -533.97260792  energy(sigma->0) =     -533.97318905

 spin component 1
 k-point     1 :       0.2300    0.2700    0.2920
  band No.  band energies     occupation
    268       0.8826      1.00000
    269       0.9249      1.00000
    270       1.0638      1.00000
    271       1.1171      1.00000
    272       1.3924      1.00000
    273       1.9772      0.98350
    274       2.0375      0.01650
    275       3.7073      0.00000
    276       4.1623      0.00000
    277       4.2222      0.00000
    278       4.3358      0.00000
    279       4.3946      0.00000
 spin component 2
 k-point     1 :       0.2300    0.2700    0.2920
  band No.  band energies     occupation
    267       0.8921      1.00000
    268       0.9341      1.00000
    269       1.0891      1.00000
    270       1.1230      1.00000
    271       1.3905      1.00000
    272       1.9022      1.00000
    273       3.6999      0.00000
    274       3.9422      0.00000
    275       4.1451      0.00000
    276       4.2647      0.00000
    277       4.3162      0.00000
    278       4.3758      0.00000
```

This single point took 90 min of wall time on 16 CPU cores. Its potentials at the atoms were these, and are compared with those of the old charge's relaxed cell. Its atoms are Cl 1 to 36, Co 37 to 41 and Ga 42 to 60.

```
       1 -96.3852       2 -96.2923       3 -96.7549       4 -96.3546       5 -96.2078
       6 -95.9775       7 -96.0251       8 -96.3431       9 -96.3481      10 -96.8642
      11 -97.4070      12 -97.4067      13 -96.6241      14 -97.4179      15 -95.9445
      16 -96.7835      17 -96.6507      18 -97.1104      19 -96.5954      20 -96.7053
      21 -97.0379      22 -96.3655      23 -96.6399      24 -96.2992      25 -96.7266
      26 -96.5376      27 -96.3262      28 -96.5911      29 -97.3079      30 -97.5520
      31 -96.9950      32 -97.4208      33 -96.4378      34 -96.5128      35 -97.1287
      36 -96.7553      37 -89.8415      38 -92.1391      39 -89.8450      40 -91.7467
      41 -92.0808      42 -71.6971      43 -72.3214      44 -73.9106      45 -71.9188
      46 -72.9174      47 -72.4969      48 -72.7412      49 -72.5921      50 -72.6678
      51 -72.3365      52 -72.3376      53 -73.7862      54 -72.3174      55 -72.9317
      56 -72.7149      57 -72.7658      58 -72.7106      59 -72.7782      60 -72.4975
```

Here p = 1.333, and C = 0.067 V with a scatter of 0.063 V, so the correction is 0.496 − 0.4603 × (−0.667)² + 0.4603 × (0.333)² − (0.333)(0.067) − (+1)(−0.059) = +0.379 eV. Charge −1 then relaxes by (−533.9732 + (0.379)) − (−534.4565 + (0.098)) = 0.76 eV.

At charge −2, with the atoms of charge −1, VASP ended with these iterations and levels, in eV.

```
       N       E                     dE             d eps       ncg     rms          rms(c)
...
DAV:  39    -0.531046107245E+03   -0.12786E-03   -0.84102E-05   840   0.379E-02    0.318E-02
DAV:  40    -0.531046243851E+03   -0.13661E-03   -0.83001E-05   808   0.364E-02    0.287E-02
DAV:  41    -0.531046374754E+03   -0.13090E-03   -0.84255E-05   808   0.396E-02    0.265E-02
DAV:  42    -0.531046531602E+03   -0.15685E-03   -0.13846E-04   896   0.560E-02    0.244E-02
DAV:  43    -0.531046672665E+03   -0.14106E-03   -0.24982E-04   960   0.533E-02    0.217E-02
DAV:  44    -0.531046753932E+03   -0.81268E-04   -0.11112E-04   904   0.341E-02
   1 F= -.53104675E+03 E0= -.53104675E+03  d E =-.278407E-14  mag=     2.0000

  free  energy   TOTEN  =      -531.04675393 eV
  energy  without entropy=     -531.04675393  energy(sigma->0) =     -531.04675393

 spin component 1
 k-point     1 :       0.2300    0.2700    0.2920
  band No.  band energies     occupation
    269       1.7739      1.00000
    270       1.8339      1.00000
    271       1.9351      1.00000
    272       2.0249      1.00000
    273       2.0751      1.00000
    274       3.2385      1.00000
    275       3.6398      0.00000
    276       4.1814      0.00000
    277       4.2001      0.00000
    278       4.3068      0.00000
    279       4.3573      0.00000
    280       4.3896      0.00000
 spin component 2
 k-point     1 :       0.2300    0.2700    0.2920
  band No.  band energies     occupation
    267       2.8146      1.00000
    268       2.8882      1.00000
    269       2.9288      1.00000
    270       3.0055      1.00000
    271       3.0445      1.00000
    272       3.4099      1.00000
    273       3.8920      0.00000
    274       4.1815      0.00000
    275       4.2262      0.00000
    276       4.3556      0.00000
    277       4.3959      0.00000
    278       4.6602      0.00000
```

This single point took 14 min of wall time on 16 CPU cores. Its potentials at the atoms were these, and are compared with those of the old charge's relaxed cell. Its atoms are Cl 1 to 36, Co 37 to 41 and Ga 42 to 60.

```
       1 -96.5387       2 -96.6552       3 -96.4982       4 -96.4658       5 -96.5278
       6 -96.3220       7 -96.1076       8 -96.4958       9 -96.3866      10 -96.9351
      11 -97.5368      12 -97.5276      13 -96.3744      14 -97.4565      15 -96.3587
      16 -96.6167      17 -96.2136      18 -96.6217      19 -96.8057      20 -96.8360
      21 -96.9345      22 -96.5624      23 -96.8253      24 -96.4162      25 -96.3942
      26 -96.6199      27 -96.2684      28 -96.8444      29 -97.4784      30 -97.6832
      31 -96.6525      32 -97.4203      33 -96.6219      34 -96.1622      35 -96.5755
      36 -96.3773      37 -89.9078      38 -88.4266      39 -89.9154      40 -88.1126
      41 -92.1196      42 -72.0606      43 -72.3249      44 -74.0366      45 -72.2345
      46 -72.9279      47 -72.7310      48 -72.7826      49 -72.5028      50 -72.6746
      51 -72.5324      52 -72.5099      53 -73.9601      54 -72.2610      55 -72.9166
      56 -72.8306      57 -72.8561      58 -72.6684      59 -72.7037      60 -72.6379
```

Here p = 0.666, and C = −0.058 V with a scatter of 0.091 V, so the correction is 0.098 − 0.4603 × (−0.334)² + 0.4603 × (−1.334)² − (−1.334)(−0.058) − (−1)(−0.056) = +0.732 eV. Charge −2 then relaxes by (−531.0467 + (0.732)) − (−531.8001 + (0.496)) = 0.99 eV.

The level is the difference of the two formation energies, 5.78 − (3.89) = 1.89 eV above the valence band. Between the two relaxed structures the atoms move by ΔQ = √(Σ m Δr²) = 11.33 amu^½ Å, and the furthest by 0.92 Å. At charge −1 an electron is on a host Co 6.8 Å away. At charge −2 an electron is on a host Co 7.2 Å away. Charge −1 is never the lowest, so it is metastable. ΔQ counts only the supercell's atoms, so the frequency takes the relaxation energies E′ before any correction, 0.483 eV at charge −1 and 0.753 eV at −2. Taking that one coordinate as harmonic, ħω = ħ√(2E′)/ΔQ is then 5.6 and 7.0 meV. The Huang–Rhys factors, the corrected energies over those, are 136.2 and 141.2. An emission band's width is √(8 ln 2) S_g ħω_g √(coth(ħω_e/2kT)/S_e), where g is the state that it ends in and e the one that it starts from.

| The carrier comes from or goes to the | Zero-phonon line (eV) | Absorption (eV) | Emission (eV) | Width at 300 K (eV) |
|---|---|---|---|---|
| conduction band | 2.41 − 1.89 = 0.52 | 0.52 + 0.76 = 1.28 ± 0.09 | 0.52 − 0.99 = −0.47 ± 0.14 (so no light) |  |
| valence band | 1.89 | 1.89 + 0.99 = 2.88 ± 0.14 | 1.89 − 0.76 = 1.12 ± 0.09 | 0.41 |

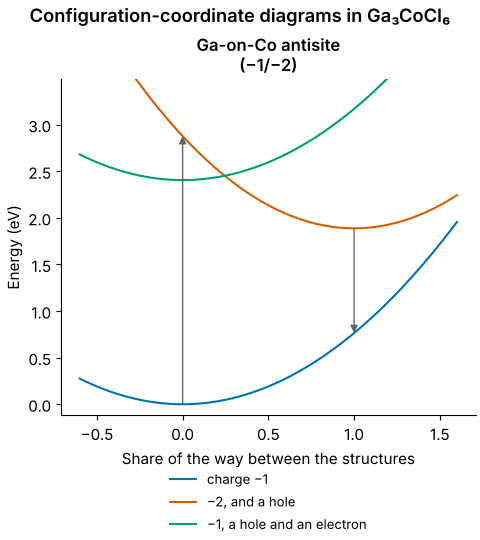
For one transition that has a band shape, each charge state's energy along the straight line between the two relaxed structures, drawn as a parabola through its two calculated points. The arrow up is absorption of an electron from the valence band into the defect, and any arrow down is emission as a hole is caught. The green curve is the blue one raised by the gap.

### Limits

Only two points fix each parabola, so a large change of structure is described roughly. No transition's strength was calculated, nor the rate at which it would pass without light, so these are where bands would lie and not how bright they would be. An absorption above the gap would be hidden by the crystal's own. The error bars leave out the cell's size and the functional.
